# Simulated properties of Cs16ScGaFeCoH28, polymorph F2 (part 4 of 6)

The nominal charges in Cs16ScGaFeCoH28 are Cs +1, Sc +3, Ga +3, Fe +3, Co +3 and H -1. A structure search gave the polymorphs and their orderings their names. “The learned potential” is the interatomic potential of that search. PET-MAD and PET-OMat are open learned potentials, and are named wherever they're used. Our DFT code, like VASP, is a plane-wave DFT code. These logs supplement a report on the compound, whose other calculations supply the inputs that aren't derived here.

## Molecular dynamics of Cs16ScGaFeCoH28, polymorph F2

Classical molecular dynamics in a learned interatomic potential, by velocity Verlet with stochastic rescaling of the velocities and of the cell, which sample the constant-temperature, constant-pressure ensemble. It asks whether the structure survives heat, where it melts, and how its atoms move. The nuclei are classical, which overstates the heat capacity and the expansion of light or stiffly bound atoms near room temperature, and understates their motion. The potential has no explicit electrons or spins. The runs last tens of picoseconds in small boxes, so surviving them shows that nothing happens quickly, and says nothing of slow decomposition.

Polymorph F2 has several orderings. Those run were F2-1 (64%) and F2-2 (36%), with the shares that they stand for at 300 K, by which the averages are weighted. No run is long enough for the orderings to come to equilibrium, so each keeps the one that it began with unless atoms are seen to move.

### Ordering F2-1

#### The box

Relaxed again in the learned potential, the cell has 48 atoms, with a = 9.854, b = 11.483 and c = 11.812 Å, α = 62.3°, β = 78.0° and γ = 70.7°. Its volume is 23.229 Å³ per atom, 1.1% less than in r²SCAN+rVV10. This is the smallest cell with its shortest edges, and all directions below refer to it.

| Atom | Element | x | y | z |
| --- | --- | --- | --- | --- |
| 1 | H | 0.0488 | 0.8667 | 0.0599 |
| 2 | H | 0.0401 | 0.4917 | 0.0677 |
| 3 | H | 0.5365 | 0.9769 | 0.1998 |
| 4 | H | 0.5835 | 0.4832 | 0.4458 |
| 5 | H | 0.2358 | 0.8544 | 0.6184 |
| 6 | H | 0.1316 | 0.0516 | 0.9016 |
| 7 | H | 0.4023 | 0.5690 | 0.0876 |
| 8 | H | 0.5609 | 0.2822 | 0.4122 |
| 9 | H | 0.5730 | 0.9136 | 0.8487 |
| 10 | H | 0.9013 | 0.1892 | 0.9077 |
| 11 | H | 0.9054 | 0.4114 | 0.9056 |
| 12 | H | 0.8304 | 0.0085 | 0.0568 |
| 13 | H | 0.8781 | 0.0773 | 0.3836 |
| 14 | H | 0.7692 | 0.7313 | 0.5949 |
| 15 | H | 0.0168 | 0.2931 | 0.0895 |
| 16 | H | 0.0278 | 0.0662 | 0.0819 |
| 17 | H | 0.4212 | 0.3273 | 0.6062 |
| 18 | H | 0.2448 | 0.7375 | 0.3751 |
| 19 | H | 0.1230 | 0.3128 | 0.7441 |
| 20 | H | 0.1262 | 0.4152 | 0.9155 |
| 21 | H | 0.2762 | 0.1570 | 0.9887 |
| 22 | H | 0.5015 | 0.4648 | 0.7972 |
| 23 | H | 0.7020 | 0.2358 | 0.6006 |
| 24 | H | 0.9435 | 0.6007 | 0.8896 |
| 25 | H | 0.9335 | 0.9846 | 0.8878 |
| 26 | H | 0.8314 | 0.4823 | 0.0605 |
| 27 | H | 0.8903 | 0.5842 | 0.3642 |
| 28 | H | 0.2152 | 0.2386 | 0.3809 |
| 29 | Sc | 0.0800 | 0.2372 | 0.9317 |
| 30 | Fe | 0.9799 | 0.0274 | 0.9820 |
| 31 | Co | 0.9777 | 0.4485 | 0.9878 |
| 32 | Ga | 0.5658 | 0.3318 | 0.5163 |
| 33 | Cs | 0.2380 | 0.5036 | 0.3361 |
| 34 | Cs | 0.3347 | 0.3206 | 0.0968 |
| 35 | Cs | 0.1774 | 0.7220 | 0.8996 |
| 36 | Cs | 0.3020 | 0.0881 | 0.6557 |
| 37 | Cs | 0.6270 | 0.6352 | 0.8609 |
| 38 | Cs | 0.8283 | 0.4309 | 0.6539 |
| 39 | Cs | 0.9114 | 0.8443 | 0.3291 |
| 40 | Cs | 0.7249 | 0.2315 | 0.1514 |
| 41 | Cs | 0.1864 | 0.0264 | 0.3212 |
| 42 | Cs | 0.3551 | 0.8562 | 0.0911 |
| 43 | Cs | 0.2134 | 0.5646 | 0.6609 |
| 44 | Cs | 0.5896 | 0.1484 | 0.8871 |
| 45 | Cs | 0.8481 | 0.9274 | 0.6581 |
| 46 | Cs | 0.5229 | 0.7445 | 0.4717 |
| 47 | Cs | 0.9024 | 0.3475 | 0.3302 |
| 48 | Cs | 0.7931 | 0.7516 | 0.0844 |

It was repeated 2×2×2 times, which gives 384 atoms and a box 18.6 Å wide at its narrowest. The time step was 0.8 fs, set by the lightest atom.

#### Heating until it flows

Three independent runs began at 100 K and were heated at 20 K/ps at zero pressure, with the cell free to change size and shape. The first run's table has every element. Each row is a mean over 2 ps. An element's order is the projection of its 20 strongest Bragg amplitudes on those of the crystal at rest, Re Σ F(hkl) F₀(hkl)* / Σ |F₀(hkl)|². Vibration lowers it gently, and melting takes it to 0. Its move is the mean squared shift, in Å², of its atoms' mean positions since two rows before. The order counts as lost from where its mean over the atoms stays under 0.25, which sliding layers or turning groups can bring about too. The box flows from where every element's move stays over 1.5 Å².

| T (K) | Enthalpy (meV/atom) | V (Å³/atom) | H order | Sc order | Fe order | Co order | Ga order | Cs order | Mean order | H move | Sc move | Fe move | Co move | Ga move | Cs move |
| --- | --- | --- | --- | --- | --- | --- | --- | --- | --- | --- | --- | --- | --- | --- | --- |
| 120 | 0.0 | 23.623 | 0.93 | 1.00 | 1.00 | 1.00 | 0.99 | 0.96 | 0.94 | 0.00 | 0.00 | 0.00 | 0.00 | 0.00 | 0.00 |
| 159 | 8.8 | 23.730 | 0.91 | 1.00 | 0.99 | 1.00 | 0.98 | 0.95 | 0.93 | 0.03 | 0.01 | 0.01 | 0.01 | 0.02 | 0.04 |
| 199 | 20.0 | 23.670 | 0.89 | 0.99 | 0.99 | 0.99 | 0.98 | 0.94 | 0.91 | 0.02 | 0.00 | 0.01 | 0.00 | 0.02 | 0.02 |
| 239 | 29.3 | 23.858 | 0.86 | 0.99 | 0.99 | 0.99 | 0.98 | 0.93 | 0.89 | 0.03 | 0.01 | 0.01 | 0.00 | 0.03 | 0.03 |
| 278 | 41.7 | 24.150 | 0.83 | 0.99 | 0.99 | 0.99 | 0.98 | 0.90 | 0.86 | 0.26 | 0.01 | 0.01 | 0.01 | 0.02 | 0.02 |
| 318 | 51.9 | 24.406 | 0.82 | 0.99 | 0.99 | 0.99 | 0.97 | 0.89 | 0.86 | 0.47 | 0.01 | 0.02 | 0.01 | 0.05 | 0.06 |
| 358 | 61.2 | 24.612 | 0.82 | 0.99 | 0.99 | 0.99 | 0.97 | 0.89 | 0.86 | 0.36 | 0.01 | 0.01 | 0.01 | 0.03 | 0.03 |
| 397 | 73.0 | 24.302 | 0.78 | 0.99 | 0.98 | 0.98 | 0.97 | 0.86 | 0.83 | 0.43 | 0.01 | 0.01 | 0.01 | 0.04 | 0.05 |
| 437 | 86.0 | 24.372 | 0.74 | 0.98 | 0.97 | 0.98 | 0.97 | 0.82 | 0.79 | 0.58 | 0.01 | 0.01 | 0.01 | 0.05 | 0.06 |
| 477 | 97.9 | 24.674 | 0.73 | 0.98 | 0.98 | 0.98 | 0.94 | 0.83 | 0.78 | 0.49 | 0.02 | 0.03 | 0.02 | 0.12 | 0.07 |
| 516 | 105.3 | 25.128 | 0.68 | 0.98 | 0.95 | 0.98 | 0.95 | 0.78 | 0.74 | 0.54 | 0.04 | 0.10 | 0.04 | 0.12 | 0.19 |
| 556 | 116.1 | 25.498 | 0.70 | 0.98 | 0.98 | 0.98 | 0.94 | 0.78 | 0.75 | 0.42 | 0.02 | 0.01 | 0.03 | 0.11 | 0.15 |
| 596 | 128.7 | 25.503 | 0.66 | 0.98 | 0.97 | 0.98 | 0.92 | 0.77 | 0.72 | 0.59 | 0.03 | 0.12 | 0.03 | 0.09 | 0.18 |
| 636 | 139.1 | 25.847 | 0.63 | 0.98 | 0.97 | 0.98 | 0.90 | 0.74 | 0.69 | 0.42 | 0.03 | 0.04 | 0.02 | 0.07 | 0.15 |
| 675 | 150.4 | 25.998 | 0.59 | 0.97 | 0.96 | 0.97 | 0.83 | 0.67 | 0.64 | 0.60 | 0.04 | 0.03 | 0.03 | 0.60 | 0.44 |
| 715 | 160.6 | 26.214 | 0.57 | 0.96 | 0.95 | 0.97 | 0.76 | 0.66 | 0.63 | 0.84 | 0.09 | 0.16 | 0.05 | 0.92 | 0.49 |
| 755 | 185.4 | 27.068 | 0.45 | 0.93 | 0.92 | 0.93 | 0.72 | 0.49 | 0.50 | 1.27 | 0.30 | 0.26 | 0.31 | 1.65 | 1.38 |
| 794 | 200.9 | 27.064 | 0.40 | 0.91 | 0.91 | 0.91 | 0.72 | 0.43 | 0.44 | 1.42 | 0.27 | 0.19 | 0.25 | 0.90 | 0.99 |
| 834 | 211.0 | 27.268 | 0.32 | 0.88 | 0.82 | 0.89 | 0.71 | 0.38 | 0.38 | 1.90 | 0.39 | 0.85 | 0.25 | 1.55 | 1.62 |
| 874 | 237.6 | 28.085 | 0.13 | 0.74 | 0.59 | 0.68 | 0.42 | 0.16 | 0.18 | 5.62 | 1.65 | 3.85 | 1.58 | 4.90 | 3.92 |
| 913 | 244.3 | 28.365 | 0.08 | 0.72 | 0.55 | 0.59 | 0.31 | 0.05 | 0.11 | 8.92 | 1.82 | 2.82 | 2.59 | 6.01 | 6.20 |
| 953 | 254.8 | 28.512 | 0.03 | 0.66 | 0.49 | 0.48 | 0.28 | 0.00 | 0.06 | 10.12 | 2.06 | 2.43 | 3.76 | 7.21 | 7.82 |
| 993 | 276.3 | 29.608 | 0.04 | 0.55 | 0.31 | 0.35 | 0.14 | -0.01 | 0.05 | 10.31 | 2.28 | 3.09 | 1.74 | 8.28 | 6.44 |
| 1032 | 294.1 | 30.044 | 0.01 | 0.35 | 0.16 | 0.35 | 0.00 | -0.01 | 0.02 | 11.99 | 3.92 | 3.67 | 3.69 | 9.27 | 7.56 |
| 1072 | 302.6 | 30.415 | 0.03 | 0.29 | 0.20 | 0.31 | 0.03 | 0.02 | 0.04 | 13.94 | 3.00 | 6.70 | 3.46 | 9.41 | 11.29 |
| 1112 | 310.3 | 30.990 | 0.01 | 0.23 | 0.16 | 0.16 | 0.05 | 0.03 | 0.03 | 17.88 | 4.53 | 8.13 | 3.98 | 9.34 | 13.49 |
| 1151 | 333.2 | 31.689 | 0.02 | 0.09 | 0.26 | 0.11 | 0.00 | 0.00 | 0.02 | 20.21 | 6.05 | 6.21 | 9.02 | 15.92 | 15.58 |
| 1191 | 360.2 | 31.983 | 0.01 | 0.14 | 0.17 | 0.12 | -0.01 | 0.00 | 0.02 | 27.95 | 7.10 | 8.24 | 9.51 | 24.60 | 19.70 |
| 1231 | 382.0 | 33.015 | 0.01 | 0.16 | 0.11 | 0.14 | 0.02 | -0.02 | 0.01 | 35.38 | 5.74 | 11.01 | 6.22 | 11.89 | 18.12 |
| 1270 | 384.1 | 34.009 | 0.00 | 0.04 | 0.12 | 0.07 | 0.04 | 0.00 | 0.00 | 40.92 | 7.86 | 13.63 | 9.75 | 20.16 | 22.11 |
| 1310 | 415.2 | 35.511 | 0.01 | 0.05 | 0.06 | 0.06 | -0.01 | 0.00 | 0.01 | 41.45 | 5.20 | 9.80 | 4.12 | 31.31 | 21.60 |
| 1350 | 428.7 | 36.180 | 0.00 | 0.00 | 0.01 | -0.01 | -0.01 | -0.01 | 0.00 | 56.70 | 5.50 | 12.21 | 3.47 | 23.51 | 25.44 |

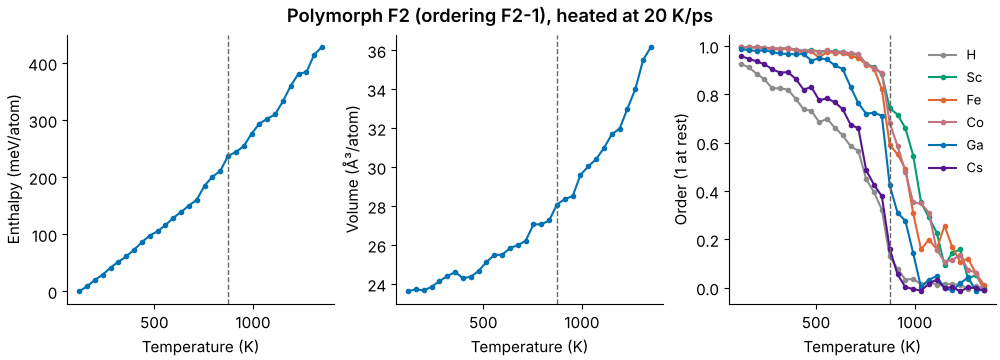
The enthalpy (from the first point), volume and each element's order as polymorph F2 (ordering F2-1) is heated at 20 K/ps in the learned potential. The dashed line, at 874 K, is where the order's mean over the atoms falls under 0.25 for good.

Heated at 20 K/ps, the crystal lost its order at about 874 K and flowed from there. A perfect crystal with no surface superheats at this rate, so it would melt below where it flowed.

Another run, with the order's mean over the atoms, and the least move among the elements:

| T (K) | Enthalpy (meV/atom) | V (Å³/atom) | Mean order | Move |
| --- | --- | --- | --- | --- |
| 120 | 0.0 | 23.441 | 0.95 | 0.00 |
| 159 | 9.0 | 23.603 | 0.93 | 0.00 |
| 199 | 20.3 | 23.784 | 0.92 | 0.01 |
| 239 | 29.5 | 23.959 | 0.90 | 0.00 |
| 278 | 40.7 | 24.091 | 0.87 | 0.01 |
| 318 | 54.0 | 24.384 | 0.85 | 0.01 |
| 358 | 64.2 | 24.581 | 0.84 | 0.01 |
| 397 | 74.1 | 24.667 | 0.81 | 0.02 |
| 437 | 85.5 | 24.471 | 0.80 | 0.02 |
| 477 | 98.8 | 24.719 | 0.76 | 0.03 |
| 516 | 109.3 | 24.830 | 0.76 | 0.02 |
| 556 | 121.1 | 25.473 | 0.74 | 0.01 |
| 596 | 134.0 | 25.588 | 0.72 | 0.02 |
| 636 | 142.7 | 25.902 | 0.70 | 0.03 |
| 675 | 153.8 | 26.144 | 0.67 | 0.02 |
| 715 | 177.4 | 26.813 | 0.52 | 0.19 |
| 755 | 189.4 | 27.017 | 0.48 | 0.22 |
| 794 | 203.0 | 27.533 | 0.36 | 0.46 |
| 834 | 220.4 | 27.884 | 0.23 | 0.80 |
| 874 | 237.6 | 27.989 | 0.15 | 1.29 |
| 913 | 245.0 | 28.300 | 0.10 | 1.65 |
| 953 | 262.7 | 29.081 | 0.07 | 2.60 |
| 993 | 271.8 | 29.622 | 0.06 | 3.03 |
| 1032 | 306.3 | 30.563 | 0.05 | 3.89 |
| 1072 | 303.7 | 30.584 | 0.03 | 3.95 |
| 1112 | 325.2 | 31.789 | 0.01 | 5.45 |
| 1151 | 342.0 | 31.970 | 0.01 | 2.94 |
| 1191 | 361.5 | 31.969 | 0.00 | 5.53 |
| 1231 | 349.7 | 32.166 | -0.01 | 8.51 |
| 1270 | 372.4 | 32.084 | 0.00 | 6.05 |
| 1310 | 384.8 | 31.979 | -0.02 | 4.06 |
| 1350 | 414.8 | 33.033 | -0.02 | 8.54 |

Another run, with the order's mean over the atoms, and the least move among the elements:

| T (K) | Enthalpy (meV/atom) | V (Å³/atom) | Mean order | Move |
| --- | --- | --- | --- | --- |
| 120 | 0.0 | 23.440 | 0.95 | 0.00 |
| 159 | 9.3 | 23.721 | 0.93 | 0.00 |
| 199 | 19.8 | 23.958 | 0.92 | 0.01 |
| 239 | 30.9 | 24.075 | 0.90 | 0.00 |
| 278 | 40.4 | 23.848 | 0.88 | 0.00 |
| 318 | 50.6 | 24.062 | 0.86 | 0.00 |
| 358 | 62.7 | 24.132 | 0.84 | 0.01 |
| 397 | 74.0 | 24.614 | 0.82 | 0.01 |
| 437 | 85.1 | 24.803 | 0.79 | 0.01 |
| 477 | 99.4 | 25.365 | 0.74 | 0.03 |
| 516 | 111.7 | 25.700 | 0.73 | 0.04 |
| 556 | 119.9 | 25.580 | 0.69 | 0.04 |
| 596 | 128.0 | 25.782 | 0.69 | 0.03 |
| 636 | 141.7 | 25.853 | 0.65 | 0.08 |
| 675 | 158.1 | 26.325 | 0.61 | 0.09 |
| 715 | 178.0 | 26.972 | 0.51 | 0.16 |
| 755 | 194.5 | 27.244 | 0.37 | 0.28 |
| 794 | 203.6 | 27.713 | 0.32 | 0.48 |
| 834 | 223.0 | 28.485 | 0.15 | 1.18 |
| 874 | 241.0 | 28.993 | 0.09 | 2.71 |
| 913 | 255.0 | 29.822 | 0.07 | 3.87 |
| 953 | 267.5 | 30.153 | 0.06 | 2.39 |
| 993 | 283.7 | 30.389 | 0.04 | 3.16 |
| 1032 | 288.5 | 30.626 | 0.03 | 1.47 |
| 1072 | 310.8 | 30.516 | 0.03 | 2.15 |
| 1112 | 329.0 | 31.130 | 0.05 | 4.10 |
| 1151 | 338.5 | 30.416 | 0.02 | 5.60 |
| 1191 | 347.9 | 30.969 | 0.03 | 5.86 |
| 1231 | 369.0 | 32.101 | 0.02 | 5.12 |
| 1270 | 373.1 | 32.356 | 0.03 | 5.73 |
| 1310 | 389.1 | 33.183 | 0.01 | 6.52 |
| 1350 | 411.8 | 33.958 | 0.00 | 6.80 |
| 1389 | 432.6 | 35.000 | -0.01 | 8.29 |

Read in the same way, the runs give:

| Run | Order lost (K) | Flows (K) |
| --- | --- | --- |
| 1 | 874 | 874 |
| 2 | 834 | 913 |
| 3 | 834 | 1072 |

Over 3 independent heating runs the order was lost at 847 ± 20 K. That error is the runs' scatter, and leaves out the potential's own. It is the standard error of the mean, or half the step between rows if that is larger.

The crystal was to be compared with its melt at 830 K, but by itself it had lost most of its order at 700 K, so those runs are set aside. So there is no melting point, and the heating gives only an upper bound on where this structure survives.

#### Runs at fixed temperatures

Independent runs began from the crystal at rest. Each settled for 5 ps and was measured for 10 ps at zero pressure, and then ran for 10 ps in its mean cell with a weak thermostat, so that the vibrations are undisturbed. The temperatures were chosen from the runs above. The enthalpy is measured from the crystal at rest, and errors are from five blocks, taken 1.5 times since blocks so short are correlated.

| T set (K) | T found (K) | Enthalpy (meV/atom) | V (Å³/atom) | a (Å) | b (Å) | c (Å) | α (°) | β (°) | γ (°) |
| --- | --- | --- | --- | --- | --- | --- | --- | --- | --- |
| 300 | 293 | 78.0 ± 1.5 | 24.416 ± 0.093 | 10.099 ± 0.028 | 11.595 ± 0.015 | 11.942 ± 0.021 | 62.38 ± 0.24 | 78.66 ± 0.19 | 71.34 ± 0.18 |
| 400 | 392 | 105.9 ± 1.9 | 24.780 ± 0.041 | 10.097 ± 0.020 | 11.665 ± 0.021 | 12.110 ± 0.022 | 62.23 ± 0.22 | 78.10 ± 0.39 | 70.81 ± 0.18 |
| 500 | 496 | 135.1 ± 0.5 | 25.282 ± 0.060 | 10.148 ± 0.033 | 11.628 ± 0.030 | 12.247 ± 0.036 | 62.27 ± 0.24 | 78.72 ± 0.43 | 71.91 ± 0.34 |
| 600 | 599 | 172.7 ± 2.1 | 26.284 ± 0.151 | 10.356 ± 0.066 | 11.942 ± 0.065 | 12.215 ± 0.025 | 61.87 ± 0.22 | 79.25 ± 0.13 | 71.46 ± 0.19 |
| 700 | 692 | 203.5 ± 4.7 | 26.607 ± 0.164 | 10.458 ± 0.052 | 11.702 ± 0.037 | 12.435 ± 0.028 | 63.42 ± 0.24 | 77.81 ± 0.44 | 70.20 ± 0.15 |

A run that is still changing shows a drift. These are successive tenths of each measured stretch, as the enthalpy in meV per atom and V in Å³ per atom.

| Tenth | 300 K | 400 K | 500 K | 600 K | 700 K |
| --- | --- | --- | --- | --- | --- |
| 1 | 75.6, 24.081 | 110.4, 24.880 | 135.6, 25.166 | 170.3, 26.499 | 197.7, 26.328 |
| 2 | 76.6, 24.377 | 109.4, 24.725 | 132.4, 25.243 | 173.8, 26.423 | 191.3, 26.372 |
| 3 | 76.9, 24.535 | 108.6, 24.767 | 133.9, 25.453 | 167.2, 26.258 | 198.1, 26.314 |
| 4 | 76.6, 24.464 | 104.7, 24.842 | 136.8, 25.371 | 168.8, 26.249 | 203.8, 26.508 |
| 5 | 75.9, 24.333 | 104.8, 24.945 | 134.9, 25.194 | 170.3, 26.240 | 202.5, 26.680 |
| 6 | 77.8, 24.387 | 107.9, 24.771 | 134.5, 25.269 | 173.9, 26.332 | 199.3, 26.658 |
| 7 | 78.0, 24.419 | 103.3, 24.786 | 134.4, 25.331 | 174.3, 26.583 | 206.4, 26.587 |
| 8 | 79.3, 24.375 | 103.4, 24.678 | 136.7, 25.347 | 177.7, 26.402 | 211.2, 26.684 |
| 9 | 82.8, 24.480 | 102.2, 24.660 | 137.9, 25.312 | 175.3, 25.944 | 211.9, 26.744 |
| 10 | 80.4, 24.709 | 104.0, 24.748 | 134.3, 25.133 | 175.1, 25.910 | 212.6, 27.193 |

Straight lines were put through the runs at 300, 400 and 500 K. They take the two coldest runs, and further ones for as long as the framework stands, no element diffuses and the relaxed frame stays within 3 meV per atom of the coldest's (below). A line's slope is Σ (T − T̄) y / Σ (T − T̄)², where T is the temperature found and Σ (T − T̄)² = 20609 K². With y = ln V, the volume's expansion is 3.542/20609 = 172 ± 22 × 10⁻⁶/K. The same for a, b and c gives 24 ± 21, 14 ± 26 and 124 ± 17 × 10⁻⁶/K. With y the enthalpy in meV, the heat capacity is 5803/20609 = 0.2816 meV/K per atom, or 3.27 ± 0.09 k. The errors are from the blocks' errors, or from the points' scatter about the line where that is larger. These are means over that range with classical nuclei, and a classical harmonic crystal has exactly 3 k.

#### Whether it survives

The last frame of each run was relaxed at 0 K, cell and all. A crystal that only vibrated returns to its starting energy, one that gathered defects ends above it, and an end below it is a lower structure or distortion that this box can hold. The framework counts as standing if the order's mean over the atoms is over 0.2 and some element's is over 0.3.

| T (K) | H order | Sc order | Fe order | Co order | Ga order | Cs order | Mean order | Relaxed energy (meV/atom) | Relaxed V (Å³/atom) | Atoms off their sites |
| --- | --- | --- | --- | --- | --- | --- | --- | --- | --- | --- |
| 300 | 0.81 | 0.99 | 0.99 | 0.99 | 0.96 | 0.88 | 0.85 | 0.1 | 23.308 | 3 H |
| 400 | 0.76 | 0.99 | 0.98 | 0.98 | 0.96 | 0.84 | 0.81 | 0.0 | 23.287 | 3 H |
| 500 | 0.67 | 0.98 | 0.97 | 0.98 | 0.91 | 0.73 | 0.71 | -0.1 | 23.324 | 7 H, 7 Cs |
| 600 | 0.36 | 0.87 | 0.78 | 0.88 | 0.73 | 0.40 | 0.41 | 9.2 | 23.784 | 148 H, 4 Sc, 6 Fe, 2 Co, 6 Ga, 90 Cs |
| 700 | 0.08 | 0.55 | 0.65 | 0.51 | 0.20 | 0.09 | 0.12 | 12.1 | 23.482 | 214 H, 8 Sc, 8 Fe, 7 Co, 8 Ga, 123 Cs |

The framework stood for 25 ps at 300, 400, 500 and 600 K. It lost most or all of its order at 700 K, whether by melting, by groups that turn or slide, or by a change of structure. That from 700 K ended 12.1 meV per atom above the starting structure, with 368 atoms more than 0.7 Å from any starting site of their element, and 600 K gave a higher state too. That from 300 K ended level with the starting structure, with 3 atoms more than 0.7 Å from any starting site of their element, and 400 and 500 K gave such a state too. H changed place at 300, 400, 500 and 600 K without travelling far, whether by hops, by groups that turn or by a part that slid. Most Sc atoms were at some time over 1 Å from their first site at 600 K, though no D was resolved. Wide swings, groups that turn or tilt, and a few hops can each do that. Most Fe atoms were at some time over 1 Å from their first site at 600 K, though no D was resolved. Wide swings, groups that turn or tilt, and a few hops can each do that. Most Co atoms were at some time over 1 Å from their first site at 600 K, though no D was resolved. Wide swings, groups that turn or tilt, and a few hops can each do that. Most Ga atoms were at some time over 1 Å from their first site at 600 K, though no D was resolved. Wide swings, groups that turn or tilt, and a few hops can each do that. Cs changed place at 600 K without travelling far, whether by hops, by groups that turn or by a part that slid.

Lost order needn't be melting: an element whose atoms stay, or that keeps a reflection well above chance (2/√atoms), is still ordered, as when groups turn or layers or chains slide. Its size is the Bragg amplitude per atom, at most 1, over three frames from the last fifth of the run, and only reflections over chance or 0.5 at rest are searched.

| T (K) | element | atoms | beyond 2 Å | beyond 6 Å | its strongest reflection | at rest | at the end | chance can give |
| --- | --- | --- | --- | --- | --- | --- | --- | --- |
| 700 | H | 224 | 152 | 11 | 1 0 -1 | 0.27 | 0.22 | 0.13 |
| 700 | Sc | 8 | 3 | 0 | 1 0 0 | 1.00 | 0.90 | 0.71 |
| 700 | Fe | 8 | 3 | 0 | 0 0 1 | 1.00 | 0.87 | 0.71 |
| 700 | Co | 8 | 4 | 0 | 1 0 0 | 1.00 | 0.89 | 0.71 |
| 700 | Ga | 8 | 5 | 0 | 1 0 0 | 1.00 | 0.89 | 0.71 |
| 700 | Cs | 128 | 77 | 10 | 1 2 3 | 0.60 | 0.21 | 0.18 |

#### Thermal motion

The atoms' paths were followed over the last 20 ps of each run.

The mean squared displacement of H, in Å²:

| Time (ps) | 300 K | 400 K | 500 K | 600 K | 700 K |
| --- | --- | --- | --- | --- | --- |
| 0.05 | 0.207 | 0.294 | 0.390 | 0.497 | 0.620 |
| 0.10 | 0.240 | 0.339 | 0.459 | 0.610 | 0.808 |
| 0.15 | 0.294 | 0.426 | 0.569 | 0.768 | 1.007 |
| 0.20 | 0.334 | 0.482 | 0.645 | 0.895 | 1.179 |
| 0.30 | 0.396 | 0.578 | 0.765 | 1.096 | 1.452 |
| 0.50 | 0.507 | 0.733 | 0.963 | 1.434 | 1.911 |
| 0.79 | 0.599 | 0.854 | 1.118 | 1.759 | 2.388 |
| 1.24 | 0.659 | 0.928 | 1.231 | 2.054 | 2.912 |
| 1.98 | 0.716 | 0.992 | 1.273 | 2.209 | 3.608 |
| 3.03 | 0.815 | 1.108 | 1.321 | 2.482 | 4.551 |
| 4.02 | 0.883 | 1.193 | 1.392 | 2.701 | 5.318 |
| 5.01 | 0.899 | 1.213 | 1.391 | 2.836 | 6.105 |
| 6.00 | 0.928 | 1.247 | 1.431 | 2.929 | 6.731 |
| 6.99 | 0.943 | 1.235 | 1.407 | 3.156 | 7.493 |
| 8.04 | 0.963 | 1.245 | 1.437 | 3.335 | 8.332 |

The mean squared displacement of Sc, in Å²:

| Time (ps) | 300 K | 400 K | 500 K | 600 K | 700 K |
| --- | --- | --- | --- | --- | --- |
| 0.05 | 0.029 | 0.040 | 0.051 | 0.062 | 0.076 |
| 0.10 | 0.057 | 0.080 | 0.103 | 0.128 | 0.157 |
| 0.15 | 0.068 | 0.099 | 0.124 | 0.169 | 0.203 |
| 0.20 | 0.077 | 0.112 | 0.142 | 0.204 | 0.241 |
| 0.30 | 0.094 | 0.139 | 0.176 | 0.256 | 0.295 |
| 0.50 | 0.141 | 0.195 | 0.253 | 0.389 | 0.432 |
| 0.79 | 0.151 | 0.214 | 0.293 | 0.533 | 0.554 |
| 1.24 | 0.136 | 0.205 | 0.307 | 0.643 | 0.670 |
| 1.98 | 0.120 | 0.181 | 0.281 | 0.627 | 0.780 |
| 3.03 | 0.135 | 0.183 | 0.269 | 0.723 | 0.969 |
| 4.02 | 0.127 | 0.206 | 0.296 | 0.769 | 1.160 |
| 5.01 | 0.112 | 0.202 | 0.282 | 0.800 | 1.419 |
| 6.00 | 0.134 | 0.197 | 0.287 | 0.886 | 1.657 |
| 6.99 | 0.116 | 0.191 | 0.260 | 0.893 | 1.839 |
| 8.04 | 0.126 | 0.197 | 0.314 | 0.854 | 2.149 |

The mean squared displacement of Fe, in Å²:

| Time (ps) | 300 K | 400 K | 500 K | 600 K | 700 K |
| --- | --- | --- | --- | --- | --- |
| 0.05 | 0.026 | 0.037 | 0.047 | 0.054 | 0.066 |
| 0.10 | 0.070 | 0.104 | 0.131 | 0.150 | 0.182 |
| 0.15 | 0.098 | 0.150 | 0.192 | 0.230 | 0.280 |
| 0.20 | 0.102 | 0.159 | 0.209 | 0.275 | 0.339 |
| 0.30 | 0.090 | 0.136 | 0.187 | 0.317 | 0.386 |
| 0.50 | 0.168 | 0.236 | 0.317 | 0.500 | 0.592 |
| 0.79 | 0.185 | 0.259 | 0.350 | 0.687 | 0.762 |
| 1.24 | 0.161 | 0.235 | 0.355 | 0.831 | 0.906 |
| 1.98 | 0.145 | 0.214 | 0.294 | 0.824 | 0.997 |
| 3.03 | 0.155 | 0.216 | 0.305 | 0.867 | 1.301 |
| 4.02 | 0.153 | 0.246 | 0.337 | 1.021 | 1.436 |
| 5.01 | 0.143 | 0.227 | 0.322 | 1.026 | 1.680 |
| 6.00 | 0.160 | 0.238 | 0.326 | 1.066 | 1.954 |
| 6.99 | 0.137 | 0.214 | 0.330 | 1.193 | 2.032 |
| 8.04 | 0.163 | 0.222 | 0.292 | 1.236 | 2.404 |

The mean squared displacement of Co, in Å²:

| Time (ps) | 300 K | 400 K | 500 K | 600 K | 700 K |
| --- | --- | --- | --- | --- | --- |
| 0.05 | 0.024 | 0.033 | 0.042 | 0.052 | 0.061 |
| 0.10 | 0.063 | 0.088 | 0.111 | 0.142 | 0.166 |
| 0.15 | 0.082 | 0.118 | 0.149 | 0.209 | 0.252 |
| 0.20 | 0.081 | 0.119 | 0.153 | 0.238 | 0.299 |
| 0.30 | 0.086 | 0.126 | 0.158 | 0.270 | 0.342 |
| 0.50 | 0.133 | 0.193 | 0.247 | 0.426 | 0.526 |
| 0.79 | 0.142 | 0.212 | 0.286 | 0.550 | 0.684 |
| 1.24 | 0.140 | 0.211 | 0.308 | 0.637 | 0.847 |
| 1.98 | 0.114 | 0.188 | 0.257 | 0.628 | 1.062 |
| 3.03 | 0.128 | 0.187 | 0.241 | 0.673 | 1.277 |
| 4.02 | 0.123 | 0.203 | 0.279 | 0.743 | 1.532 |
| 5.01 | 0.107 | 0.219 | 0.266 | 0.758 | 1.911 |
| 6.00 | 0.125 | 0.206 | 0.282 | 0.782 | 2.270 |
| 6.99 | 0.108 | 0.194 | 0.257 | 0.849 | 2.594 |
| 8.04 | 0.135 | 0.195 | 0.292 | 0.899 | 3.019 |

The mean squared displacement of Ga, in Å²:

| Time (ps) | 300 K | 400 K | 500 K | 600 K | 700 K |
| --- | --- | --- | --- | --- | --- |
| 0.05 | 0.027 | 0.034 | 0.042 | 0.052 | 0.063 |
| 0.10 | 0.095 | 0.120 | 0.150 | 0.183 | 0.219 |
| 0.15 | 0.181 | 0.230 | 0.288 | 0.357 | 0.424 |
| 0.20 | 0.262 | 0.333 | 0.421 | 0.537 | 0.634 |
| 0.30 | 0.351 | 0.458 | 0.593 | 0.810 | 0.966 |
| 0.50 | 0.379 | 0.559 | 0.705 | 1.036 | 1.311 |
| 0.79 | 0.451 | 0.641 | 0.826 | 1.316 | 1.629 |
| 1.24 | 0.432 | 0.611 | 0.851 | 1.550 | 1.975 |
| 1.98 | 0.386 | 0.533 | 0.826 | 1.707 | 2.529 |
| 3.03 | 0.398 | 0.605 | 0.798 | 1.921 | 3.364 |
| 4.02 | 0.425 | 0.572 | 0.825 | 2.139 | 3.940 |
| 5.01 | 0.430 | 0.640 | 0.767 | 2.028 | 4.539 |
| 6.00 | 0.381 | 0.567 | 0.863 | 2.088 | 4.935 |
| 6.99 | 0.335 | 0.589 | 0.781 | 2.086 | 5.587 |
| 8.04 | 0.390 | 0.560 | 0.846 | 2.176 | 6.148 |

The mean squared displacement of Cs, in Å²:

| Time (ps) | 300 K | 400 K | 500 K | 600 K | 700 K |
| --- | --- | --- | --- | --- | --- |
| 0.05 | 0.014 | 0.020 | 0.024 | 0.031 | 0.037 |
| 0.10 | 0.051 | 0.071 | 0.087 | 0.108 | 0.127 |
| 0.15 | 0.103 | 0.145 | 0.177 | 0.221 | 0.257 |
| 0.20 | 0.161 | 0.227 | 0.279 | 0.351 | 0.408 |
| 0.30 | 0.262 | 0.371 | 0.465 | 0.605 | 0.706 |
| 0.50 | 0.340 | 0.490 | 0.640 | 0.919 | 1.103 |
| 0.79 | 0.366 | 0.532 | 0.711 | 1.151 | 1.451 |
| 1.24 | 0.358 | 0.530 | 0.741 | 1.325 | 1.804 |
| 1.98 | 0.322 | 0.513 | 0.733 | 1.450 | 2.281 |
| 3.03 | 0.344 | 0.542 | 0.729 | 1.710 | 2.998 |
| 4.02 | 0.339 | 0.574 | 0.793 | 1.956 | 3.640 |
| 5.01 | 0.334 | 0.597 | 0.831 | 2.114 | 4.278 |
| 6.00 | 0.352 | 0.590 | 0.910 | 2.316 | 4.823 |
| 6.99 | 0.317 | 0.580 | 0.905 | 2.549 | 5.483 |
| 8.04 | 0.338 | 0.589 | 0.967 | 2.810 | 6.193 |

U is the variance of an atom's position along one direction, for the atoms that kept to one site, with their mean position over each picosecond within 1 Å of it, and B = 8π²U is the thermal factor that diffraction would measure. Their errors are from the scatter among copies of one site, and from how far the run was off its temperature, and are doubled, since the copies don't move independently. The counts and the furthest move compare an atom's mean position in the last picosecond with that in the first, so they leave out vibration and fast turning. D is a sixth of the slope of the mean squared displacement, between a tenth and four tenths of the run. It is resolved if it's over three times its error, from resampling the atoms, and ten atoms went beyond 2 Å, or if it's over twice its error and five went beyond 6 Å. The element then diffuses if two went beyond 6 Å, and otherwise D is an upper limit. Short of that, it changes place if any atom went beyond 2 Å, and strays if over a quarter of its atoms didn't keep to one site. Otherwise it vibrates, off its site if half its atoms ended over 0.5 Å from any. The box counts as shifted if a fifth of every element went beyond 2 Å, or lay off its sites once relaxed (half, if that changed the energy by over 1.5 meV per atom). U and B are then upper limits, and only an element that went half as far again as any other gets a D. A run that lost its order gets no D, which would not be this crystal's.

| T (K) | Element | Atoms | Kept one site | Median from a site (Å) | U (Å²) | B (Å²) | Over 2 Å | Over 6 Å | Furthest (Å) | D (cm²/s) | Verdict |
| --- | --- | --- | --- | --- | --- | --- | --- | --- | --- | --- | --- |
| 300 | H | 224 | 192 | 0.17 | 0.0536 ± 0.0026 | 4.23 ± 0.21 | 22 | 0 | 2.9 | at most 6.19e-7 ± 1.29e-7 | changes place |
| 300 | Sc | 8 | 8 | 0.09 | 0.0207 ± 0.0022 | 1.63 ± 0.18 | 0 | 0 | 0.3 | not resolved | vibrates |
| 300 | Fe | 8 | 8 | 0.10 | 0.0245 ± 0.0024 | 1.93 ± 0.19 | 0 | 0 | 0.3 | not resolved | vibrates |
| 300 | Co | 8 | 8 | 0.09 | 0.0203 ± 0.0016 | 1.60 ± 0.13 | 0 | 0 | 0.3 | not resolved | vibrates |
| 300 | Ga | 8 | 8 | 0.26 | 0.0654 ± 0.0043 | 5.17 ± 0.34 | 0 | 0 | 0.6 | not resolved | vibrates |
| 300 | Cs | 128 | 125 | 0.20 | 0.0532 ± 0.0029 | 4.20 ± 0.23 | 0 | 0 | 1.2 | not resolved | vibrates |
| 400 | H | 224 | 185 | 0.24 | 0.0759 ± 0.0031 | 5.99 ± 0.25 | 16 | 0 | 3.0 | at most 6.34e-7 ± 1.43e-7 | changes place |
| 400 | Sc | 8 | 8 | 0.15 | 0.0307 ± 0.0018 | 2.42 ± 0.14 | 0 | 0 | 0.3 | not resolved | vibrates |
| 400 | Fe | 8 | 8 | 0.18 | 0.0363 ± 0.0021 | 2.87 ± 0.17 | 0 | 0 | 0.4 | not resolved | vibrates |
| 400 | Co | 8 | 8 | 0.17 | 0.0309 ± 0.0027 | 2.44 ± 0.22 | 0 | 0 | 0.3 | not resolved | vibrates |
| 400 | Ga | 8 | 8 | 0.24 | 0.0939 ± 0.0067 | 7.41 ± 0.53 | 0 | 0 | 0.7 | not resolved | vibrates |
| 400 | Cs | 128 | 109 | 0.25 | 0.0718 ± 0.0033 | 5.67 ± 0.26 | 1 | 0 | 2.2 | not resolved | changes place |
| 500 | H | 224 | 160 | 0.33 | 0.0991 ± 0.0026 | 7.82 ± 0.21 | 13 | 0 | 3.0 | at most 4.16e-7 ± 1.15e-7 | changes place |
| 500 | Sc | 8 | 8 | 0.21 | 0.0452 ± 0.0032 | 3.57 ± 0.25 | 0 | 0 | 0.5 | not resolved | vibrates |
| 500 | Fe | 8 | 8 | 0.26 | 0.0526 ± 0.0039 | 4.15 ± 0.31 | 0 | 0 | 0.7 | not resolved | vibrates |
| 500 | Co | 8 | 8 | 0.21 | 0.0437 ± 0.0021 | 3.45 ± 0.17 | 0 | 0 | 0.4 | not resolved | vibrates |
| 500 | Ga | 8 | 8 | 0.34 | 0.1341 ± 0.0153 | 10.59 ± 1.21 | 0 | 0 | 0.8 | not resolved | vibrates |
| 500 | Cs | 128 | 93 | 0.39 | 0.0966 ± 0.0036 | 7.63 ± 0.29 | 6 | 0 | 5.7 | not resolved | changes place |
| 600 | H | 224 | 19 | 0.98 | 0.1727 ± 0.0094 | 13.64 ± 0.74 | 63 | 0 | 5.9 | at most 2.94e-6 ± 3.05e-7 | changes place |
| 600 | Sc | 8 | 3 | 0.78 | none | none | 0 | 0 | 1.7 | not resolved | strays |
| 600 | Fe | 8 | 2 | 0.98 | none | none | 0 | 0 | 1.9 | not resolved | strays |
| 600 | Co | 8 | 3 | 0.60 | none | none | 0 | 0 | 1.8 | not resolved | strays |
| 600 | Ga | 8 | 1 | 0.90 | none | none | 0 | 0 | 1.6 | not resolved | strays |
| 600 | Cs | 128 | 10 | 1.09 | 0.1431 ± 0.0185 | 11.30 ± 1.46 | 44 | 0 | 5.5 | at most 3.63e-6 ± 5.04e-7 | changes place |
| 700 | H | 224 | 0 | 1.42 | none | none | 152 | 11 | 11.8 | not given | order lost |
| 700 | Sc | 8 | 0 | 1.63 | none | none | 3 | 0 | 3.2 | not given | order lost |
| 700 | Fe | 8 | 1 | 1.63 | none | none | 3 | 0 | 2.2 | not given | order lost |
| 700 | Co | 8 | 0 | 1.59 | none | none | 4 | 0 | 4.1 | not given | order lost |
| 700 | Ga | 8 | 0 | 2.66 | none | none | 5 | 0 | 4.8 | not given | order lost |
| 700 | Cs | 128 | 1 | 1.72 | none | none | 77 | 10 | 10.6 | not given | order lost |

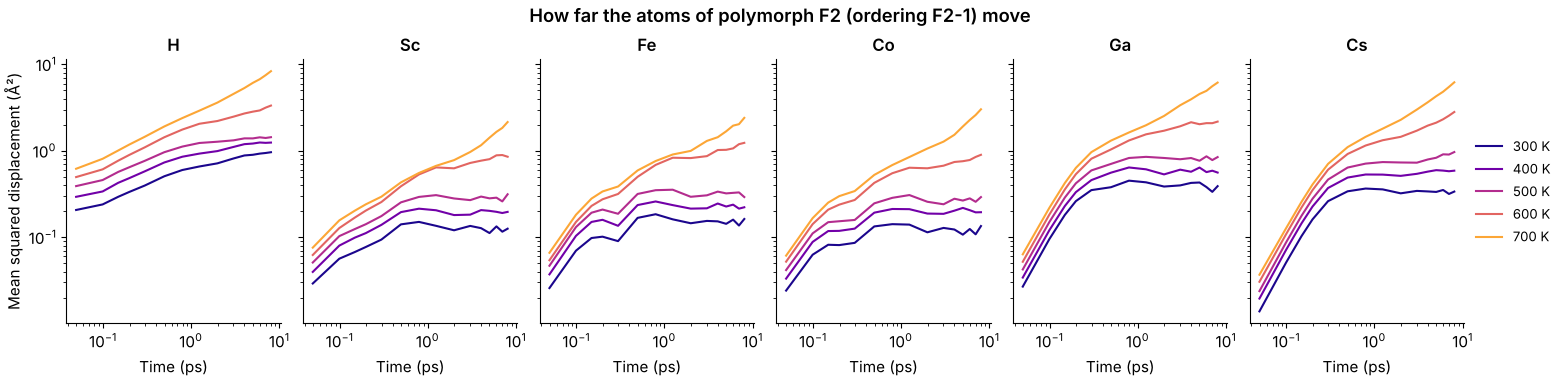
Each element's mean squared displacement against time in polymorph F2 (ordering F2-1), with no defects put in. A level line is bounded motion, such as vibration or a group's turning, and one that keeps rising is hopping, diffusion or the sliding of layers or chains, or, in a run that lost its order, flow.

#### Radial distributions

g(r) is the density of one element's atoms at a distance r from another's, over their mean density. It was gathered in the mean cell in steps of 0.05 Å, and is printed in steps of 0.1 Å from the first that isn't empty.

At 300 K:

| r (Å) | H–H | H–Sc | H–Fe | H–Co | H–Ga | H–Cs | Sc–Sc | Sc–Fe | Sc–Co | Sc–Ga | Sc–Cs | Fe–Fe | Fe–Co | Fe–Ga | Fe–Cs | Co–Co | Co–Ga | Co–Cs | Ga–Ga | Ga–Cs | Cs–Cs |
| --- | --- | --- | --- | --- | --- | --- | --- | --- | --- | --- | --- | --- | --- | --- | --- | --- | --- | --- | --- | --- | --- |
| 1.45 | 0 | 0 | 1.25 | 9.51 | 0.96 | 0 | 0 | 0 | 0 | 0 | 0 | 0 | 0 | 0 | 0 | 0 | 0 | 0 | 0 | 0 | 0 |
| 1.55 | 0 | 0 | 30.51 | 50.07 | 27.03 | 0 | 0 | 0 | 0 | 0 | 0 | 0 | 0 | 0 | 0 | 0 | 0 | 0 | 0 | 0 | 0 |
| 1.65 | 0 | 0 | 38.18 | 20.77 | 23.30 | 0 | 0 | 0 | 0 | 0 | 0 | 0 | 0 | 0 | 0 | 0 | 0 | 0 | 0 | 0 | 0 |
| 1.75 | 0.01 | 0 | 6.41 | 0.97 | 0.97 | 0 | 0 | 0 | 0 | 0 | 0 | 0 | 0 | 0 | 0 | 0 | 0 | 0 | 0 | 0 | 0 |
| 1.85 | 0.11 | 2.71 | 0.10 | 0 | 0 | 0 | 0 | 0 | 0 | 0 | 0 | 0 | 0 | 0 | 0 | 0 | 0 | 0 | 0 | 0 | 0 |
| 1.95 | 0.52 | 11.72 | 0 | 0 | 0 | 0 | 0 | 0 | 0 | 0 | 0 | 0 | 0 | 0 | 0 | 0 | 0 | 0 | 0 | 0 | 0 |
| 2.05 | 1.52 | 18.84 | 0 | 0 | 0 | 0 | 0 | 0 | 0 | 0 | 0 | 0 | 0 | 0 | 0 | 0 | 0 | 0 | 0 | 0 | 0 |
| 2.15 | 2.63 | 15.31 | 0 | 0 | 0 | 0 | 0 | 0 | 0 | 0 | 0 | 0 | 0 | 0 | 0 | 0 | 0 | 0 | 0 | 0 | 0 |
| 2.25 | 3.03 | 8.44 | 0 | 0 | 0 | 0 | 0 | 0 | 0 | 0 | 0 | 0 | 0 | 0 | 0 | 0 | 0 | 0 | 0 | 0 | 0 |
| 2.35 | 2.26 | 2.48 | 0 | 0 | 0 | 0 | 0 | 0 | 0 | 0 | 0 | 0 | 0 | 0 | 0 | 0 | 0 | 0 | 0 | 0 | 0 |
| 2.45 | 1.56 | 0.86 | 0 | 0 | 0 | 0 | 0 | 0 | 2.93 | 0 | 0 | 0 | 0 | 0 | 0 | 0 | 0 | 0 | 0 | 0 | 0 |
| 2.55 | 1.48 | 0.15 | 0 | 0 | 0 | 0.07 | 0 | 8.14 | 31.62 | 0 | 0 | 0 | 0 | 0 | 0 | 0 | 0 | 0 | 0 | 0 | 0 |
| 2.65 | 1.39 | 0 | 0 | 0 | 0 | 0.40 | 0 | 64.19 | 67.76 | 0 | 0 | 0 | 0 | 0 | 0 | 0 | 0 | 0 | 0 | 0 | 0 |
| 2.75 | 0.93 | 0 | 0 | 0 | 0 | 1.30 | 0 | 50.06 | 26.94 | 0 | 0 | 0 | 0 | 0 | 0 | 0 | 0 | 0 | 0 | 0 | 0 |
| 2.85 | 0.63 | 0 | 0 | 0 | 0 | 2.63 | 0 | 6.14 | 3.91 | 0 | 0 | 0 | 0 | 0 | 0 | 0 | 0 | 0 | 0 | 0 | 0 |
| 2.95 | 0.50 | 0 | 0 | 0 | 0 | 3.71 | 0 | 0 | 0 | 0 | 0 | 0 | 0 | 0 | 0 | 0 | 0 | 0 | 0 | 0 | 0 |
| 3.05 | 0.68 | 0 | 0 | 0 | 0 | 3.99 | 0 | 0 | 0 | 0 | 0 | 0 | 0 | 0 | 0 | 0 | 0 | 0 | 0 | 0 | 0 |
| 3.15 | 0.89 | 0 | 0 | 0 | 0 | 3.47 | 0 | 0 | 0 | 0 | 0 | 0 | 0 | 0 | 0 | 0 | 0 | 0 | 0 | 0.03 | 0 |
| 3.25 | 0.74 | 0.02 | 0 | 0 | 0 | 2.78 | 0 | 0 | 0 | 0 | 0 | 0 | 0 | 0 | 0 | 0 | 0 | 0 | 0 | 0.05 | 0 |
| 3.35 | 0.51 | 0 | 0.03 | 0.01 | 0.01 | 2.11 | 0 | 0 | 0 | 0 | 0.02 | 0 | 0 | 0 | 0.07 | 0 | 0 | 0.12 | 0 | 0.23 | 0 |
| 3.45 | 0.40 | 0.05 | 0.13 | 0.36 | 0 | 1.52 | 0 | 0 | 0 | 0 | 0 | 0 | 0 | 0 | 0.37 | 0 | 0 | 1.17 | 0 | 0.52 | 0.02 |
| 3.55 | 0.56 | 0.39 | 0.68 | 0.99 | 0.04 | 1.05 | 0 | 0 | 0 | 0 | 0.15 | 0 | 0 | 0 | 1.26 | 0 | 0 | 3.23 | 0 | 1.35 | 0.19 |
| 3.65 | 0.66 | 1.52 | 1.19 | 1.78 | 0.10 | 0.85 | 0 | 0 | 0 | 0 | 0.53 | 0 | 0 | 0 | 3.56 | 0 | 0 | 5.30 | 0 | 2.48 | 0.51 |
| 3.75 | 0.86 | 3.41 | 1.79 | 2.07 | 0.14 | 0.62 | 0 | 0 | 0 | 0 | 1.16 | 0 | 0 | 0 | 5.04 | 0 | 0 | 5.81 | 0 | 2.75 | 1.20 |
| 3.85 | 1.02 | 4.17 | 1.87 | 1.86 | 0.23 | 0.52 | 0 | 0 | 0 | 0 | 2.38 | 0 | 0 | 0 | 5.43 | 0 | 0 | 4.43 | 0 | 2.87 | 1.76 |
| 3.95 | 1.12 | 2.71 | 1.80 | 1.23 | 0.42 | 0.45 | 0 | 0 | 0 | 0 | 4.48 | 0 | 0 | 0 | 3.83 | 0 | 0 | 2.87 | 0 | 3.29 | 2.27 |
| 4.05 | 1.13 | 1.18 | 0.96 | 0.65 | 0.48 | 0.40 | 0 | 0 | 0 | 0 | 4.19 | 0 | 0 | 0 | 2.53 | 0 | 0 | 2.24 | 0 | 2.77 | 2.49 |
| 4.15 | 1.14 | 0.14 | 0.45 | 0.24 | 0.82 | 0.38 | 0 | 0 | 0 | 0 | 4.21 | 0 | 0 | 0 | 1.55 | 0 | 0 | 1.47 | 0 | 2.62 | 2.41 |
| 4.25 | 1.18 | 0.04 | 0.13 | 0.16 | 0.90 | 0.40 | 0 | 0 | 0 | 0 | 3.06 | 0 | 0 | 0 | 1.57 | 0 | 0 | 0.93 | 0 | 2.36 | 2.35 |
| 4.35 | 1.15 | 0.05 | 0.06 | 0.10 | 1.13 | 0.42 | 0 | 0 | 0 | 0 | 1.71 | 0 | 0 | 0 | 1.25 | 0 | 0 | 0.93 | 0 | 2.03 | 2.06 |
| 4.45 | 1.02 | 0.13 | 0.14 | 0.18 | 1.29 | 0.49 | 0 | 0 | 0 | 0 | 1.05 | 0 | 0 | 0 | 1.15 | 0 | 0 | 0.81 | 0 | 1.49 | 1.90 |
| 4.55 | 1.00 | 0.12 | 0.23 | 0.46 | 1.23 | 0.61 | 0 | 0 | 0 | 0 | 0.71 | 0 | 0.43 | 0 | 1.03 | 0 | 0 | 0.77 | 0 | 1.56 | 1.49 |
| 4.65 | 0.96 | 0.24 | 0.60 | 0.66 | 1.44 | 0.77 | 0 | 0 | 0 | 0 | 0.53 | 0 | 1.03 | 0 | 0.89 | 0 | 0 | 0.97 | 0 | 1.14 | 1.41 |
| 4.75 | 0.95 | 0.28 | 0.94 | 1.10 | 1.19 | 0.93 | 0 | 0 | 0 | 0 | 0.55 | 0 | 6.73 | 0 | 0.83 | 0 | 0 | 0.91 | 0 | 0.87 | 1.39 |
| 4.85 | 1.00 | 0.50 | 1.41 | 1.22 | 1.14 | 1.04 | 0 | 0 | 0 | 0 | 0.67 | 0 | 14.10 | 0 | 0.80 | 0 | 0 | 0.77 | 0 | 0.64 | 1.17 |
| 4.95 | 1.05 | 0.60 | 1.32 | 1.17 | 0.88 | 1.08 | 0 | 0 | 0 | 0 | 0.92 | 0 | 11.55 | 0 | 0.57 | 0 | 0 | 0.63 | 0 | 0.48 | 1.01 |
| 5.05 | 1.04 | 0.67 | 1.25 | 1.12 | 0.86 | 1.03 | 0 | 0 | 0 | 0 | 1.19 | 0 | 4.93 | 0 | 0.69 | 0 | 0 | 0.77 | 0 | 0.38 | 0.88 |
| 5.15 | 1.02 | 0.89 | 1.25 | 1.37 | 0.77 | 0.97 | 0 | 0 | 0 | 0 | 1.39 | 0 | 0.34 | 0 | 0.65 | 0 | 0 | 0.67 | 0 | 0.40 | 0.84 |
| 5.25 | 1.02 | 0.89 | 1.58 | 1.40 | 0.63 | 0.90 | 0 | 0 | 0 | 0 | 1.59 | 0 | 0 | 0 | 0.58 | 0 | 0 | 0.45 | 0 | 0.21 | 0.72 |
| 5.35 | 0.98 | 0.95 | 1.52 | 1.54 | 0.68 | 0.84 | 0 | 0 | 0 | 0 | 1.46 | 0 | 0 | 0 | 0.57 | 0 | 0 | 0.39 | 0 | 0.26 | 0.67 |
| 5.45 | 1.07 | 0.93 | 1.46 | 1.74 | 0.58 | 0.82 | 0 | 0 | 0 | 0 | 1.30 | 0 | 0 | 0 | 0.40 | 0 | 0 | 0.42 | 0 | 0.31 | 0.75 |
| 5.55 | 1.01 | 0.91 | 1.45 | 1.48 | 0.59 | 0.84 | 0 | 0 | 0 | 0 | 0.98 | 0 | 0 | 0 | 0.25 | 0 | 0 | 0.33 | 0 | 0.42 | 0.84 |
| 5.65 | 1.04 | 0.87 | 1.19 | 1.36 | 0.70 | 0.88 | 0 | 0 | 0 | 0.14 | 0.83 | 0 | 0 | 0 | 0.23 | 0 | 0 | 0.28 | 0 | 0.49 | 0.93 |
| 5.75 | 1.09 | 0.81 | 0.91 | 1.17 | 0.65 | 0.92 | 0 | 0 | 0 | 0.41 | 0.93 | 0 | 0 | 0 | 0.38 | 0 | 0 | 0.24 | 0 | 0.50 | 0.97 |
| 5.85 | 1.09 | 0.80 | 0.82 | 0.88 | 0.81 | 0.98 | 0 | 0 | 0 | 1.17 | 0.69 | 0 | 0 | 0 | 0.25 | 0 | 0 | 0.29 | 0 | 0.62 | 1.02 |
| 5.95 | 1.11 | 0.68 | 0.78 | 0.87 | 0.94 | 1.02 | 0 | 0 | 0 | 1.90 | 0.56 | 0 | 0 | 0.88 | 0.27 | 0 | 0 | 0.40 | 0 | 0.62 | 1.03 |

At 400 K:

| r (Å) | H–H | H–Sc | H–Fe | H–Co | H–Ga | H–Cs | Sc–Sc | Sc–Fe | Sc–Co | Sc–Ga | Sc–Cs | Fe–Fe | Fe–Co | Fe–Ga | Fe–Cs | Co–Co | Co–Ga | Co–Cs | Ga–Ga | Ga–Cs | Cs–Cs |
| --- | --- | --- | --- | --- | --- | --- | --- | --- | --- | --- | --- | --- | --- | --- | --- | --- | --- | --- | --- | --- | --- |
| 1.35 | 0 | 0 | 0 | 0.26 | 0 | 0 | 0 | 0 | 0 | 0 | 0 | 0 | 0 | 0 | 0 | 0 | 0 | 0 | 0 | 0 | 0 |
| 1.45 | 0 | 0 | 3.08 | 12.43 | 1.49 | 0 | 0 | 0 | 0 | 0 | 0 | 0 | 0 | 0 | 0 | 0 | 0 | 0 | 0 | 0 | 0 |
| 1.55 | 0 | 0 | 29.57 | 45.47 | 25.98 | 0 | 0 | 0 | 0 | 0 | 0 | 0 | 0 | 0 | 0 | 0 | 0 | 0 | 0 | 0 | 0 |
| 1.65 | 0.01 | 0 | 36.46 | 21.89 | 22.33 | 0 | 0 | 0 | 0 | 0 | 0 | 0 | 0 | 0 | 0 | 0 | 0 | 0 | 0 | 0 | 0 |
| 1.75 | 0.06 | 0.15 | 7.80 | 2.22 | 2.93 | 0 | 0 | 0 | 0 | 0 | 0 | 0 | 0 | 0 | 0 | 0 | 0 | 0 | 0 | 0 | 0 |
| 1.85 | 0.16 | 4.26 | 0.53 | 0.19 | 0 | 0 | 0 | 0 | 0 | 0 | 0 | 0 | 0 | 0 | 0 | 0 | 0 | 0 | 0 | 0 | 0 |
| 1.95 | 0.69 | 12.18 | 0.04 | 0 | 0 | 0 | 0 | 0 | 0 | 0 | 0 | 0 | 0 | 0 | 0 | 0 | 0 | 0 | 0 | 0 | 0 |
| 2.05 | 1.57 | 16.58 | 0 | 0 | 0 | 0 | 0 | 0 | 0 | 0 | 0 | 0 | 0 | 0 | 0 | 0 | 0 | 0 | 0 | 0 | 0 |
| 2.15 | 2.56 | 15.14 | 0 | 0 | 0 | 0 | 0 | 0 | 0 | 0 | 0 | 0 | 0 | 0 | 0 | 0 | 0 | 0 | 0 | 0 | 0 |
| 2.25 | 2.76 | 8.11 | 0 | 0 | 0 | 0 | 0 | 0 | 0 | 0 | 0 | 0 | 0 | 0 | 0 | 0 | 0 | 0 | 0 | 0 | 0 |
| 2.35 | 2.31 | 3.40 | 0 | 0 | 0 | 0 | 0 | 0 | 0.81 | 0 | 0 | 0 | 0 | 0 | 0 | 0 | 0 | 0 | 0 | 0 | 0 |
| 2.45 | 1.61 | 1.06 | 0 | 0 | 0 | 0.03 | 0 | 0.74 | 2.26 | 0 | 0 | 0 | 0 | 0 | 0 | 0 | 0 | 0 | 0 | 0 | 0 |
| 2.55 | 1.59 | 0.33 | 0 | 0 | 0 | 0.16 | 0 | 13.18 | 37.56 | 0 | 0 | 0 | 0 | 0 | 0 | 0 | 0 | 0 | 0 | 0 | 0 |
| 2.65 | 1.31 | 0.09 | 0 | 0 | 0 | 0.66 | 0 | 54.87 | 57.63 | 0 | 0 | 0 | 0 | 0 | 0 | 0 | 0 | 0 | 0 | 0 | 0 |
| 2.75 | 1.06 | 0.04 | 0 | 0 | 0 | 1.53 | 0 | 49.49 | 32.64 | 0 | 0 | 0 | 0 | 0 | 0 | 0 | 0 | 0 | 0 | 0 | 0 |
| 2.85 | 0.67 | 0.02 | 0 | 0 | 0 | 2.61 | 0 | 11.82 | 3.97 | 0 | 0 | 0 | 0 | 0 | 0 | 0 | 0 | 0 | 0 | 0 | 0 |
| 2.95 | 0.57 | 0.02 | 0 | 0 | 0 | 3.36 | 0 | 0 | 0 | 0 | 0 | 0 | 0 | 0 | 0 | 0 | 0 | 0 | 0 | 0 | 0 |
| 3.05 | 0.62 | 0 | 0 | 0 | 0 | 3.52 | 0 | 0 | 0 | 0 | 0 | 0 | 0 | 0 | 0 | 0 | 0 | 0 | 0 | 0 | 0 |
| 3.15 | 0.92 | 0 | 0 | 0 | 0 | 3.18 | 0 | 0 | 0 | 0 | 0 | 0 | 0 | 0 | 0 | 0 | 0 | 0 | 0 | 0 | 0 |
| 3.25 | 0.74 | 0 | 0 | 0.02 | 0.02 | 2.62 | 0 | 0 | 0 | 0 | 0 | 0 | 0 | 0 | 0.05 | 0 | 0 | 0.05 | 0 | 0.03 | 0 |
| 3.35 | 0.51 | 0.01 | 0.04 | 0.10 | 0.01 | 2.06 | 0 | 0 | 0 | 0 | 0 | 0 | 0 | 0 | 0.15 | 0 | 0 | 0.43 | 0 | 0.48 | 0.01 |
| 3.45 | 0.46 | 0.12 | 0.22 | 0.49 | 0.07 | 1.65 | 0 | 0 | 0 | 0 | 0.05 | 0 | 0 | 0 | 0.60 | 0 | 0 | 1.41 | 0 | 0.86 | 0.07 |
| 3.55 | 0.52 | 0.71 | 0.94 | 1.09 | 0.07 | 1.22 | 0 | 0 | 0 | 0 | 0.09 | 0 | 0 | 0 | 1.91 | 0 | 0 | 3.16 | 0 | 1.18 | 0.24 |
| 3.65 | 0.64 | 1.86 | 1.26 | 1.57 | 0.15 | 0.93 | 0 | 0 | 0 | 0 | 0.68 | 0 | 0 | 0 | 2.73 | 0 | 0 | 5.82 | 0 | 2.37 | 0.66 |
| 3.75 | 0.85 | 3.31 | 1.60 | 1.92 | 0.21 | 0.80 | 0 | 0 | 0 | 0 | 1.53 | 0 | 0 | 0 | 4.09 | 0 | 0 | 5.44 | 0 | 2.95 | 1.13 |
| 3.85 | 1.02 | 3.64 | 1.70 | 1.81 | 0.28 | 0.65 | 0 | 0 | 0 | 0 | 2.56 | 0 | 0 | 0 | 4.53 | 0 | 0 | 4.30 | 0 | 2.99 | 1.73 |
| 3.95 | 1.11 | 2.53 | 1.49 | 1.24 | 0.35 | 0.50 | 0 | 0 | 0 | 0 | 3.67 | 0 | 0 | 0 | 3.72 | 0 | 0 | 2.81 | 0 | 2.87 | 2.12 |
| 4.05 | 1.10 | 1.20 | 1.00 | 0.68 | 0.54 | 0.43 | 0 | 0 | 0 | 0 | 4.09 | 0 | 0 | 0 | 2.95 | 0 | 0 | 2.12 | 0 | 2.85 | 2.27 |
| 4.15 | 1.09 | 0.44 | 0.51 | 0.37 | 0.67 | 0.43 | 0 | 0 | 0 | 0 | 3.74 | 0 | 0 | 0 | 2.53 | 0 | 0 | 1.26 | 0 | 2.55 | 2.35 |
| 4.25 | 1.13 | 0.06 | 0.33 | 0.16 | 0.88 | 0.42 | 0 | 0 | 0 | 0 | 3.00 | 0 | 0 | 0 | 1.68 | 0 | 0 | 1.01 | 0 | 2.40 | 2.14 |
| 4.35 | 1.07 | 0.07 | 0.22 | 0.14 | 1.09 | 0.43 | 0 | 0 | 0 | 0 | 2.05 | 0 | 0 | 0 | 1.34 | 0 | 0 | 0.81 | 0 | 1.79 | 2.00 |
| 4.45 | 1.02 | 0.14 | 0.12 | 0.28 | 1.05 | 0.53 | 0 | 0 | 0 | 0 | 1.43 | 0 | 0 | 0 | 1.31 | 0 | 0 | 0.60 | 0 | 1.67 | 1.90 |
| 4.55 | 1.06 | 0.16 | 0.31 | 0.37 | 1.11 | 0.67 | 0 | 0 | 0 | 0 | 0.85 | 0 | 0.22 | 0 | 0.84 | 0 | 0 | 0.78 | 0 | 1.17 | 1.62 |
| 4.65 | 0.97 | 0.21 | 0.45 | 0.77 | 1.25 | 0.79 | 0 | 0 | 0 | 0 | 0.72 | 0 | 1.89 | 0 | 0.81 | 0 | 0 | 0.75 | 0 | 0.93 | 1.50 |
| 4.75 | 1.03 | 0.32 | 0.94 | 0.86 | 1.33 | 0.91 | 0 | 0 | 0 | 0 | 0.68 | 0 | 6.24 | 0 | 0.85 | 0 | 0 | 0.96 | 0 | 0.84 | 1.43 |
| 4.85 | 1.03 | 0.46 | 1.00 | 1.05 | 1.07 | 0.98 | 0 | 0 | 0 | 0 | 0.70 | 0 | 11.80 | 0 | 0.84 | 0 | 0 | 0.82 | 0 | 0.77 | 1.16 |
| 4.95 | 1.06 | 0.61 | 1.42 | 1.29 | 1.06 | 1.03 | 0 | 0 | 0 | 0 | 0.88 | 0 | 11.89 | 0 | 0.57 | 0 | 0 | 0.70 | 0 | 0.44 | 1.08 |
| 5.05 | 1.04 | 0.58 | 1.24 | 1.35 | 0.91 | 0.94 | 0 | 0 | 0 | 0 | 1.20 | 0 | 4.65 | 0 | 0.56 | 0 | 0 | 0.69 | 0 | 0.54 | 0.91 |
| 5.15 | 1.01 | 0.81 | 1.35 | 1.33 | 0.82 | 0.94 | 0 | 0 | 0 | 0 | 1.20 | 0 | 2.25 | 0 | 0.55 | 0 | 0 | 0.47 | 0 | 0.35 | 0.89 |
| 5.25 | 1.02 | 0.87 | 1.50 | 1.62 | 0.67 | 0.89 | 0 | 0 | 0 | 0 | 1.51 | 0 | 0.50 | 0 | 0.65 | 0 | 0 | 0.61 | 0 | 0.48 | 0.81 |
| 5.35 | 0.99 | 0.89 | 1.41 | 1.43 | 0.58 | 0.85 | 0 | 0 | 0 | 0 | 1.16 | 0 | 0 | 0 | 0.49 | 0 | 0 | 0.52 | 0 | 0.44 | 0.77 |
| 5.45 | 1.03 | 0.95 | 1.46 | 1.41 | 0.54 | 0.86 | 0 | 0 | 0 | 0.15 | 1.27 | 0 | 0 | 0 | 0.42 | 0 | 0 | 0.48 | 0 | 0.39 | 0.78 |
| 5.55 | 1.03 | 0.87 | 1.39 | 1.42 | 0.69 | 0.86 | 0 | 0 | 0 | 0.15 | 0.86 | 0 | 0 | 0 | 0.33 | 0 | 0 | 0.43 | 0 | 0.40 | 0.81 |
| 5.65 | 1.07 | 0.78 | 1.04 | 1.26 | 0.71 | 0.87 | 0 | 0 | 0 | 0.14 | 0.88 | 0 | 0 | 0 | 0.33 | 0 | 0 | 0.32 | 0 | 0.38 | 0.87 |
| 5.75 | 1.06 | 0.92 | 1.13 | 1.25 | 0.78 | 0.87 | 0 | 0 | 0 | 0.41 | 0.89 | 0 | 0 | 0 | 0.40 | 0 | 0 | 0.43 | 0 | 0.40 | 0.90 |
| 5.85 | 1.07 | 0.72 | 0.89 | 0.93 | 0.88 | 0.95 | 0 | 0 | 0 | 1.06 | 0.81 | 0 | 0 | 0.27 | 0.32 | 0 | 0.27 | 0.34 | 0 | 0.61 | 0.97 |
| 5.95 | 1.06 | 0.65 | 1.00 | 0.91 | 1.06 | 1.00 | 0 | 0 | 0 | 1.80 | 0.74 | 0 | 0 | 0.26 | 0.45 | 0 | 0.13 | 0.53 | 0 | 0.58 | 0.97 |

At 500 K:

| r (Å) | H–H | H–Sc | H–Fe | H–Co | H–Ga | H–Cs | Sc–Sc | Sc–Fe | Sc–Co | Sc–Ga | Sc–Cs | Fe–Fe | Fe–Co | Fe–Ga | Fe–Cs | Co–Co | Co–Ga | Co–Cs | Ga–Ga | Ga–Cs | Cs–Cs |
| --- | --- | --- | --- | --- | --- | --- | --- | --- | --- | --- | --- | --- | --- | --- | --- | --- | --- | --- | --- | --- | --- |
| 1.35 | 0 | 0 | 0 | 0.79 | 0 | 0 | 0 | 0 | 0 | 0 | 0 | 0 | 0 | 0 | 0 | 0 | 0 | 0 | 0 | 0 | 0 |
| 1.45 | 0 | 0 | 4.02 | 13.35 | 3.07 | 0 | 0 | 0 | 0 | 0 | 0 | 0 | 0 | 0 | 0 | 0 | 0 | 0 | 0 | 0 | 0 |
| 1.55 | 0.01 | 0 | 31.62 | 43.74 | 23.84 | 0 | 0 | 0 | 0 | 0 | 0 | 0 | 0 | 0 | 0 | 0 | 0 | 0 | 0 | 0 | 0 |
| 1.65 | 0.02 | 0 | 33.03 | 22.40 | 22.62 | 0 | 0 | 0 | 0 | 0 | 0 | 0 | 0 | 0 | 0 | 0 | 0 | 0 | 0 | 0 | 0 |
| 1.75 | 0.11 | 0.21 | 9.17 | 3.47 | 3.87 | 0 | 0 | 0 | 0 | 0 | 0 | 0 | 0 | 0 | 0 | 0 | 0 | 0 | 0 | 0 | 0 |
| 1.85 | 0.43 | 4.39 | 1.17 | 0.25 | 0.30 | 0 | 0 | 0 | 0 | 0 | 0 | 0 | 0 | 0 | 0 | 0 | 0 | 0 | 0 | 0 | 0 |
| 1.95 | 0.79 | 12.73 | 0.09 | 0 | 0 | 0 | 0 | 0 | 0 | 0 | 0 | 0 | 0 | 0 | 0 | 0 | 0 | 0 | 0 | 0 | 0 |
| 2.05 | 1.65 | 16.83 | 0 | 0 | 0 | 0 | 0 | 0 | 0 | 0 | 0 | 0 | 0 | 0 | 0 | 0 | 0 | 0 | 0 | 0 | 0 |
| 2.15 | 2.40 | 13.19 | 0 | 0 | 0 | 0 | 0 | 0 | 0 | 0 | 0 | 0 | 0 | 0 | 0 | 0 | 0 | 0 | 0 | 0 | 0 |
| 2.25 | 2.54 | 7.97 | 0 | 0 | 0 | 0 | 0 | 0 | 0 | 0 | 0 | 0 | 0 | 0 | 0 | 0 | 0 | 0 | 0 | 0 | 0 |
| 2.35 | 2.21 | 4.05 | 0 | 0 | 0 | 0.01 | 0 | 0 | 0 | 0 | 0 | 0 | 0 | 0 | 0 | 0 | 0 | 0 | 0 | 0 | 0 |
| 2.45 | 1.81 | 1.52 | 0 | 0 | 0 | 0.04 | 0 | 1.52 | 6.88 | 0 | 0 | 0 | 0 | 0 | 0 | 0 | 0 | 0 | 0 | 0 | 0 |
| 2.55 | 1.60 | 0.69 | 0 | 0 | 0 | 0.27 | 0 | 18.35 | 31.93 | 0 | 0 | 0 | 0 | 0 | 0 | 0 | 0 | 0 | 0 | 0 | 0 |
| 2.65 | 1.31 | 0.26 | 0 | 0 | 0 | 0.79 | 0 | 49.54 | 58.12 | 0 | 0 | 0 | 0 | 0 | 0 | 0 | 0 | 0 | 0 | 0 | 0 |
| 2.75 | 0.97 | 0.13 | 0 | 0 | 0 | 1.66 | 0 | 47.38 | 30.77 | 0 | 0 | 0 | 0 | 0 | 0 | 0 | 0 | 0 | 0 | 0 | 0 |
| 2.85 | 0.69 | 0.06 | 0 | 0 | 0 | 2.60 | 0 | 12.68 | 6.36 | 0 | 0 | 0 | 0 | 0 | 0 | 0 | 0 | 0 | 0 | 0 | 0 |
| 2.95 | 0.56 | 0.04 | 0 | 0 | 0 | 3.16 | 0 | 3.22 | 2.15 | 0 | 0 | 0 | 0 | 0 | 0 | 0 | 0 | 0 | 0 | 0 | 0 |
| 3.05 | 0.71 | 0.02 | 0 | 0 | 0 | 3.18 | 0 | 0 | 0.49 | 0 | 0 | 0 | 0 | 0 | 0 | 0 | 0 | 0 | 0 | 0 | 0 |
| 3.15 | 0.89 | 0.02 | 0.02 | 0 | 0.02 | 2.97 | 0 | 0 | 0 | 0 | 0 | 0 | 0 | 0 | 0 | 0 | 0 | 0 | 0 | 0 | 0 |
| 3.25 | 0.78 | 0.02 | 0.02 | 0.02 | 0.05 | 2.57 | 0 | 0 | 0 | 0 | 0 | 0 | 0 | 0 | 0 | 0 | 0 | 0.11 | 0 | 0.14 | 0 |
| 3.35 | 0.53 | 0.06 | 0.07 | 0.18 | 0.04 | 2.11 | 0 | 0 | 0 | 0 | 0 | 0 | 0 | 0 | 0.26 | 0 | 0 | 0.51 | 0 | 0.46 | 0.03 |
| 3.45 | 0.46 | 0.26 | 0.36 | 0.47 | 0.03 | 1.66 | 0 | 0 | 0 | 0 | 0.05 | 0 | 0 | 0 | 0.95 | 0 | 0 | 1.14 | 0 | 0.98 | 0.10 |
| 3.55 | 0.52 | 0.89 | 0.71 | 0.96 | 0.08 | 1.32 | 0 | 0 | 0 | 0 | 0.34 | 0 | 0 | 0 | 2.04 | 0 | 0 | 3.45 | 0 | 1.53 | 0.29 |
| 3.65 | 0.67 | 1.80 | 1.23 | 1.29 | 0.15 | 0.99 | 0 | 0 | 0 | 0 | 0.78 | 0 | 0 | 0 | 3.33 | 0 | 0 | 4.59 | 0 | 2.07 | 0.61 |
| 3.75 | 0.80 | 3.10 | 1.67 | 1.93 | 0.18 | 0.82 | 0 | 0 | 0 | 0 | 1.40 | 0 | 0 | 0 | 3.71 | 0 | 0 | 4.72 | 0 | 2.49 | 1.06 |
| 3.85 | 0.95 | 3.27 | 1.91 | 1.77 | 0.27 | 0.65 | 0 | 0 | 0 | 0 | 2.48 | 0 | 0 | 0 | 3.97 | 0 | 0 | 4.88 | 0 | 3.20 | 1.57 |
| 3.95 | 1.02 | 2.62 | 1.28 | 1.34 | 0.31 | 0.56 | 0 | 0 | 0 | 0 | 3.61 | 0 | 0 | 0 | 3.35 | 0 | 0 | 3.45 | 0 | 2.36 | 1.97 |
| 4.05 | 1.08 | 1.39 | 0.99 | 0.79 | 0.49 | 0.50 | 0 | 0 | 0 | 0 | 3.57 | 0 | 0 | 0 | 3.02 | 0 | 0 | 2.14 | 0 | 2.42 | 2.06 |
| 4.15 | 1.13 | 0.51 | 0.66 | 0.48 | 0.57 | 0.46 | 0 | 0 | 0 | 0 | 3.81 | 0 | 0 | 0 | 2.29 | 0 | 0 | 1.59 | 0 | 2.46 | 2.23 |
| 4.25 | 1.12 | 0.18 | 0.29 | 0.29 | 0.74 | 0.45 | 0 | 0 | 0 | 0 | 2.91 | 0 | 0 | 0 | 1.82 | 0 | 0 | 1.03 | 0 | 2.01 | 2.33 |
| 4.35 | 1.08 | 0.07 | 0.25 | 0.16 | 0.89 | 0.50 | 0 | 0 | 0 | 0 | 1.95 | 0 | 0 | 0 | 1.52 | 0 | 0 | 1.16 | 0 | 1.84 | 2.12 |
| 4.45 | 1.06 | 0.05 | 0.25 | 0.22 | 0.91 | 0.55 | 0 | 0 | 0 | 0 | 1.51 | 0 | 0.46 | 0 | 1.26 | 0 | 0 | 0.75 | 0 | 1.93 | 1.83 |
| 4.55 | 1.00 | 0.13 | 0.38 | 0.35 | 1.26 | 0.67 | 0 | 0 | 0 | 0 | 1.07 | 0 | 0.22 | 0 | 0.93 | 0 | 0 | 0.96 | 0 | 1.35 | 1.69 |
| 4.65 | 0.99 | 0.21 | 0.59 | 0.61 | 1.10 | 0.80 | 0 | 0 | 0 | 0 | 0.58 | 0 | 2.35 | 0 | 0.87 | 0 | 0 | 0.79 | 0 | 1.01 | 1.52 |
| 4.75 | 1.05 | 0.27 | 0.86 | 0.74 | 1.17 | 0.90 | 0 | 0 | 0 | 0 | 0.72 | 0 | 6.77 | 0 | 0.86 | 0 | 0 | 0.67 | 0 | 0.82 | 1.40 |
| 4.85 | 1.05 | 0.34 | 1.20 | 0.97 | 1.01 | 1.03 | 0 | 0 | 0 | 0 | 0.79 | 0 | 11.42 | 0 | 0.60 | 0 | 0 | 0.64 | 0 | 0.85 | 1.24 |
| 4.95 | 1.04 | 0.43 | 0.97 | 1.15 | 0.97 | 1.01 | 0 | 0 | 0 | 0 | 0.78 | 0 | 11.74 | 0 | 0.70 | 0 | 0 | 0.64 | 0 | 0.64 | 1.06 |
| 5.05 | 1.03 | 0.66 | 1.12 | 1.16 | 0.90 | 0.97 | 0 | 0 | 0 | 0 | 0.95 | 0 | 5.48 | 0 | 0.48 | 0 | 0 | 0.61 | 0 | 0.64 | 1.02 |
| 5.15 | 1.03 | 0.79 | 1.23 | 1.46 | 0.86 | 0.93 | 0 | 0 | 0 | 0 | 1.28 | 0 | 1.40 | 0 | 0.59 | 0 | 0 | 0.56 | 0 | 0.72 | 0.93 |
| 5.25 | 1.03 | 0.73 | 1.40 | 1.59 | 0.91 | 0.90 | 0 | 0 | 0 | 0 | 1.38 | 0 | 0.34 | 0 | 0.55 | 0 | 0 | 0.56 | 0 | 0.38 | 0.89 |
| 5.35 | 1.07 | 0.97 | 1.44 | 1.51 | 0.84 | 0.84 | 0 | 0 | 0 | 0.32 | 1.45 | 0 | 0.16 | 0 | 0.40 | 0 | 0 | 0.37 | 0 | 0.46 | 0.78 |
| 5.45 | 1.00 | 0.86 | 1.34 | 1.67 | 0.82 | 0.83 | 0 | 0 | 0 | 0.15 | 1.25 | 0 | 0 | 0.31 | 0.47 | 0 | 0 | 0.39 | 0 | 0.44 | 0.78 |
| 5.55 | 1.02 | 0.85 | 1.43 | 1.43 | 0.90 | 0.83 | 0 | 0 | 0 | 0 | 1.11 | 0 | 0 | 0.15 | 0.42 | 0 | 0 | 0.42 | 0 | 0.37 | 0.85 |
| 5.65 | 1.05 | 0.86 | 1.20 | 1.26 | 0.82 | 0.86 | 0 | 0 | 0 | 0.14 | 0.94 | 0 | 0 | 0 | 0.35 | 0 | 0.29 | 0.40 | 0 | 0.57 | 0.87 |
| 5.75 | 1.07 | 0.87 | 1.03 | 1.20 | 0.85 | 0.87 | 0 | 0 | 0 | 0.70 | 0.95 | 0 | 0 | 0.14 | 0.34 | 0 | 0.14 | 0.34 | 0 | 0.52 | 0.87 |
| 5.85 | 1.07 | 0.89 | 1.14 | 1.16 | 0.83 | 0.95 | 0 | 0 | 0 | 0.67 | 0.94 | 0 | 0 | 0.95 | 0.36 | 0 | 0.13 | 0.36 | 0 | 0.70 | 0.92 |
| 5.95 | 1.06 | 0.69 | 0.94 | 0.98 | 0.91 | 1.01 | 0 | 0 | 0 | 1.31 | 0.75 | 0 | 0 | 0.65 | 0.65 | 0 | 0.39 | 0.45 | 0 | 0.58 | 0.97 |

At 600 K:

| r (Å) | H–H | H–Sc | H–Fe | H–Co | H–Ga | H–Cs | Sc–Sc | Sc–Fe | Sc–Co | Sc–Ga | Sc–Cs | Fe–Fe | Fe–Co | Fe–Ga | Fe–Cs | Co–Co | Co–Ga | Co–Cs | Ga–Ga | Ga–Cs | Cs–Cs |
| --- | --- | --- | --- | --- | --- | --- | --- | --- | --- | --- | --- | --- | --- | --- | --- | --- | --- | --- | --- | --- | --- |
| 1.35 | 0 | 0 | 0.09 | 1.29 | 0 | 0 | 0 | 0 | 0 | 0 | 0 | 0 | 0 | 0 | 0 | 0 | 0 | 0 | 0 | 0 | 0 |
| 1.45 | 0 | 0 | 6.09 | 16.73 | 2.87 | 0 | 0 | 0 | 0 | 0 | 0 | 0 | 0 | 0 | 0 | 0 | 0 | 0 | 0 | 0 | 0 |
| 1.55 | 0.02 | 0 | 32.16 | 42.28 | 25.06 | 0 | 0 | 0 | 0 | 0 | 0 | 0 | 0 | 0 | 0 | 0 | 0 | 0 | 0 | 0 | 0 |
| 1.65 | 0.08 | 0 | 30.26 | 22.03 | 23.53 | 0 | 0 | 0 | 0 | 0 | 0 | 0 | 0 | 0 | 0 | 0 | 0 | 0 | 0 | 0 | 0 |
| 1.75 | 0.18 | 0.44 | 11.56 | 4.56 | 3.99 | 0 | 0 | 0 | 0 | 0 | 0 | 0 | 0 | 0 | 0 | 0 | 0 | 0 | 0 | 0 | 0 |
| 1.85 | 0.53 | 3.90 | 1.99 | 0.51 | 0.21 | 0 | 0 | 0 | 0 | 0 | 0 | 0 | 0 | 0 | 0 | 0 | 0 | 0 | 0 | 0 | 0 |
| 1.95 | 1.11 | 12.59 | 0.09 | 0.09 | 0.05 | 0 | 0 | 0 | 0 | 0 | 0 | 0 | 0 | 0 | 0 | 0 | 0 | 0 | 0 | 0 | 0 |
| 2.05 | 1.75 | 16.78 | 0 | 0 | 0.04 | 0 | 0 | 0 | 0 | 0 | 0 | 0 | 0 | 0 | 0 | 0 | 0 | 0 | 0 | 0 | 0 |
| 2.15 | 2.30 | 14.36 | 0 | 0 | 0 | 0 | 0 | 0 | 0 | 0 | 0 | 0 | 0 | 0 | 0 | 0 | 0 | 0 | 0 | 0 | 0 |
| 2.25 | 2.56 | 7.95 | 0 | 0 | 0 | 0 | 0 | 0 | 0 | 0 | 0 | 0 | 0 | 0 | 0 | 0 | 0 | 0 | 0 | 0 | 0 |
| 2.35 | 2.17 | 4.85 | 0 | 0 | 0 | 0.03 | 0 | 0 | 0.86 | 0 | 0 | 0 | 0 | 0 | 0 | 0 | 0 | 0 | 0 | 0 | 0 |
| 2.45 | 1.81 | 1.62 | 0 | 0 | 0 | 0.11 | 0 | 3.18 | 13.56 | 0 | 0 | 0 | 0 | 0 | 0 | 0 | 0 | 0 | 0 | 0 | 0 |
| 2.55 | 1.68 | 0.83 | 0 | 0 | 0 | 0.40 | 0 | 27.37 | 27.25 | 0 | 0 | 0 | 0 | 0 | 0 | 0 | 0 | 0 | 0 | 0 | 0 |
| 2.65 | 1.31 | 0.29 | 0 | 0 | 0 | 1.00 | 0 | 51.55 | 57.18 | 0 | 0 | 0 | 0 | 0 | 0 | 0 | 0 | 0 | 0 | 0 | 0 |
| 2.75 | 0.95 | 0.09 | 0 | 0 | 0 | 1.75 | 0 | 42.90 | 30.02 | 0 | 0 | 0 | 0 | 0 | 0 | 0 | 0 | 0 | 0 | 0 | 0 |
| 2.85 | 0.72 | 0.11 | 0 | 0 | 0 | 2.46 | 0 | 12.58 | 8.43 | 0 | 0 | 0 | 0 | 0 | 0 | 0 | 0 | 0 | 0 | 0 | 0 |
| 2.95 | 0.62 | 0.04 | 0 | 0 | 0 | 2.86 | 0 | 2.22 | 3.89 | 0 | 0 | 0 | 0 | 0 | 0 | 0 | 0 | 0.03 | 0 | 0 | 0 |
| 3.05 | 0.82 | 0.11 | 0.04 | 0 | 0 | 2.98 | 0 | 0 | 0.53 | 0 | 0 | 0 | 0 | 0 | 0 | 0 | 0 | 0 | 0 | 0 | 0 |
| 3.15 | 0.87 | 0.10 | 0.02 | 0 | 0.04 | 2.73 | 0 | 0 | 0.49 | 0 | 0 | 0 | 0 | 0 | 0 | 0 | 0 | 0.03 | 0 | 0.09 | 0 |
| 3.25 | 0.78 | 0.10 | 0.13 | 0.16 | 0.03 | 2.34 | 0 | 0 | 0 | 0 | 0 | 0 | 0 | 0 | 0.06 | 0 | 0 | 0.14 | 0 | 0.06 | 0.01 |
| 3.35 | 0.53 | 0.17 | 0.20 | 0.26 | 0.02 | 1.98 | 0 | 0 | 0 | 0 | 0.03 | 0 | 0 | 0 | 0.38 | 0 | 0 | 0.89 | 0 | 0.35 | 0.03 |
| 3.45 | 0.50 | 0.60 | 0.52 | 0.59 | 0 | 1.58 | 0 | 0 | 0 | 0 | 0.10 | 0 | 0 | 0 | 1.03 | 0 | 0 | 1.74 | 0 | 0.55 | 0.11 |
| 3.55 | 0.51 | 1.30 | 1.09 | 1.08 | 0.05 | 1.31 | 0 | 0 | 0 | 0 | 0.24 | 0 | 0 | 0 | 2.37 | 0 | 0 | 3.03 | 0 | 0.98 | 0.31 |
| 3.65 | 0.65 | 1.72 | 1.41 | 1.31 | 0.09 | 1.08 | 0 | 0 | 0 | 0 | 0.79 | 0 | 0 | 0 | 3.35 | 0 | 0 | 4.12 | 0 | 1.63 | 0.56 |
| 3.75 | 0.78 | 2.75 | 1.43 | 1.65 | 0.22 | 0.96 | 0 | 0 | 0 | 0 | 1.44 | 0 | 0 | 0 | 4.12 | 0 | 0 | 4.40 | 0 | 2.06 | 0.88 |
| 3.85 | 0.94 | 3.34 | 1.49 | 1.67 | 0.24 | 0.76 | 0 | 0 | 0 | 0 | 2.50 | 0 | 0 | 0 | 3.77 | 0 | 0 | 3.99 | 0 | 2.83 | 1.34 |
| 3.95 | 1.03 | 2.50 | 1.36 | 1.17 | 0.24 | 0.65 | 0 | 0 | 0 | 0 | 3.28 | 0 | 0 | 0 | 3.11 | 0 | 0 | 3.46 | 0 | 2.28 | 1.71 |
| 4.05 | 1.02 | 1.41 | 0.83 | 1.08 | 0.36 | 0.61 | 0 | 0 | 0 | 0 | 3.33 | 0 | 0 | 0 | 2.96 | 0 | 0 | 2.21 | 0 | 2.83 | 1.82 |
| 4.15 | 1.06 | 0.57 | 0.85 | 0.50 | 0.50 | 0.57 | 0 | 0 | 0 | 0 | 3.40 | 0 | 0 | 0 | 1.89 | 0 | 0 | 1.60 | 0 | 2.37 | 1.96 |
| 4.25 | 1.00 | 0.21 | 0.36 | 0.35 | 0.52 | 0.60 | 0 | 0 | 0 | 0 | 2.56 | 0 | 0.27 | 0 | 1.42 | 0 | 0 | 1.19 | 0 | 2.34 | 2.07 |
| 4.35 | 1.01 | 0.12 | 0.25 | 0.31 | 0.74 | 0.60 | 0 | 0 | 0 | 0 | 2.13 | 0 | 0.25 | 0 | 1.50 | 0 | 0 | 1.10 | 0 | 2.20 | 2.00 |
| 4.45 | 1.04 | 0.06 | 0.31 | 0.37 | 0.79 | 0.66 | 0 | 0 | 0 | 0 | 1.92 | 0 | 2.20 | 0 | 1.10 | 0 | 0 | 1.10 | 0 | 2.11 | 1.96 |
| 4.55 | 1.03 | 0.07 | 0.58 | 0.52 | 1.14 | 0.75 | 0 | 0 | 0 | 0 | 1.31 | 0 | 3.02 | 0 | 1.02 | 0 | 0 | 1.03 | 0 | 1.66 | 1.78 |
| 4.65 | 1.05 | 0.12 | 0.64 | 0.69 | 0.86 | 0.81 | 0 | 0 | 0 | 0 | 1.26 | 0 | 5.35 | 0 | 0.92 | 0 | 0 | 1.08 | 0 | 1.62 | 1.70 |
| 4.75 | 1.11 | 0.21 | 0.86 | 1.05 | 1.09 | 0.89 | 0 | 0 | 0 | 0 | 0.80 | 0 | 8.57 | 0 | 0.80 | 0 | 0 | 0.64 | 0 | 1.10 | 1.59 |
| 4.85 | 1.04 | 0.26 | 1.03 | 0.94 | 0.98 | 0.92 | 0 | 0 | 0 | 0 | 0.79 | 0 | 9.45 | 0 | 0.62 | 0 | 0 | 0.58 | 0 | 1.09 | 1.39 |
| 4.95 | 1.07 | 0.44 | 1.20 | 1.27 | 0.87 | 0.96 | 0 | 0 | 0 | 0 | 1.05 | 0 | 7.88 | 0 | 0.69 | 0 | 0 | 0.47 | 0 | 0.91 | 1.33 |
| 5.05 | 1.09 | 0.41 | 1.23 | 1.16 | 0.98 | 0.92 | 0 | 0 | 0 | 0 | 0.96 | 0 | 5.49 | 0 | 0.53 | 0 | 0 | 0.39 | 0 | 0.79 | 1.15 |
| 5.15 | 1.05 | 0.64 | 1.14 | 1.15 | 1.10 | 0.93 | 0 | 0 | 0 | 0 | 1.05 | 0 | 0.73 | 0.18 | 0.48 | 0 | 0 | 0.48 | 0 | 0.73 | 1.13 |
| 5.25 | 1.03 | 0.51 | 1.23 | 1.32 | 1.13 | 0.90 | 0 | 0 | 0 | 0 | 0.97 | 0 | 0.18 | 0.18 | 0.51 | 0 | 0 | 0.44 | 0 | 0.60 | 1.01 |
| 5.35 | 1.03 | 0.73 | 1.13 | 1.28 | 1.03 | 0.88 | 0 | 0 | 0 | 0 | 1.08 | 0 | 0 | 0.33 | 0.43 | 0 | 0.17 | 0.28 | 0 | 0.58 | 1.01 |
| 5.45 | 1.02 | 0.72 | 1.32 | 1.14 | 0.84 | 0.87 | 0 | 0 | 0 | 0 | 1.36 | 0 | 0 | 0.81 | 0.39 | 0 | 0 | 0.43 | 0 | 0.68 | 0.86 |
| 5.55 | 1.02 | 0.86 | 1.16 | 1.25 | 0.93 | 0.85 | 0 | 0 | 0 | 0.16 | 0.97 | 0 | 0 | 0.31 | 0.38 | 0 | 0 | 0.41 | 0 | 0.67 | 0.88 |
| 5.65 | 1.00 | 0.81 | 1.15 | 1.22 | 0.94 | 0.85 | 0 | 0 | 0 | 0.15 | 0.99 | 0 | 0 | 1.66 | 0.42 | 0 | 0 | 0.34 | 0 | 0.64 | 0.84 |
| 5.75 | 1.02 | 0.88 | 1.08 | 1.16 | 0.97 | 0.85 | 0 | 0 | 0 | 0.14 | 0.99 | 0 | 0.15 | 1.17 | 0.47 | 0 | 0.72 | 0.47 | 0 | 0.55 | 0.85 |
| 5.85 | 1.03 | 0.83 | 1.08 | 1.07 | 1.04 | 0.88 | 0 | 0 | 0 | 0.42 | 0.97 | 0 | 0.28 | 0.98 | 0.53 | 0 | 0.56 | 0.52 | 0 | 0.54 | 0.83 |
| 5.95 | 1.01 | 0.91 | 1.05 | 1.08 | 0.91 | 0.97 | 0 | 0 | 0 | 0.82 | 0.81 | 0 | 0.14 | 1.63 | 0.72 | 0 | 0.82 | 0.51 | 0 | 0.54 | 0.87 |

At 700 K:

| r (Å) | H–H | H–Sc | H–Fe | H–Co | H–Ga | H–Cs | Sc–Sc | Sc–Fe | Sc–Co | Sc–Ga | Sc–Cs | Fe–Fe | Fe–Co | Fe–Ga | Fe–Cs | Co–Co | Co–Ga | Co–Cs | Ga–Ga | Ga–Cs | Cs–Cs |
| --- | --- | --- | --- | --- | --- | --- | --- | --- | --- | --- | --- | --- | --- | --- | --- | --- | --- | --- | --- | --- | --- |
| 1.25 | 0.01 | 0 | 0 | 0 | 0 | 0 | 0 | 0 | 0 | 0 | 0 | 0 | 0 | 0 | 0 | 0 | 0 | 0 | 0 | 0 | 0 |
| 1.35 | 0 | 0 | 0.18 | 1.49 | 0.18 | 0 | 0 | 0 | 0 | 0 | 0 | 0 | 0 | 0 | 0 | 0 | 0 | 0 | 0 | 0 | 0 |
| 1.45 | 0.01 | 0 | 7.27 | 17.13 | 2.52 | 0 | 0 | 0 | 0 | 0 | 0 | 0 | 0 | 0 | 0 | 0 | 0 | 0 | 0 | 0 | 0 |
| 1.55 | 0.04 | 0 | 32.10 | 38.95 | 25.33 | 0 | 0 | 0 | 0 | 0 | 0 | 0 | 0 | 0 | 0 | 0 | 0 | 0 | 0 | 0 | 0 |
| 1.65 | 0.14 | 0.06 | 30.90 | 24.42 | 22.89 | 0 | 0 | 0 | 0 | 0 | 0 | 0 | 0 | 0 | 0 | 0 | 0 | 0 | 0 | 0 | 0 |
| 1.75 | 0.25 | 0.84 | 11.18 | 4.88 | 4.74 | 0 | 0 | 0 | 0 | 0 | 0 | 0 | 0 | 0 | 0 | 0 | 0 | 0 | 0 | 0 | 0 |
| 1.85 | 0.62 | 5.75 | 1.91 | 1.29 | 0.57 | 0 | 0 | 0 | 0 | 0 | 0 | 0 | 0 | 0 | 0 | 0 | 0 | 0 | 0 | 0 | 0 |
| 1.95 | 1.23 | 13.57 | 0.09 | 0 | 0.05 | 0 | 0 | 0 | 0 | 0 | 0 | 0 | 0 | 0 | 0 | 0 | 0 | 0 | 0 | 0 | 0 |
| 2.05 | 1.67 | 16.75 | 0.04 | 0 | 0 | 0 | 0 | 0 | 0 | 0 | 0 | 0 | 0 | 0 | 0 | 0 | 0 | 0 | 0 | 0 | 0 |
| 2.15 | 2.26 | 11.96 | 0 | 0 | 0 | 0 | 0 | 0 | 0 | 0 | 0 | 0 | 0 | 0 | 0 | 0 | 0 | 0 | 0 | 0 | 0 |
| 2.25 | 2.40 | 7.92 | 0 | 0 | 0 | 0 | 0 | 0 | 0.94 | 0 | 0 | 0 | 0 | 0 | 0 | 0 | 0 | 0 | 0 | 0 | 0 |
| 2.35 | 2.16 | 3.74 | 0 | 0 | 0 | 0.04 | 0 | 0 | 5.20 | 0 | 0 | 0 | 0 | 0 | 0 | 0 | 0 | 0 | 0 | 0 | 0 |
| 2.45 | 1.93 | 2.31 | 0 | 0 | 0 | 0.21 | 0 | 4.82 | 18.65 | 0 | 0 | 0 | 0 | 0 | 0 | 0 | 0 | 0 | 0 | 0 | 0 |
| 2.55 | 1.66 | 0.94 | 0 | 0 | 0 | 0.60 | 0 | 19.40 | 42.63 | 0 | 0 | 0 | 0 | 0 | 0 | 0 | 0 | 0 | 0 | 0 | 0 |
| 2.65 | 1.46 | 0.57 | 0 | 0 | 0 | 1.16 | 0 | 46.60 | 55.14 | 0 | 0 | 0 | 0 | 0 | 0 | 0 | 0 | 0 | 0 | 0 | 0 |
| 2.75 | 0.96 | 0.25 | 0 | 0 | 0 | 2.06 | 0 | 38.20 | 20.90 | 0 | 0 | 0 | 0 | 0 | 0 | 0 | 0 | 0 | 0 | 0 | 0 |
| 2.85 | 0.74 | 0.21 | 0 | 0 | 0 | 2.44 | 0 | 20.46 | 4.24 | 0 | 0 | 0 | 0 | 0 | 0 | 0 | 0 | 0 | 0 | 0 | 0 |
| 2.95 | 0.65 | 0.12 | 0 | 0 | 0 | 2.74 | 0 | 7.33 | 1.12 | 0 | 0 | 0 | 0 | 0 | 0 | 0 | 0 | 0 | 0 | 0 | 0 |
| 3.05 | 0.79 | 0.08 | 0 | 0.02 | 0 | 2.73 | 0 | 1.60 | 0.53 | 0 | 0 | 0 | 0 | 0 | 0 | 0 | 0 | 0 | 0 | 0.03 | 0 |
| 3.15 | 0.93 | 0.09 | 0.02 | 0.07 | 0.02 | 2.41 | 0 | 0 | 0 | 0 | 0 | 0 | 0 | 0 | 0.06 | 0 | 0 | 0 | 0 | 0.06 | 0 |
| 3.25 | 0.81 | 0.22 | 0.16 | 0.15 | 0.07 | 2.14 | 0 | 0 | 0 | 0 | 0 | 0 | 0 | 0 | 0.20 | 0 | 0 | 0.26 | 0 | 0.14 | 0 |
| 3.35 | 0.62 | 0.40 | 0.23 | 0.31 | 0.05 | 1.83 | 0 | 0 | 0 | 0 | 0 | 0 | 0 | 0 | 0.71 | 0 | 0 | 0.92 | 0 | 0.40 | 0.07 |
| 3.45 | 0.52 | 0.72 | 0.79 | 0.80 | 0.15 | 1.49 | 0 | 0 | 0 | 0 | 0.26 | 0 | 0 | 0 | 1.43 | 0 | 0 | 1.56 | 0 | 0.77 | 0.20 |
| 3.55 | 0.63 | 1.38 | 0.93 | 1.24 | 0.17 | 1.33 | 0 | 0 | 0 | 0 | 0.26 | 0 | 0 | 0 | 2.91 | 0 | 0 | 2.61 | 0 | 1.11 | 0.37 |
| 3.65 | 0.66 | 2.39 | 1.21 | 1.51 | 0.08 | 1.09 | 0 | 0 | 0 | 0 | 0.91 | 0 | 0 | 0 | 2.92 | 0 | 0 | 3.52 | 0 | 1.77 | 0.66 |
| 3.75 | 0.84 | 2.81 | 1.42 | 1.60 | 0.21 | 0.93 | 0 | 0 | 0 | 0 | 1.37 | 0 | 0 | 0 | 3.86 | 0 | 0 | 4.11 | 0 | 2.20 | 1.06 |
| 3.85 | 0.92 | 2.62 | 1.56 | 1.44 | 0.29 | 0.84 | 0 | 0 | 0 | 0 | 2.54 | 0 | 0 | 0 | 3.11 | 0 | 0 | 3.36 | 0 | 2.08 | 1.38 |
| 3.95 | 0.97 | 2.17 | 1.18 | 1.08 | 0.38 | 0.74 | 0 | 0 | 0 | 0 | 2.70 | 0 | 0 | 0 | 3.51 | 0 | 0 | 3.18 | 0 | 2.47 | 1.66 |
| 4.05 | 1.03 | 1.40 | 0.99 | 0.77 | 0.48 | 0.65 | 0 | 0 | 0 | 0 | 3.16 | 0 | 0 | 0 | 2.85 | 0 | 0 | 2.42 | 0 | 2.82 | 1.75 |
| 4.15 | 0.96 | 0.64 | 0.77 | 0.68 | 0.52 | 0.67 | 0 | 0 | 0 | 0 | 3.40 | 0 | 0 | 0 | 2.34 | 0 | 0 | 1.90 | 0 | 2.20 | 1.82 |
| 4.25 | 0.97 | 0.38 | 0.47 | 0.41 | 0.70 | 0.68 | 0 | 0 | 0 | 0 | 2.79 | 0 | 0 | 0 | 1.58 | 0 | 0 | 1.64 | 0 | 2.38 | 2.00 |
| 4.35 | 0.98 | 0.12 | 0.50 | 0.43 | 0.71 | 0.67 | 0 | 0 | 0 | 0 | 2.21 | 0 | 0.26 | 0 | 1.21 | 0 | 0 | 1.13 | 0 | 2.02 | 1.94 |
| 4.45 | 0.96 | 0.11 | 0.56 | 0.46 | 0.74 | 0.69 | 0 | 0 | 0 | 0 | 1.76 | 0 | 1.23 | 0 | 1.27 | 0 | 0 | 1.25 | 0 | 1.90 | 1.73 |
| 4.55 | 1.01 | 0.11 | 0.70 | 0.78 | 0.77 | 0.78 | 0 | 0 | 0 | 0 | 1.70 | 0 | 2.12 | 0 | 1.00 | 0 | 0 | 0.95 | 0 | 1.61 | 1.74 |
| 4.65 | 1.03 | 0.18 | 0.70 | 0.78 | 1.02 | 0.82 | 0 | 0 | 0 | 0 | 1.30 | 0 | 6.99 | 0 | 1.03 | 0 | 0 | 0.90 | 0 | 1.66 | 1.71 |
| 4.75 | 1.04 | 0.32 | 0.85 | 0.78 | 0.95 | 0.88 | 0 | 0 | 0 | 0 | 1.13 | 0 | 10.18 | 0.22 | 0.72 | 0 | 0 | 0.76 | 0 | 1.19 | 1.56 |
| 4.85 | 1.07 | 0.27 | 0.97 | 0.94 | 1.01 | 0.95 | 0 | 0 | 0 | 0 | 1.16 | 0 | 9.37 | 0.21 | 0.56 | 0 | 0 | 0.95 | 0 | 1.18 | 1.38 |
| 4.95 | 1.06 | 0.37 | 0.85 | 0.96 | 0.95 | 0.95 | 0 | 0 | 0 | 0.40 | 0.81 | 0 | 7.59 | 0.40 | 0.42 | 0 | 0 | 0.58 | 0 | 0.79 | 1.19 |
| 5.05 | 1.06 | 0.46 | 1.11 | 0.99 | 0.92 | 0.94 | 0 | 0 | 0 | 0.58 | 1.02 | 0 | 2.68 | 0 | 0.41 | 0 | 0 | 0.59 | 0 | 0.86 | 1.17 |
| 5.15 | 1.04 | 0.40 | 0.97 | 0.99 | 1.03 | 0.90 | 0 | 0 | 0 | 0 | 0.90 | 0 | 2.58 | 0.55 | 0.61 | 0 | 0.19 | 0.52 | 0 | 0.78 | 1.15 |
| 5.25 | 1.07 | 0.63 | 1.30 | 1.33 | 0.97 | 0.90 | 0 | 0 | 0 | 0.35 | 0.92 | 0 | 0.53 | 0.53 | 0.40 | 0 | 0.35 | 0.43 | 0 | 0.89 | 1.07 |
| 5.35 | 1.02 | 0.74 | 1.23 | 1.14 | 1.10 | 0.84 | 0 | 0 | 0 | 0.51 | 0.95 | 0 | 0.17 | 0.69 | 0.37 | 0 | 0 | 0.46 | 0 | 0.75 | 0.97 |
| 5.45 | 1.00 | 0.70 | 1.15 | 1.20 | 1.08 | 0.86 | 0 | 0 | 0 | 0.82 | 0.95 | 0 | 0 | 1.15 | 0.46 | 0 | 0.66 | 0.55 | 0.33 | 0.56 | 1.02 |
| 5.55 | 1.07 | 0.69 | 1.08 | 1.02 | 0.99 | 0.88 | 0 | 0 | 0 | 0.64 | 0.78 | 0 | 0.16 | 0.95 | 0.38 | 0 | 0.64 | 0.53 | 0.31 | 0.67 | 0.90 |
| 5.65 | 1.02 | 0.92 | 1.12 | 1.08 | 0.88 | 0.89 | 0 | 0 | 0 | 1.53 | 0.88 | 0 | 0.15 | 0.92 | 0.45 | 0 | 0.92 | 0.52 | 0 | 0.64 | 0.86 |
| 5.75 | 1.04 | 0.81 | 1.15 | 1.02 | 1.10 | 0.88 | 0 | 0 | 0 | 0 | 0.92 | 0 | 0 | 1.48 | 0.65 | 0 | 0.15 | 0.52 | 0.30 | 0.59 | 0.89 |
| 5.85 | 1.03 | 0.85 | 1.21 | 1.03 | 0.88 | 0.93 | 0 | 0 | 0 | 0.71 | 0.89 | 0 | 0.57 | 0.99 | 0.52 | 0 | 1.00 | 0.63 | 0.29 | 0.57 | 0.82 |
| 5.95 | 1.04 | 0.84 | 1.14 | 1.15 | 1.08 | 0.94 | 0 | 0.14 | 0 | 0.42 | 0.82 | 0 | 0.28 | 2.07 | 0.73 | 0 | 0.96 | 0.71 | 0.27 | 0.71 | 0.87 |

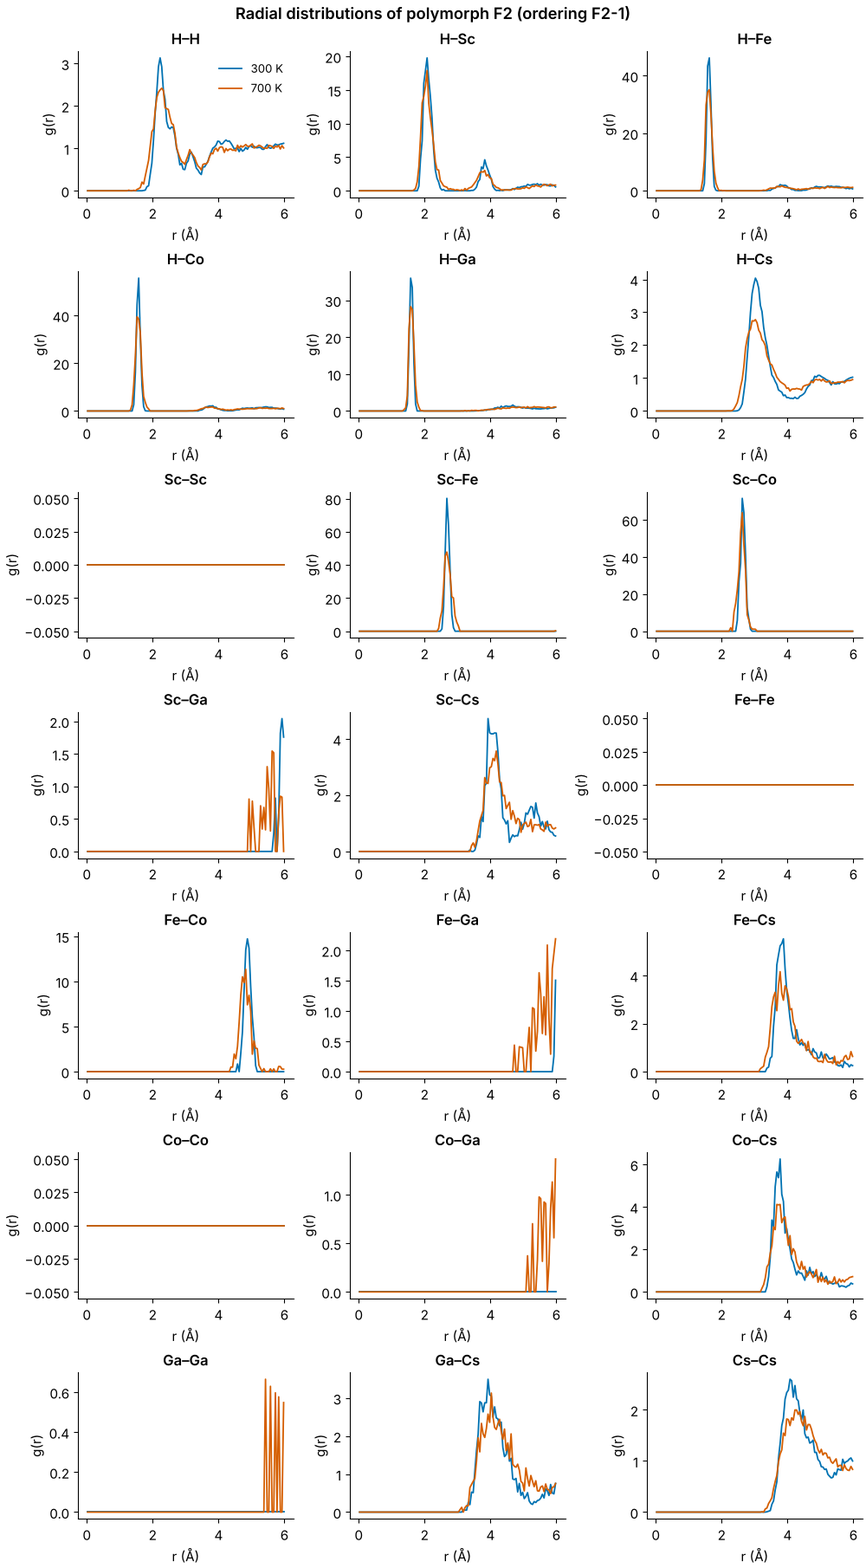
The radial distribution of each pair of elements in polymorph F2 (ordering F2-1), at 300 and 700 K.

The number of neighbours is the integral of 4πr²ρ g(r) out to the minimum after the first peak, on the finer steps. A peak under 0.8 doesn't count, and a pair is left out unless g(r), smoothed, then falls to under 1 and under 0.6 of the peak within the range gathered.

| T (K) | Pair | Peak (Å) | Height | Minimum (Å) | Of the second round the first | Of the first round the second |
| --- | --- | --- | --- | --- | --- | --- |
| 300 | H–H | 2.23 | 3.1 | 3.45 | 3.76 | 3.76 |
| 400 | H–H | 2.23 | 2.9 | 3.45 | 3.76 | 3.76 |
| 500 | H–H | 2.27 | 2.6 | 3.50 | 3.81 | 3.81 |
| 600 | H–H | 2.27 | 2.6 | 3.50 | 3.78 | 3.78 |
| 700 | H–H | 2.27 | 2.4 | 3.50 | 3.84 | 3.84 |
| 300 | H–Sc | 2.08 | 19.8 | 2.75 | 0.29 | 8.00 |
| 400 | H–Sc | 2.08 | 16.9 | 3.15 | 0.29 | 8.00 |
| 500 | H–Sc | 2.08 | 17.5 | 3.20 | 0.29 | 8.01 |
| 600 | H–Sc | 2.02 | 16.9 | 2.95 | 0.28 | 7.95 |
| 700 | H–Sc | 2.08 | 17.9 | 3.10 | 0.29 | 7.99 |
| 300 | H–Fe | 1.62 | 46.2 | 2.00 | 0.21 | 6.00 |
| 400 | H–Fe | 1.62 | 44.1 | 2.10 | 0.21 | 6.00 |
| 500 | H–Fe | 1.58 | 41.6 | 2.10 | 0.21 | 6.00 |
| 600 | H–Fe | 1.58 | 37.9 | 2.15 | 0.21 | 6.00 |
| 700 | H–Fe | 1.62 | 35.2 | 2.25 | 0.21 | 6.00 |
| 300 | H–Co | 1.58 | 55.7 | 1.95 | 0.21 | 6.00 |
| 400 | H–Co | 1.58 | 49.0 | 2.05 | 0.21 | 6.00 |
| 500 | H–Co | 1.58 | 44.0 | 2.00 | 0.21 | 6.00 |
| 600 | H–Co | 1.53 | 43.3 | 2.10 | 0.21 | 6.00 |
| 700 | H–Co | 1.53 | 39.5 | 2.05 | 0.21 | 6.00 |
| 300 | H–Ga | 1.58 | 36.0 | 1.90 | 0.14 | 4.00 |
| 400 | H–Ga | 1.58 | 33.9 | 1.95 | 0.14 | 4.00 |
| 500 | H–Ga | 1.62 | 29.6 | 2.05 | 0.14 | 4.00 |
| 600 | H–Ga | 1.62 | 29.1 | 2.25 | 0.14 | 4.00 |
| 700 | H–Ga | 1.58 | 28.3 | 2.10 | 0.14 | 4.00 |
| 300 | H–Cs | 3.03 | 4.0 | 4.20 | 4.64 | 8.12 |
| 400 | H–Cs | 3.03 | 3.6 | 4.25 | 4.69 | 8.20 |
| 500 | H–Cs | 2.98 | 3.3 | 4.25 | 4.61 | 8.06 |
| 600 | H–Cs | 3.03 | 3.1 | 4.20 | 4.38 | 7.66 |
| 700 | H–Cs | 3.03 | 2.8 | 4.10 | 4.12 | 7.22 |
| 300 | Sc–Fe | 2.68 | 80.2 | 3.05 | 1.00 | 1.00 |
| 400 | Sc–Fe | 2.68 | 66.1 | 3.05 | 1.00 | 1.00 |
| 500 | Sc–Fe | 2.73 | 53.8 | 3.15 | 1.00 | 1.00 |
| 600 | Sc–Fe | 2.62 | 51.8 | 3.15 | 1.00 | 1.00 |
| 700 | Sc–Fe | 2.68 | 47.8 | 3.20 | 1.00 | 1.00 |
| 300 | Sc–Co | 2.62 | 71.6 | 3.05 | 1.00 | 1.00 |
| 400 | Sc–Co | 2.68 | 59.8 | 3.05 | 1.00 | 1.00 |
| 500 | Sc–Co | 2.68 | 61.0 | 3.25 | 1.00 | 1.00 |
| 600 | Sc–Co | 2.62 | 64.4 | 3.30 | 1.00 | 1.00 |
| 700 | Sc–Co | 2.62 | 63.8 | 3.20 | 1.00 | 1.00 |
| 700 | Sc–Ga | 5.62 | 1.5 | 5.80 | 0.14 | 0.14 |
| 300 | Sc–Cs | 3.93 | 4.7 | 4.70 | 6.97 | 0.44 |
| 400 | Sc–Cs | 4.08 | 4.1 | 4.80 | 7.25 | 0.45 |
| 500 | Sc–Cs | 4.12 | 3.9 | 4.70 | 6.73 | 0.42 |
| 600 | Sc–Cs | 4.12 | 4.0 | 4.85 | 7.06 | 0.44 |
| 700 | Sc–Cs | 4.17 | 3.6 | 5.60 | 10.16 | 0.63 |
| 300 | Fe–Co | 4.88 | 14.7 | 5.30 | 1.00 | 1.00 |
| 400 | Fe–Co | 4.93 | 12.4 | 5.45 | 1.00 | 1.00 |
| 500 | Fe–Co | 4.88 | 13.7 | 5.50 | 1.00 | 1.00 |
| 600 | Fe–Co | 4.83 | 10.8 | 5.40 | 1.00 | 1.00 |
| 700 | Fe–Co | 4.83 | 11.3 | 5.55 | 1.00 | 1.00 |
| 300 | Fe–Cs | 3.88 | 5.5 | 5.60 | 10.32 | 0.64 |
| 400 | Fe–Cs | 3.88 | 4.7 | 5.60 | 10.09 | 0.63 |
| 500 | Fe–Cs | 3.88 | 4.2 | 5.80 | 10.20 | 0.64 |
| 600 | Fe–Cs | 3.73 | 4.3 | 5.50 | 9.01 | 0.56 |
| 700 | Fe–Cs | 3.78 | 4.2 | 5.60 | 9.10 | 0.57 |
| 300 | Co–Cs | 3.78 | 6.3 | 5.80 | 10.68 | 0.67 |
| 400 | Co–Cs | 3.68 | 6.1 | 5.65 | 10.31 | 0.64 |
| 500 | Co–Cs | 3.68 | 5.2 | 5.85 | 10.40 | 0.65 |
| 600 | Co–Cs | 3.78 | 4.5 | 5.40 | 8.86 | 0.55 |
| 700 | Co–Cs | 3.68 | 4.1 | 5.25 | 8.55 | 0.53 |
| 300 | Ga–Cs | 3.93 | 3.5 | 5.30 | 8.97 | 0.56 |
| 400 | Ga–Cs | 3.98 | 3.3 | 5.45 | 9.13 | 0.57 |
| 500 | Ga–Cs | 3.83 | 3.6 | 5.55 | 9.23 | 0.58 |
| 700 | Ga–Cs | 4.03 | 3.1 | 5.85 | 10.61 | 0.66 |
| 300 | Cs–Cs | 4.08 | 2.6 | 5.35 | 8.72 | 8.72 |
| 400 | Cs–Cs | 4.12 | 2.4 | 5.40 | 8.81 | 8.81 |
| 500 | Cs–Cs | 4.28 | 2.4 | 5.45 | 8.89 | 8.89 |
| 600 | Cs–Cs | 4.28 | 2.1 | 5.85 | 10.54 | 10.54 |

#### Vibrational spectra

Each element's spectrum is the power of the Fourier transform of its velocities, in overlapping windows of 4 ps, with the frequencies corrected for the time step. For comparison the 1152 harmonic modes of the same box were found at 0 K by finite displacements, up to 55.5 THz, and none is imaginary beyond 0.3i THz. The difference between the two is from expansion and anharmonic motion.

The spectrum of H in 1/THz, smoothed by a Gaussian of σ = 0.60 THz, up to 63.5 THz and without the empty rows:

| THz | Harmonic | 300 K | 400 K | 500 K | 600 K | 700 K |
| --- | --- | --- | --- | --- | --- | --- |
| 0.50 | 0.001 | 0.002 | 0.002 | 0.002 | 0.003 | 0.003 |
| 1.50 | 0.002 | 0.003 | 0.004 | 0.004 | 0.006 | 0.006 |
| 2.50 | 0.002 | 0.004 | 0.005 | 0.005 | 0.007 | 0.008 |
| 3.50 | 0.002 | 0.005 | 0.006 | 0.006 | 0.008 | 0.010 |
| 4.50 | 0.003 | 0.006 | 0.006 | 0.007 | 0.009 | 0.011 |
| 5.50 | 0.009 | 0.007 | 0.007 | 0.008 | 0.011 | 0.014 |
| 6.50 | 0.003 | 0.010 | 0.011 | 0.011 | 0.014 | 0.017 |
| 7.50 | 0.009 | 0.015 | 0.015 | 0.016 | 0.019 | 0.021 |
| 8.50 | 0.023 | 0.019 | 0.021 | 0.021 | 0.024 | 0.025 |
| 9.50 | 0.023 | 0.024 | 0.027 | 0.026 | 0.028 | 0.027 |
| 10.50 | 0.024 | 0.030 | 0.032 | 0.031 | 0.031 | 0.031 |
| 11.50 | 0.033 | 0.033 | 0.035 | 0.034 | 0.033 | 0.034 |
| 12.50 | 0.025 | 0.037 | 0.038 | 0.038 | 0.036 | 0.037 |
| 13.50 | 0.033 | 0.041 | 0.041 | 0.040 | 0.038 | 0.038 |
| 14.50 | 0.047 | 0.042 | 0.041 | 0.041 | 0.038 | 0.039 |
| 15.50 | 0.043 | 0.042 | 0.040 | 0.039 | 0.039 | 0.038 |
| 16.50 | 0.040 | 0.041 | 0.041 | 0.037 | 0.036 | 0.036 |
| 17.50 | 0.035 | 0.040 | 0.038 | 0.036 | 0.035 | 0.035 |
| 18.50 | 0.042 | 0.036 | 0.035 | 0.034 | 0.033 | 0.037 |
| 19.50 | 0.046 | 0.034 | 0.033 | 0.034 | 0.034 | 0.037 |
| 20.50 | 0.038 | 0.035 | 0.034 | 0.037 | 0.036 | 0.038 |
| 21.50 | 0.046 | 0.041 | 0.041 | 0.042 | 0.041 | 0.040 |
| 22.50 | 0.046 | 0.050 | 0.049 | 0.049 | 0.046 | 0.042 |
| 23.50 | 0.046 | 0.047 | 0.045 | 0.045 | 0.040 | 0.037 |
| 24.50 | 0.053 | 0.042 | 0.039 | 0.035 | 0.032 | 0.030 |
| 25.50 | 0.037 | 0.028 | 0.027 | 0.026 | 0.024 | 0.023 |
| 26.50 | 0.018 | 0.019 | 0.018 | 0.019 | 0.019 | 0.019 |
| 27.50 | 0.012 | 0.013 | 0.013 | 0.016 | 0.016 | 0.016 |
| 28.50 | 0.013 | 0.010 | 0.011 | 0.013 | 0.012 | 0.013 |
| 29.50 | 0.009 | 0.010 | 0.010 | 0.011 | 0.011 | 0.011 |
| 30.50 | 0.003 | 0.009 | 0.009 | 0.010 | 0.010 | 0.010 |
| 31.50 | 0.014 | 0.007 | 0.007 | 0.007 | 0.008 | 0.008 |
| 32.50 | 0.007 | 0.004 | 0.005 | 0.006 | 0.007 | 0.007 |
| 33.50 | 0.000 | 0.004 | 0.005 | 0.006 | 0.006 | 0.007 |
| 34.50 | 0.003 | 0.005 | 0.005 | 0.005 | 0.005 | 0.006 |
| 35.50 | 0.007 | 0.004 | 0.005 | 0.005 | 0.005 | 0.005 |
| 36.50 | 0.001 | 0.005 | 0.005 | 0.005 | 0.004 | 0.004 |
| 37.50 | 0.001 | 0.005 | 0.005 | 0.004 | 0.004 | 0.004 |
| 38.50 | 0.007 | 0.004 | 0.004 | 0.004 | 0.003 | 0.004 |
| 39.50 | 0.003 | 0.003 | 0.003 | 0.004 | 0.003 | 0.004 |
| 40.50 | 0.000 | 0.002 | 0.003 | 0.003 | 0.004 | 0.005 |
| 41.50 | 0.000 | 0.003 | 0.004 | 0.005 | 0.005 | 0.006 |
| 42.50 | 0.001 | 0.005 | 0.006 | 0.007 | 0.007 | 0.007 |
| 43.50 | 0.006 | 0.008 | 0.008 | 0.010 | 0.010 | 0.009 |
| 44.50 | 0.008 | 0.010 | 0.011 | 0.011 | 0.011 | 0.010 |
| 45.50 | 0.010 | 0.013 | 0.013 | 0.012 | 0.012 | 0.011 |
| 46.50 | 0.014 | 0.013 | 0.013 | 0.012 | 0.012 | 0.010 |
| 47.50 | 0.017 | 0.014 | 0.013 | 0.012 | 0.012 | 0.009 |
| 48.50 | 0.013 | 0.012 | 0.011 | 0.011 | 0.012 | 0.010 |
| 49.50 | 0.015 | 0.010 | 0.011 | 0.011 | 0.013 | 0.011 |
| 50.50 | 0.008 | 0.012 | 0.013 | 0.013 | 0.014 | 0.012 |
| 51.50 | 0.010 | 0.017 | 0.016 | 0.016 | 0.016 | 0.013 |
| 52.50 | 0.028 | 0.018 | 0.017 | 0.017 | 0.016 | 0.013 |
| 53.50 | 0.025 | 0.017 | 0.014 | 0.014 | 0.013 | 0.011 |
| 54.50 | 0.020 | 0.012 | 0.011 | 0.010 | 0.010 | 0.009 |
| 55.50 | 0.010 | 0.008 | 0.008 | 0.006 | 0.007 | 0.006 |
| 56.50 | 0.002 | 0.003 | 0.003 | 0.003 | 0.004 | 0.004 |
| 57.50 | 0.000 | 0.001 | 0.001 | 0.002 | 0.002 | 0.002 |
| 58.50 | 0.000 | 0.001 | 0.001 | 0.001 | 0.001 | 0.002 |
| 59.50 | 0.000 | 0.000 | 0.001 | 0.001 | 0.001 | 0.001 |
| 60.50 | 0.000 | 0.000 | 0.000 | 0.001 | 0.001 | 0.001 |
| 61.50 | 0.000 | 0.000 | 0.000 | 0.000 | 0.001 | 0.001 |
| 62.50 | 0.000 | 0.000 | 0.000 | 0.000 | 0.000 | 0.001 |

The spectrum of Sc in 1/THz, smoothed by a Gaussian of σ = 0.60 THz, up to 63.5 THz and without the empty rows:

| THz | Harmonic | 300 K | 400 K | 500 K | 600 K | 700 K |
| --- | --- | --- | --- | --- | --- | --- |
| 0.50 | 0.023 | 0.025 | 0.028 | 0.027 | 0.041 | 0.035 |
| 1.50 | 0.038 | 0.041 | 0.049 | 0.049 | 0.060 | 0.057 |
| 2.50 | 0.067 | 0.086 | 0.086 | 0.087 | 0.100 | 0.094 |
| 3.50 | 0.115 | 0.115 | 0.124 | 0.126 | 0.129 | 0.125 |
| 4.50 | 0.124 | 0.141 | 0.157 | 0.155 | 0.120 | 0.130 |
| 5.50 | 0.151 | 0.124 | 0.112 | 0.105 | 0.071 | 0.085 |
| 6.50 | 0.081 | 0.115 | 0.092 | 0.109 | 0.105 | 0.105 |
| 7.50 | 0.117 | 0.140 | 0.125 | 0.139 | 0.150 | 0.145 |
| 8.50 | 0.157 | 0.110 | 0.115 | 0.099 | 0.104 | 0.102 |
| 9.50 | 0.052 | 0.025 | 0.027 | 0.023 | 0.028 | 0.031 |
| 10.50 | 0.005 | 0.008 | 0.010 | 0.011 | 0.013 | 0.013 |
| 11.50 | 0.004 | 0.006 | 0.009 | 0.008 | 0.009 | 0.009 |
| 12.50 | 0.002 | 0.007 | 0.008 | 0.008 | 0.007 | 0.007 |
| 13.50 | 0.007 | 0.007 | 0.008 | 0.007 | 0.007 | 0.006 |
| 14.50 | 0.009 | 0.006 | 0.006 | 0.006 | 0.006 | 0.006 |
| 15.50 | 0.005 | 0.004 | 0.005 | 0.004 | 0.004 | 0.005 |
| 16.50 | 0.003 | 0.003 | 0.003 | 0.003 | 0.003 | 0.004 |
| 17.50 | 0.002 | 0.002 | 0.002 | 0.002 | 0.002 | 0.003 |
| 18.50 | 0.001 | 0.001 | 0.002 | 0.002 | 0.002 | 0.003 |
| 19.50 | 0.001 | 0.002 | 0.002 | 0.002 | 0.002 | 0.003 |
| 20.50 | 0.001 | 0.002 | 0.002 | 0.002 | 0.002 | 0.002 |
| 21.50 | 0.003 | 0.002 | 0.002 | 0.002 | 0.002 | 0.001 |
| 22.50 | 0.002 | 0.001 | 0.001 | 0.001 | 0.001 | 0.001 |
| 23.50 | 0.001 | 0.001 | 0.001 | 0.001 | 0.001 | 0.001 |
| 24.50 | 0.000 | 0.001 | 0.001 | 0.001 | 0.001 | 0.001 |
| 25.50 | 0.000 | 0.001 | 0.001 | 0.001 | 0.001 | 0.001 |
| 26.50 | 0.000 | 0.001 | 0.001 | 0.001 | 0.001 | 0.001 |
| 27.50 | 0.000 | 0.001 | 0.001 | 0.001 | 0.001 | 0.001 |
| 28.50 | 0.001 | 0.001 | 0.001 | 0.001 | 0.002 | 0.002 |
| 29.50 | 0.001 | 0.002 | 0.002 | 0.002 | 0.002 | 0.002 |
| 30.50 | 0.001 | 0.002 | 0.002 | 0.002 | 0.002 | 0.002 |
| 31.50 | 0.005 | 0.002 | 0.002 | 0.002 | 0.002 | 0.002 |
| 32.50 | 0.003 | 0.001 | 0.002 | 0.001 | 0.002 | 0.002 |
| 33.50 | 0.000 | 0.001 | 0.002 | 0.002 | 0.001 | 0.001 |
| 34.50 | 0.002 | 0.002 | 0.002 | 0.001 | 0.001 | 0.001 |
| 35.50 | 0.004 | 0.001 | 0.001 | 0.001 | 0.001 | 0.001 |
| 36.50 | 0.001 | 0.001 | 0.001 | 0.001 | 0.001 | 0.001 |
| 37.50 | 0.000 | 0.001 | 0.001 | 0.001 | 0.001 | 0.001 |
| 38.50 | 0.002 | 0.001 | 0.001 | 0.001 | 0.000 | 0.000 |
| 39.50 | 0.001 | 0.000 | 0.000 | 0.000 | 0.000 | 0.000 |

The spectrum of Fe in 1/THz, smoothed by a Gaussian of σ = 0.60 THz, up to 63.5 THz and without the empty rows:

| THz | Harmonic | 300 K | 400 K | 500 K | 600 K | 700 K |
| --- | --- | --- | --- | --- | --- | --- |
| 0.50 | 0.031 | 0.033 | 0.036 | 0.036 | 0.065 | 0.065 |
| 1.50 | 0.048 | 0.058 | 0.078 | 0.079 | 0.112 | 0.118 |
| 2.50 | 0.126 | 0.200 | 0.240 | 0.219 | 0.195 | 0.218 |
| 3.50 | 0.344 | 0.294 | 0.282 | 0.285 | 0.206 | 0.210 |
| 4.50 | 0.174 | 0.130 | 0.124 | 0.126 | 0.125 | 0.105 |
| 5.50 | 0.070 | 0.055 | 0.046 | 0.046 | 0.048 | 0.043 |
| 6.50 | 0.031 | 0.051 | 0.036 | 0.045 | 0.051 | 0.053 |
| 7.50 | 0.044 | 0.051 | 0.037 | 0.043 | 0.055 | 0.055 |
| 8.50 | 0.037 | 0.030 | 0.029 | 0.026 | 0.032 | 0.030 |
| 9.50 | 0.013 | 0.008 | 0.009 | 0.008 | 0.011 | 0.011 |
| 10.50 | 0.002 | 0.004 | 0.004 | 0.005 | 0.006 | 0.006 |
| 11.50 | 0.003 | 0.003 | 0.004 | 0.004 | 0.005 | 0.005 |
| 12.50 | 0.001 | 0.004 | 0.004 | 0.004 | 0.004 | 0.004 |
| 13.50 | 0.002 | 0.004 | 0.004 | 0.004 | 0.004 | 0.004 |
| 14.50 | 0.004 | 0.003 | 0.003 | 0.003 | 0.003 | 0.003 |
| 15.50 | 0.003 | 0.002 | 0.002 | 0.003 | 0.003 | 0.003 |
| 16.50 | 0.002 | 0.002 | 0.002 | 0.002 | 0.003 | 0.003 |
| 17.50 | 0.001 | 0.002 | 0.002 | 0.003 | 0.002 | 0.002 |
| 18.50 | 0.002 | 0.003 | 0.002 | 0.002 | 0.002 | 0.002 |
| 19.50 | 0.003 | 0.002 | 0.002 | 0.002 | 0.003 | 0.003 |
| 20.50 | 0.004 | 0.002 | 0.002 | 0.003 | 0.003 | 0.002 |
| 21.50 | 0.003 | 0.003 | 0.003 | 0.003 | 0.003 | 0.002 |
| 22.50 | 0.002 | 0.003 | 0.003 | 0.003 | 0.002 | 0.002 |
| 23.50 | 0.002 | 0.003 | 0.002 | 0.002 | 0.001 | 0.001 |
| 24.50 | 0.003 | 0.002 | 0.001 | 0.001 | 0.001 | 0.001 |
| 25.50 | 0.002 | 0.001 | 0.001 | 0.001 | 0.001 | 0.001 |
| 26.50 | 0.001 | 0.001 | 0.001 | 0.001 | 0.001 | 0.001 |
| 27.50 | 0.000 | 0.000 | 0.000 | 0.001 | 0.001 | 0.001 |
| 28.50 | 0.001 | 0.000 | 0.001 | 0.001 | 0.001 | 0.001 |
| 29.50 | 0.000 | 0.001 | 0.001 | 0.001 | 0.001 | 0.001 |
| 30.50 | 0.000 | 0.001 | 0.001 | 0.001 | 0.001 | 0.001 |
| 31.50 | 0.000 | 0.001 | 0.000 | 0.000 | 0.000 | 0.001 |
| 35.50 | 0.000 | 0.000 | 0.000 | 0.000 | 0.000 | 0.001 |
| 36.50 | 0.000 | 0.000 | 0.000 | 0.000 | 0.001 | 0.001 |
| 37.50 | 0.000 | 0.000 | 0.000 | 0.001 | 0.001 | 0.001 |
| 38.50 | 0.000 | 0.000 | 0.000 | 0.001 | 0.001 | 0.001 |
| 39.50 | 0.000 | 0.001 | 0.001 | 0.001 | 0.001 | 0.001 |
| 40.50 | 0.000 | 0.001 | 0.001 | 0.001 | 0.002 | 0.001 |
| 41.50 | 0.000 | 0.002 | 0.002 | 0.002 | 0.002 | 0.002 |
| 42.50 | 0.001 | 0.004 | 0.003 | 0.004 | 0.004 | 0.003 |
| 43.50 | 0.006 | 0.005 | 0.004 | 0.005 | 0.004 | 0.003 |
| 44.50 | 0.007 | 0.005 | 0.004 | 0.004 | 0.004 | 0.004 |
| 45.50 | 0.006 | 0.005 | 0.004 | 0.003 | 0.004 | 0.003 |
| 46.50 | 0.004 | 0.005 | 0.003 | 0.003 | 0.003 | 0.003 |
| 47.50 | 0.008 | 0.003 | 0.002 | 0.002 | 0.002 | 0.002 |
| 48.50 | 0.002 | 0.002 | 0.001 | 0.002 | 0.002 | 0.001 |
| 49.50 | 0.000 | 0.001 | 0.001 | 0.001 | 0.001 | 0.001 |
| 50.50 | 0.000 | 0.001 | 0.001 | 0.001 | 0.001 | 0.001 |
| 51.50 | 0.000 | 0.000 | 0.000 | 0.001 | 0.001 | 0.001 |
| 52.50 | 0.001 | 0.000 | 0.000 | 0.000 | 0.000 | 0.001 |

The spectrum of Co in 1/THz, smoothed by a Gaussian of σ = 0.60 THz, up to 63.5 THz and without the empty rows:

| THz | Harmonic | 300 K | 400 K | 500 K | 600 K | 700 K |
| --- | --- | --- | --- | --- | --- | --- |
| 0.50 | 0.032 | 0.034 | 0.034 | 0.032 | 0.059 | 0.068 |
| 1.50 | 0.052 | 0.063 | 0.062 | 0.067 | 0.098 | 0.114 |
| 2.50 | 0.100 | 0.141 | 0.138 | 0.156 | 0.180 | 0.200 |
| 3.50 | 0.264 | 0.263 | 0.285 | 0.278 | 0.229 | 0.207 |
| 4.50 | 0.245 | 0.194 | 0.209 | 0.186 | 0.146 | 0.112 |
| 5.50 | 0.099 | 0.079 | 0.074 | 0.065 | 0.055 | 0.048 |
| 6.50 | 0.039 | 0.059 | 0.046 | 0.056 | 0.051 | 0.053 |
| 7.50 | 0.049 | 0.054 | 0.040 | 0.044 | 0.051 | 0.056 |
| 8.50 | 0.030 | 0.024 | 0.021 | 0.022 | 0.027 | 0.029 |
| 9.50 | 0.009 | 0.006 | 0.005 | 0.006 | 0.008 | 0.010 |
| 10.50 | 0.001 | 0.002 | 0.003 | 0.004 | 0.004 | 0.005 |
| 11.50 | 0.001 | 0.002 | 0.002 | 0.003 | 0.003 | 0.004 |
| 12.50 | 0.001 | 0.002 | 0.002 | 0.003 | 0.003 | 0.003 |
| 13.50 | 0.001 | 0.002 | 0.002 | 0.003 | 0.003 | 0.003 |
| 14.50 | 0.003 | 0.002 | 0.002 | 0.003 | 0.002 | 0.003 |
| 15.50 | 0.002 | 0.002 | 0.002 | 0.002 | 0.002 | 0.003 |
| 16.50 | 0.002 | 0.001 | 0.002 | 0.001 | 0.002 | 0.002 |
| 17.50 | 0.001 | 0.001 | 0.001 | 0.001 | 0.001 | 0.002 |
| 18.50 | 0.000 | 0.001 | 0.001 | 0.001 | 0.001 | 0.002 |
| 19.50 | 0.001 | 0.001 | 0.001 | 0.001 | 0.002 | 0.003 |
| 20.50 | 0.001 | 0.001 | 0.002 | 0.002 | 0.003 | 0.004 |
| 21.50 | 0.002 | 0.003 | 0.003 | 0.004 | 0.005 | 0.005 |
| 22.50 | 0.004 | 0.006 | 0.006 | 0.006 | 0.006 | 0.005 |
| 23.50 | 0.007 | 0.006 | 0.005 | 0.005 | 0.005 | 0.003 |
| 24.50 | 0.004 | 0.005 | 0.004 | 0.004 | 0.003 | 0.002 |
| 25.50 | 0.006 | 0.003 | 0.002 | 0.002 | 0.002 | 0.001 |
| 26.50 | 0.003 | 0.001 | 0.001 | 0.001 | 0.001 | 0.001 |
| 27.50 | 0.000 | 0.001 | 0.001 | 0.001 | 0.001 | 0.001 |
| 28.50 | 0.000 | 0.001 | 0.001 | 0.001 | 0.001 | 0.001 |
| 29.50 | 0.001 | 0.001 | 0.001 | 0.001 | 0.001 | 0.001 |
| 30.50 | 0.000 | 0.001 | 0.001 | 0.001 | 0.001 | 0.001 |
| 31.50 | 0.001 | 0.001 | 0.001 | 0.001 | 0.001 | 0.001 |
| 32.50 | 0.000 | 0.000 | 0.000 | 0.001 | 0.000 | 0.000 |
| 38.50 | 0.000 | 0.000 | 0.000 | 0.000 | 0.000 | 0.001 |
| 39.50 | 0.000 | 0.000 | 0.000 | 0.000 | 0.000 | 0.001 |
| 40.50 | 0.000 | 0.000 | 0.000 | 0.001 | 0.001 | 0.001 |
| 41.50 | 0.000 | 0.000 | 0.001 | 0.001 | 0.001 | 0.001 |
| 42.50 | 0.000 | 0.001 | 0.002 | 0.002 | 0.002 | 0.002 |
| 43.50 | 0.001 | 0.002 | 0.003 | 0.003 | 0.003 | 0.003 |
| 44.50 | 0.001 | 0.004 | 0.005 | 0.005 | 0.004 | 0.004 |
| 45.50 | 0.004 | 0.006 | 0.006 | 0.005 | 0.004 | 0.004 |
| 46.50 | 0.009 | 0.006 | 0.005 | 0.005 | 0.004 | 0.003 |
| 47.50 | 0.007 | 0.005 | 0.004 | 0.004 | 0.003 | 0.002 |
| 48.50 | 0.007 | 0.003 | 0.002 | 0.002 | 0.002 | 0.002 |
| 49.50 | 0.003 | 0.001 | 0.001 | 0.001 | 0.001 | 0.001 |
| 50.50 | 0.000 | 0.001 | 0.001 | 0.001 | 0.001 | 0.001 |
| 51.50 | 0.000 | 0.001 | 0.001 | 0.001 | 0.001 | 0.001 |
| 52.50 | 0.000 | 0.000 | 0.000 | 0.000 | 0.001 | 0.001 |
| 53.50 | 0.000 | 0.000 | 0.000 | 0.000 | 0.001 | 0.000 |

The spectrum of Ga in 1/THz, smoothed by a Gaussian of σ = 0.60 THz, up to 63.5 THz and without the empty rows:

| THz | Harmonic | 300 K | 400 K | 500 K | 600 K | 700 K |
| --- | --- | --- | --- | --- | --- | --- |
| 0.50 | 0.104 | 0.149 | 0.160 | 0.165 | 0.200 | 0.205 |
| 1.50 | 0.319 | 0.366 | 0.336 | 0.349 | 0.387 | 0.357 |
| 2.50 | 0.420 | 0.313 | 0.309 | 0.292 | 0.245 | 0.247 |
| 3.50 | 0.075 | 0.082 | 0.092 | 0.082 | 0.062 | 0.074 |
| 4.50 | 0.004 | 0.016 | 0.020 | 0.021 | 0.017 | 0.019 |
| 5.50 | 0.009 | 0.006 | 0.007 | 0.008 | 0.007 | 0.008 |
| 6.50 | 0.003 | 0.004 | 0.004 | 0.004 | 0.004 | 0.005 |
| 7.50 | 0.001 | 0.003 | 0.002 | 0.003 | 0.003 | 0.003 |
| 8.50 | 0.002 | 0.002 | 0.002 | 0.002 | 0.002 | 0.002 |
| 9.50 | 0.001 | 0.001 | 0.001 | 0.001 | 0.001 | 0.002 |
| 10.50 | 0.000 | 0.001 | 0.001 | 0.001 | 0.001 | 0.001 |
| 11.50 | 0.000 | 0.001 | 0.001 | 0.001 | 0.001 | 0.001 |
| 12.50 | 0.000 | 0.000 | 0.001 | 0.001 | 0.001 | 0.001 |
| 13.50 | 0.000 | 0.000 | 0.001 | 0.001 | 0.001 | 0.001 |
| 14.50 | 0.000 | 0.000 | 0.000 | 0.001 | 0.001 | 0.001 |
| 15.50 | 0.000 | 0.000 | 0.000 | 0.001 | 0.001 | 0.001 |
| 16.50 | 0.000 | 0.000 | 0.001 | 0.001 | 0.001 | 0.001 |
| 17.50 | 0.000 | 0.001 | 0.001 | 0.001 | 0.001 | 0.001 |
| 18.50 | 0.001 | 0.001 | 0.001 | 0.001 | 0.001 | 0.001 |
| 19.50 | 0.001 | 0.001 | 0.001 | 0.001 | 0.001 | 0.001 |
| 20.50 | 0.003 | 0.002 | 0.002 | 0.002 | 0.002 | 0.003 |
| 21.50 | 0.007 | 0.005 | 0.005 | 0.006 | 0.006 | 0.007 |
| 22.50 | 0.010 | 0.009 | 0.010 | 0.011 | 0.010 | 0.009 |
| 23.50 | 0.009 | 0.006 | 0.006 | 0.007 | 0.005 | 0.004 |
| 24.50 | 0.003 | 0.002 | 0.002 | 0.002 | 0.001 | 0.002 |
| 25.50 | 0.000 | 0.000 | 0.001 | 0.001 | 0.001 | 0.001 |
| 48.50 | 0.000 | 0.000 | 0.000 | 0.000 | 0.001 | 0.000 |
| 49.50 | 0.000 | 0.000 | 0.000 | 0.000 | 0.001 | 0.001 |
| 50.50 | 0.000 | 0.000 | 0.001 | 0.001 | 0.001 | 0.001 |
| 51.50 | 0.000 | 0.001 | 0.001 | 0.002 | 0.002 | 0.001 |
| 52.50 | 0.003 | 0.002 | 0.003 | 0.003 | 0.002 | 0.001 |
| 53.50 | 0.006 | 0.003 | 0.003 | 0.002 | 0.002 | 0.001 |
| 54.50 | 0.004 | 0.002 | 0.002 | 0.001 | 0.001 | 0.001 |
| 55.50 | 0.000 | 0.001 | 0.001 | 0.001 | 0.001 | 0.001 |

The spectrum of Cs in 1/THz, smoothed by a Gaussian of σ = 0.60 THz, up to 63.5 THz and without the empty rows:

| THz | Harmonic | 300 K | 400 K | 500 K | 600 K | 700 K |
| --- | --- | --- | --- | --- | --- | --- |
| 0.50 | 0.234 | 0.277 | 0.282 | 0.289 | 0.331 | 0.338 |
| 1.50 | 0.477 | 0.461 | 0.454 | 0.450 | 0.424 | 0.406 |
| 2.50 | 0.228 | 0.191 | 0.188 | 0.180 | 0.152 | 0.148 |
| 3.50 | 0.028 | 0.027 | 0.027 | 0.028 | 0.025 | 0.026 |
| 4.50 | 0.004 | 0.004 | 0.005 | 0.006 | 0.006 | 0.006 |
| 5.50 | 0.001 | 0.001 | 0.002 | 0.002 | 0.002 | 0.002 |
| 6.50 | 0.000 | 0.001 | 0.001 | 0.001 | 0.001 | 0.001 |
| 7.50 | 0.000 | 0.000 | 0.000 | 0.001 | 0.001 | 0.001 |
| 8.50 | 0.000 | 0.000 | 0.000 | 0.000 | 0.000 | 0.001 |

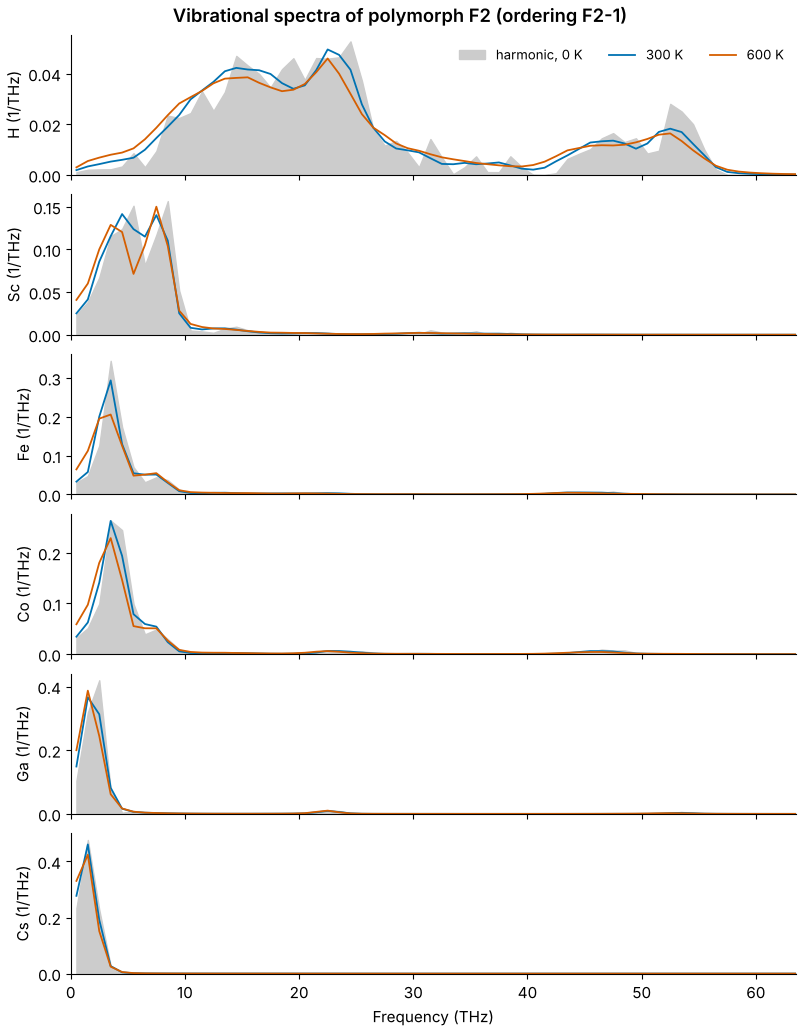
Each element's vibrational spectrum in polymorph F2 (ordering F2-1), from its velocities at 300 and 600 K, over the harmonic spectrum of the same box at 0 K (grey). Each curve has an area of 1.

Each element's mean frequency is the first moment of its spectrum before smoothing, from 0.2 THz to a quarter above the highest harmonic mode. Broad tails count in it, so it can rise while the peaks fall. The table has it in THz, with the error from the scatter between parts of the run, as a root mean square over the temperatures, and its change from the harmonic one.

| Element | Harmonic | 300 K | 400 K | 500 K | 600 K | 700 K |
| --- | --- | --- | --- | --- | --- | --- |
| H | 24.94 | 24.14 ± 0.33 (−3.2%) | 23.95 ± 0.33 (−4.0%) | 23.98 ± 0.33 (−3.9%) | 23.81 ± 0.33 (−4.5%) | 23.04 ± 0.33 (−7.6%) |
| Sc | 6.74 | 6.43 ± 0.06 (−4.7%) | 6.40 ± 0.06 (−5.1%) | 6.32 ± 0.06 (−6.3%) | 6.28 ± 0.06 (−6.9%) | 6.37 ± 0.06 (−5.6%) |
| Fe | 6.14 | 6.07 ± 0.10 (−1.2%) | 5.53 ± 0.10 (−10.0%) | 5.73 ± 0.10 (−6.8%) | 5.80 ± 0.10 (−5.7%) | 5.56 ± 0.10 (−9.6%) |
| Co | 6.39 | 6.19 ± 0.11 (−3.1%) | 6.10 ± 0.11 (−4.5%) | 6.15 ± 0.11 (−3.7%) | 5.87 ± 0.11 (−8.1%) | 5.81 ± 0.11 (−9.1%) |
| Ga | 3.46 | 3.09 ± 0.15 (−10.6%) | 3.23 ± 0.15 (−6.6%) | 3.31 ± 0.15 (−4.3%) | 3.05 ± 0.15 (−11.7%) | 2.99 ± 0.15 (−13.4%) |
| Cs | 1.55 | 1.47 ± 0.03 (−5.4%) | 1.46 ± 0.03 (−5.7%) | 1.46 ± 0.03 (−6.0%) | 1.35 ± 0.03 (−12.8%) | 1.35 ± 0.03 (−12.7%) |

### Ordering F2-2

#### The box

Relaxed again in the learned potential, the cell has 48 atoms, with a = 9.856, b = 11.490 and c = 11.817 Å, α = 62.2°, β = 77.8° and γ = 71.1°. Its volume is 23.274 Å³ per atom, 0.3% less than in r²SCAN+rVV10. This is the smallest cell with its shortest edges, and all directions below refer to it.

| Atom | Element | x | y | z |
| --- | --- | --- | --- | --- |
| 1 | H | 0.0453 | 0.8746 | 0.0595 |
| 2 | H | 0.0346 | 0.4994 | 0.0662 |
| 3 | H | 0.5356 | 0.9829 | 0.1970 |
| 4 | H | 0.5850 | 0.4818 | 0.4490 |
| 5 | H | 0.2414 | 0.8534 | 0.6175 |
| 6 | H | 0.1247 | 0.0524 | 0.9001 |
| 7 | H | 0.3928 | 0.5763 | 0.0850 |
| 8 | H | 0.5628 | 0.2821 | 0.4130 |
| 9 | H | 0.5721 | 0.9132 | 0.8499 |
| 10 | H | 0.9000 | 0.1843 | 0.9065 |
| 11 | H | 0.9034 | 0.4042 | 0.9060 |
| 12 | H | 0.8375 | 0.0060 | 0.0603 |
| 13 | H | 0.8817 | 0.0745 | 0.3851 |
| 14 | H | 0.7664 | 0.7324 | 0.5948 |
| 15 | H | 0.0158 | 0.2900 | 0.0883 |
| 16 | H | 0.0231 | 0.0614 | 0.0834 |
| 17 | H | 0.4230 | 0.3238 | 0.6088 |
| 18 | H | 0.2496 | 0.7370 | 0.3750 |
| 19 | H | 0.1227 | 0.3140 | 0.7418 |
| 20 | H | 0.1235 | 0.4137 | 0.9128 |
| 21 | H | 0.2728 | 0.1590 | 0.9862 |
| 22 | H | 0.5042 | 0.4604 | 0.8003 |
| 23 | H | 0.7033 | 0.2344 | 0.6015 |
| 24 | H | 0.9447 | 0.6080 | 0.8863 |
| 25 | H | 0.9333 | 0.9926 | 0.8862 |
| 26 | H | 0.8240 | 0.4816 | 0.0689 |
| 27 | H | 0.8907 | 0.5844 | 0.3642 |
| 28 | H | 0.2188 | 0.2385 | 0.3794 |
| 29 | Sc | 0.0768 | 0.2349 | 0.9296 |
| 30 | Fe | 0.9717 | 0.4510 | 0.9871 |
| 31 | Co | 0.9786 | 0.0289 | 0.9817 |
| 32 | Ga | 0.5674 | 0.3301 | 0.5182 |
| 33 | Cs | 0.2405 | 0.5014 | 0.3390 |
| 34 | Cs | 0.3331 | 0.3268 | 0.0910 |
| 35 | Cs | 0.1711 | 0.7313 | 0.8985 |
| 36 | Cs | 0.3008 | 0.0886 | 0.6565 |
| 37 | Cs | 0.6236 | 0.6347 | 0.8620 |
| 38 | Cs | 0.8273 | 0.4311 | 0.6546 |
| 39 | Cs | 0.9218 | 0.8402 | 0.3307 |
| 40 | Cs | 0.7242 | 0.2214 | 0.1569 |
| 41 | Cs | 0.1902 | 0.0269 | 0.3208 |
| 42 | Cs | 0.3510 | 0.8597 | 0.0887 |
| 43 | Cs | 0.2221 | 0.5627 | 0.6616 |
| 44 | Cs | 0.5940 | 0.1459 | 0.8898 |
| 45 | Cs | 0.8458 | 0.9257 | 0.6589 |
| 46 | Cs | 0.5273 | 0.7476 | 0.4669 |
| 47 | Cs | 0.9050 | 0.3448 | 0.3334 |
| 48 | Cs | 0.7916 | 0.7526 | 0.0870 |

It was repeated 2×2×2 times, which gives 384 atoms and a box 18.6 Å wide at its narrowest. The time step was 0.8 fs, set by the lightest atom.

#### Heating until it flows

Three independent runs began at 100 K and were heated at 20 K/ps at zero pressure, with the cell free to change size and shape. The first run's table has every element. Each row is a mean over 2 ps. An element's order is the projection of its 20 strongest Bragg amplitudes on those of the crystal at rest, Re Σ F(hkl) F₀(hkl)* / Σ |F₀(hkl)|². Vibration lowers it gently, and melting takes it to 0. Its move is the mean squared shift, in Å², of its atoms' mean positions since two rows before. The order counts as lost from where its mean over the atoms stays under 0.25, which sliding layers or turning groups can bring about too. The box flows from where every element's move stays over 1.5 Å².

| T (K) | Enthalpy (meV/atom) | V (Å³/atom) | H order | Sc order | Fe order | Co order | Ga order | Cs order | Mean order | H move | Sc move | Fe move | Co move | Ga move | Cs move |
| --- | --- | --- | --- | --- | --- | --- | --- | --- | --- | --- | --- | --- | --- | --- | --- |
| 120 | 0.0 | 23.602 | 0.93 | 0.99 | 1.00 | 0.99 | 0.99 | 0.96 | 0.94 | 0.00 | 0.00 | 0.00 | 0.00 | 0.00 | 0.00 |
| 159 | 10.9 | 23.705 | 0.91 | 0.99 | 0.99 | 0.99 | 0.98 | 0.94 | 0.93 | 0.06 | 0.04 | 0.03 | 0.04 | 0.05 | 0.07 |
| 199 | 19.5 | 23.741 | 0.90 | 0.99 | 0.99 | 0.99 | 0.98 | 0.94 | 0.92 | 0.04 | 0.02 | 0.02 | 0.03 | 0.03 | 0.04 |
| 239 | 32.0 | 24.074 | 0.85 | 0.99 | 0.99 | 0.99 | 0.98 | 0.92 | 0.88 | 0.19 | 0.03 | 0.02 | 0.04 | 0.05 | 0.07 |
| 278 | 42.3 | 24.128 | 0.83 | 0.99 | 0.99 | 0.99 | 0.97 | 0.91 | 0.87 | 0.25 | 0.03 | 0.02 | 0.03 | 0.03 | 0.05 |
| 318 | 53.9 | 24.304 | 0.84 | 0.99 | 0.99 | 0.99 | 0.97 | 0.90 | 0.87 | 0.24 | 0.01 | 0.01 | 0.01 | 0.03 | 0.03 |
| 358 | 64.8 | 24.469 | 0.80 | 0.99 | 0.99 | 0.99 | 0.96 | 0.89 | 0.85 | 0.28 | 0.02 | 0.02 | 0.03 | 0.04 | 0.06 |
| 397 | 73.1 | 24.624 | 0.78 | 0.99 | 0.99 | 0.98 | 0.96 | 0.87 | 0.82 | 0.32 | 0.01 | 0.01 | 0.01 | 0.07 | 0.03 |
| 437 | 87.7 | 24.874 | 0.75 | 0.98 | 0.98 | 0.98 | 0.94 | 0.83 | 0.79 | 0.41 | 0.01 | 0.01 | 0.01 | 0.07 | 0.06 |
| 477 | 94.1 | 24.999 | 0.70 | 0.98 | 0.98 | 0.98 | 0.93 | 0.80 | 0.76 | 0.37 | 0.02 | 0.02 | 0.02 | 0.06 | 0.16 |
| 516 | 107.8 | 25.359 | 0.67 | 0.97 | 0.97 | 0.97 | 0.93 | 0.75 | 0.73 | 0.44 | 0.05 | 0.04 | 0.04 | 0.11 | 0.26 |
| 556 | 123.4 | 25.903 | 0.64 | 0.97 | 0.97 | 0.97 | 0.87 | 0.75 | 0.70 | 0.61 | 0.06 | 0.05 | 0.04 | 0.25 | 0.28 |
| 596 | 131.9 | 26.004 | 0.66 | 0.98 | 0.98 | 0.97 | 0.91 | 0.74 | 0.71 | 0.43 | 0.06 | 0.03 | 0.04 | 0.20 | 0.26 |
| 636 | 141.1 | 25.877 | 0.64 | 0.97 | 0.97 | 0.97 | 0.91 | 0.72 | 0.69 | 0.51 | 0.06 | 0.06 | 0.05 | 0.37 | 0.45 |
| 675 | 152.4 | 26.618 | 0.57 | 0.96 | 0.96 | 0.95 | 0.87 | 0.62 | 0.62 | 0.71 | 0.09 | 0.06 | 0.09 | 0.48 | 0.66 |
| 715 | 177.5 | 26.816 | 0.49 | 0.94 | 0.94 | 0.94 | 0.84 | 0.51 | 0.53 | 0.81 | 0.13 | 0.16 | 0.12 | 0.40 | 0.88 |
| 755 | 184.1 | 26.710 | 0.37 | 0.91 | 0.91 | 0.90 | 0.62 | 0.40 | 0.42 | 1.27 | 0.24 | 0.31 | 0.24 | 2.23 | 1.05 |
| 794 | 198.5 | 27.017 | 0.26 | 0.88 | 0.85 | 0.88 | 0.47 | 0.31 | 0.32 | 2.49 | 0.60 | 0.72 | 0.67 | 3.31 | 1.74 |
| 834 | 214.6 | 27.439 | 0.29 | 0.90 | 0.84 | 0.89 | 0.42 | 0.31 | 0.34 | 2.52 | 0.32 | 0.71 | 0.18 | 1.69 | 1.47 |
| 874 | 234.8 | 28.337 | 0.18 | 0.83 | 0.73 | 0.80 | 0.31 | 0.15 | 0.21 | 4.58 | 2.22 | 1.92 | 1.23 | 3.63 | 3.91 |
| 913 | 252.6 | 28.217 | 0.10 | 0.69 | 0.63 | 0.68 | 0.31 | 0.06 | 0.12 | 5.52 | 1.70 | 2.13 | 2.47 | 4.97 | 6.17 |
| 953 | 259.5 | 28.486 | 0.07 | 0.62 | 0.57 | 0.49 | 0.17 | 0.01 | 0.08 | 8.79 | 2.24 | 2.16 | 3.89 | 6.17 | 9.18 |
| 993 | 286.7 | 29.076 | 0.03 | 0.48 | 0.39 | 0.37 | 0.13 | -0.01 | 0.04 | 10.70 | 2.40 | 3.66 | 2.11 | 9.05 | 8.68 |
| 1032 | 300.6 | 29.447 | 0.02 | 0.50 | 0.33 | 0.42 | 0.07 | -0.02 | 0.03 | 11.34 | 2.01 | 4.78 | 2.12 | 9.08 | 9.52 |
| 1072 | 302.4 | 29.870 | 0.03 | 0.41 | 0.27 | 0.34 | 0.00 | 0.00 | 0.04 | 17.31 | 4.76 | 8.33 | 6.14 | 16.06 | 12.15 |
| 1112 | 316.9 | 29.720 | 0.02 | 0.30 | 0.21 | 0.21 | 0.01 | 0.01 | 0.03 | 17.74 | 5.54 | 7.19 | 4.77 | 16.85 | 15.60 |
| 1151 | 322.8 | 30.143 | 0.01 | 0.22 | 0.11 | 0.13 | 0.02 | 0.02 | 0.03 | 21.17 | 4.24 | 10.30 | 6.26 | 14.83 | 15.56 |
| 1191 | 333.1 | 30.405 | -0.01 | 0.17 | 0.05 | 0.12 | 0.01 | 0.03 | 0.01 | 20.83 | 3.67 | 6.89 | 5.40 | 18.97 | 17.29 |
| 1231 | 361.6 | 31.754 | 0.02 | 0.04 | 0.03 | 0.08 | -0.01 | 0.01 | 0.01 | 26.84 | 9.53 | 10.03 | 14.49 | 27.43 | 18.56 |
| 1270 | 376.4 | 32.571 | 0.00 | 0.02 | -0.01 | 0.05 | -0.04 | -0.01 | 0.00 | 30.56 | 7.34 | 8.85 | 8.12 | 22.18 | 20.66 |
| 1310 | 401.0 | 32.894 | -0.01 | 0.09 | -0.04 | 0.10 | -0.04 | -0.01 | -0.01 | 35.21 | 12.18 | 5.85 | 12.68 | 11.07 | 20.45 |

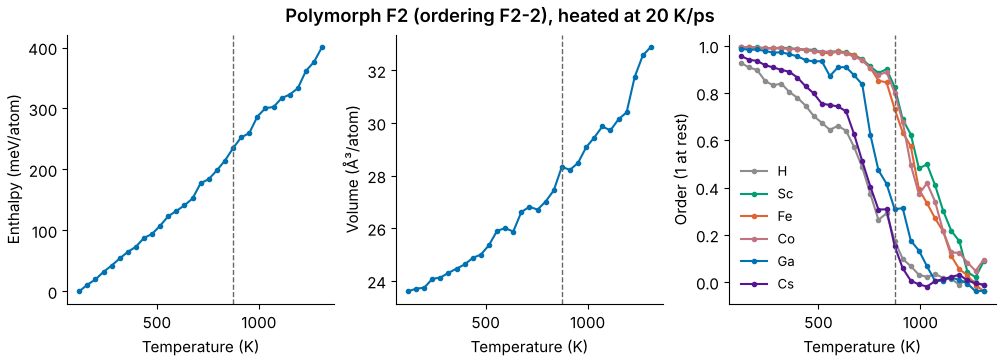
The enthalpy (from the first point), volume and each element's order as polymorph F2 (ordering F2-2) is heated at 20 K/ps in the learned potential. The dashed line, at 874 K, is where the order's mean over the atoms falls under 0.25 for good.

Heated at 20 K/ps, the crystal lost its order at about 874 K, and all its atoms flowed from about 913 K. A perfect crystal with no surface superheats at this rate, so it would melt below where it flowed.

Another run, with the order's mean over the atoms, and the least move among the elements:

| T (K) | Enthalpy (meV/atom) | V (Å³/atom) | Mean order | Move |
| --- | --- | --- | --- | --- |
| 120 | 0.0 | 23.619 | 0.94 | 0.00 |
| 159 | 10.6 | 23.802 | 0.92 | 0.02 |
| 199 | 19.2 | 23.892 | 0.90 | 0.01 |
| 239 | 32.3 | 23.991 | 0.89 | 0.01 |
| 278 | 40.8 | 24.187 | 0.88 | 0.00 |
| 318 | 51.2 | 24.427 | 0.86 | 0.02 |
| 358 | 65.1 | 24.293 | 0.84 | 0.01 |
| 397 | 76.2 | 24.494 | 0.80 | 0.03 |
| 437 | 84.0 | 24.626 | 0.79 | 0.01 |
| 477 | 95.5 | 24.832 | 0.76 | 0.03 |
| 516 | 103.1 | 24.889 | 0.78 | 0.02 |
| 556 | 113.2 | 25.135 | 0.75 | 0.03 |
| 596 | 132.8 | 25.389 | 0.68 | 0.03 |
| 636 | 146.0 | 25.497 | 0.64 | 0.04 |
| 675 | 158.7 | 26.031 | 0.60 | 0.14 |
| 715 | 171.7 | 26.286 | 0.53 | 0.18 |
| 755 | 179.8 | 26.849 | 0.53 | 0.13 |
| 794 | 194.4 | 26.779 | 0.46 | 0.12 |
| 834 | 213.5 | 27.622 | 0.34 | 0.26 |
| 874 | 234.7 | 28.490 | 0.23 | 1.53 |
| 913 | 253.7 | 28.967 | 0.14 | 1.71 |
| 953 | 263.1 | 29.236 | 0.09 | 1.50 |
| 993 | 276.5 | 29.605 | 0.04 | 1.82 |
| 1032 | 298.3 | 30.443 | 0.03 | 3.32 |
| 1072 | 316.8 | 30.871 | 0.03 | 4.33 |
| 1112 | 336.9 | 31.853 | 0.03 | 4.34 |
| 1151 | 337.9 | 32.593 | 0.03 | 5.37 |
| 1191 | 365.4 | 33.190 | 0.01 | 6.08 |
| 1231 | 376.6 | 33.034 | 0.00 | 8.77 |
| 1270 | 386.9 | 33.686 | 0.00 | 9.14 |
| 1310 | 415.2 | 34.499 | 0.01 | 6.80 |

Another run, with the order's mean over the atoms, and the least move among the elements:

| T (K) | Enthalpy (meV/atom) | V (Å³/atom) | Mean order | Move |
| --- | --- | --- | --- | --- |
| 120 | 0.0 | 23.582 | 0.94 | 0.00 |
| 159 | 10.2 | 23.668 | 0.93 | 0.00 |
| 199 | 21.5 | 23.797 | 0.91 | 0.01 |
| 239 | 32.2 | 23.907 | 0.89 | 0.01 |
| 278 | 40.5 | 24.164 | 0.87 | 0.01 |
| 318 | 53.0 | 24.251 | 0.85 | 0.02 |
| 358 | 65.1 | 24.343 | 0.83 | 0.01 |
| 397 | 71.7 | 24.820 | 0.82 | 0.01 |
| 437 | 86.2 | 24.945 | 0.81 | 0.01 |
| 477 | 97.4 | 25.203 | 0.77 | 0.02 |
| 516 | 110.1 | 25.206 | 0.78 | 0.01 |
| 556 | 116.7 | 25.117 | 0.75 | 0.02 |
| 596 | 128.6 | 25.368 | 0.74 | 0.03 |
| 636 | 143.5 | 26.243 | 0.67 | 0.04 |
| 675 | 162.6 | 26.566 | 0.62 | 0.05 |
| 715 | 174.4 | 26.901 | 0.59 | 0.07 |
| 755 | 180.3 | 26.838 | 0.57 | 0.11 |
| 794 | 196.0 | 27.451 | 0.45 | 0.42 |
| 834 | 223.0 | 28.294 | 0.32 | 0.46 |
| 874 | 237.8 | 28.122 | 0.14 | 1.37 |
| 913 | 253.0 | 28.767 | 0.08 | 3.18 |
| 953 | 259.2 | 29.140 | 0.04 | 2.24 |
| 993 | 271.5 | 29.244 | 0.04 | 2.60 |
| 1032 | 289.3 | 30.315 | 0.05 | 2.44 |
| 1072 | 306.7 | 30.536 | 0.04 | 2.34 |
| 1112 | 316.5 | 30.852 | 0.02 | 3.00 |
| 1151 | 329.9 | 30.981 | 0.02 | 4.10 |
| 1191 | 343.4 | 30.964 | -0.01 | 6.37 |
| 1231 | 349.2 | 31.510 | 0.01 | 6.57 |
| 1270 | 372.9 | 31.979 | 0.01 | 7.28 |
| 1310 | 392.1 | 32.665 | 0.00 | 8.95 |
| 1350 | 414.2 | 32.640 | -0.02 | 8.58 |

Read in the same way, the runs give:

| Run | Order lost (K) | Flows (K) |
| --- | --- | --- |
| 1 | 874 | 913 |
| 2 | 874 | 993 |
| 3 | 874 | 913 |

Over 3 independent heating runs the order was lost at 874 ± 20 K. That error is the runs' scatter, and leaves out the potential's own. It is the standard error of the mean, or half the step between rows if that is larger.

The crystal was to be compared with its melt at 790 K, but by itself it had lost most of its order at 750 K, so those runs are set aside. So there is no melting point, and the heating gives only an upper bound on where this structure survives.

#### Runs at fixed temperatures

Independent runs began from the crystal at rest. Each settled for 5 ps and was measured for 10 ps at zero pressure, and then ran for 10 ps in its mean cell with a weak thermostat, so that the vibrations are undisturbed. The temperatures were chosen from the runs above. The enthalpy is measured from the crystal at rest, and errors are from five blocks, taken 1.5 times since blocks so short are correlated.

| T set (K) | T found (K) | Enthalpy (meV/atom) | V (Å³/atom) | a (Å) | b (Å) | c (Å) | α (°) | β (°) | γ (°) |
| --- | --- | --- | --- | --- | --- | --- | --- | --- | --- |
| 300 | 303 | 80.9 ± 0.7 | 24.391 ± 0.051 | 10.112 ± 0.015 | 11.591 ± 0.025 | 12.084 ± 0.008 | 61.52 ± 0.33 | 78.17 ± 0.13 | 70.37 ± 0.39 |
| 450 | 446 | 122.8 ± 1.9 | 25.358 ± 0.119 | 10.096 ± 0.023 | 11.657 ± 0.027 | 12.366 ± 0.044 | 61.98 ± 0.18 | 79.74 ± 0.31 | 71.47 ± 0.14 |
| 600 | 599 | 168.4 ± 3.6 | 26.073 ± 0.284 | 10.433 ± 0.065 | 11.859 ± 0.050 | 12.194 ± 0.031 | 60.92 ± 0.23 | 78.65 ± 0.32 | 71.94 ± 0.27 |
| 750 | 752 | 227.7 ± 6.4 | 27.681 ± 0.299 | 10.437 ± 0.033 | 12.060 ± 0.041 | 12.600 ± 0.085 | 62.48 ± 0.18 | 79.23 ± 0.27 | 71.01 ± 0.19 |
| 900 | 886 | 273.1 ± 8.6 | 28.581 ± 0.591 | 10.691 ± 0.097 | 12.274 ± 0.083 | 12.810 ± 0.110 | 61.62 ± 0.21 | 76.82 ± 0.24 | 68.35 ± 0.32 |

A run that is still changing shows a drift. These are successive tenths of each measured stretch, as the enthalpy in meV per atom and V in Å³ per atom.

| Tenth | 300 K | 450 K | 600 K | 750 K | 900 K |
| --- | --- | --- | --- | --- | --- |
| 1 | 81.0, 24.421 | 123.2, 25.414 | 158.2, 25.569 | 214.2, 27.057 | 267.5, 27.151 |
| 2 | 82.0, 24.260 | 118.4, 25.460 | 161.3, 25.307 | 216.8, 26.919 | 270.9, 27.426 |
| 3 | 82.0, 24.358 | 118.6, 25.464 | 166.7, 25.601 | 213.5, 27.129 | 270.6, 27.864 |
| 4 | 79.6, 24.377 | 119.4, 25.585 | 171.3, 26.119 | 226.0, 27.819 | 268.8, 28.464 |
| 5 | 79.9, 24.557 | 122.8, 25.362 | 168.2, 26.014 | 236.9, 27.791 | 257.4, 28.639 |
| 6 | 79.7, 24.476 | 125.2, 25.435 | 166.9, 26.436 | 235.1, 28.090 | 263.3, 28.922 |
| 7 | 83.1, 24.382 | 126.5, 25.545 | 174.9, 26.409 | 235.6, 28.105 | 264.3, 28.978 |
| 8 | 81.5, 24.269 | 124.3, 25.198 | 172.2, 26.432 | 235.5, 27.941 | 279.5, 29.293 |
| 9 | 81.4, 24.342 | 128.3, 24.965 | 172.9, 26.470 | 234.8, 28.238 | 293.9, 29.486 |
| 10 | 78.9, 24.469 | 121.6, 25.155 | 171.6, 26.379 | 228.9, 27.719 | 295.2, 29.584 |

Straight lines were put through the runs at 300, 450 and 600 K. They take the two coldest runs, and further ones for as long as the framework stands, no element diffuses and the relaxed frame stays within 3 meV per atom of the coldest's (below). A line's slope is Σ (T − T̄) y / Σ (T − T̄)², where T is the temperature found and Σ (T − T̄)² = 43825 K². With y = ln V, the volume's expansion is 9.853/43825 = 225 ± 38 × 10⁻⁶/K. The same for a, b and c gives 107 ± 65, 77 ± 21 and 29 ± 73 × 10⁻⁶/K. With y the enthalpy in meV, the heat capacity is 12958/43825 = 0.2957 meV/K per atom, or 3.43 ± 0.15 k. The errors are from the blocks' errors, or from the points' scatter about the line where that is larger. These are means over that range with classical nuclei, and a classical harmonic crystal has exactly 3 k.

#### Whether it survives

The last frame of each run was relaxed at 0 K, cell and all. A crystal that only vibrated returns to its starting energy, one that gathered defects ends above it, and an end below it is a lower structure or distortion that this box can hold. The framework counts as standing if the order's mean over the atoms is over 0.2 and some element's is over 0.3.

| T (K) | H order | Sc order | Fe order | Co order | Ga order | Cs order | Mean order | Relaxed energy (meV/atom) | Relaxed V (Å³/atom) | Atoms off their sites |
| --- | --- | --- | --- | --- | --- | --- | --- | --- | --- | --- |
| 300 | 0.80 | 0.99 | 0.98 | 0.98 | 0.97 | 0.87 | 0.84 | 0.2 | 23.322 | 3 H, 1 Cs |
| 450 | 0.71 | 0.98 | 0.97 | 0.98 | 0.95 | 0.76 | 0.75 | 0.7 | 23.416 | 10 H, 3 Cs |
| 600 | 0.53 | 0.94 | 0.95 | 0.94 | 0.82 | 0.56 | 0.58 | 2.4 | 23.677 | 69 H, 1 Sc, 1 Fe, 4 Ga, 49 Cs |
| 750 | 0.02 | 0.31 | 0.31 | 0.18 | 0.08 | 0.01 | 0.03 | 16.1 | 23.958 | 214 H, 8 Sc, 8 Fe, 8 Co, 8 Ga, 125 Cs |
| 900 | 0.00 | 0.16 | 0.25 | 0.10 | -0.03 | -0.01 | 0.01 | 12.6 | 23.817 | 213 H, 8 Sc, 7 Fe, 8 Co, 8 Ga, 124 Cs |

The framework stood for 25 ps at 300, 450 and 600 K. It lost most or all of its order at 750 and 900 K, whether by melting, by groups that turn or slide, or by a change of structure. That from 750 K ended 16.1 meV per atom above the starting structure, with 371 atoms more than 0.7 Å from any starting site of their element, and 450, 600 and 900 K gave a higher state too. That from 300 K ended level with the starting structure, with 4 atoms more than 0.7 Å from any starting site of their element. H changed place at 300, 450 and 600 K without travelling far, whether by hops, by groups that turn or by a part that slid. Most Ga atoms were at some time over 1 Å from their first site at 600 K, though no D was resolved. Wide swings, groups that turn or tilt, and a few hops can each do that. Cs changed place at 600 K without travelling far, whether by hops, by groups that turn or by a part that slid.

Lost order needn't be melting: an element whose atoms stay, or that keeps a reflection well above chance (2/√atoms), is still ordered, as when groups turn or layers or chains slide. Its size is the Bragg amplitude per atom, at most 1, over three frames from the last fifth of the run, and only reflections over chance or 0.5 at rest are searched.

| T (K) | element | atoms | beyond 2 Å | beyond 6 Å | its strongest reflection | at rest | at the end | chance can give |
| --- | --- | --- | --- | --- | --- | --- | --- | --- |
| 750 | H | 224 | 200 | 40 | 0 1 0 | 0.16 | 0.15 | 0.13 |
| 750 | Sc | 8 | 5 | 0 | 1 1 0 | 1.00 | 0.85 | 0.71 |
| 750 | Fe | 8 | 5 | 0 | 1 1 0 | 1.00 | 0.79 | 0.71 |
| 750 | Co | 8 | 6 | 0 | 1 1 0 | 1.00 | 0.62 | 0.71 |
| 750 | Ga | 8 | 7 | 0 | 4 -2 2 | 1.00 | 0.69 | 0.71 |
| 750 | Cs | 128 | 111 | 19 | 2 6 7 | 0.21 | 0.15 | 0.18 |
| 900 | H | 224 | 203 | 87 | 2 0 -1 | 0.19 | 0.16 | 0.13 |
| 900 | Sc | 8 | 7 | 1 | 0 1 1 | 1.00 | 0.70 | 0.71 |
| 900 | Fe | 8 | 5 | 1 | 0 1 0 | 1.00 | 0.72 | 0.71 |
| 900 | Co | 8 | 6 | 0 | 2 0 -1 | 1.00 | 0.62 | 0.71 |
| 900 | Ga | 8 | 7 | 3 | 1 1 1 | 1.00 | 0.61 | 0.71 |
| 900 | Cs | 128 | 126 | 61 | 2 7 4 | 0.28 | 0.14 | 0.18 |

#### Thermal motion

The atoms' paths were followed over the last 20 ps of each run.

The mean squared displacement of H, in Å²:

| Time (ps) | 300 K | 450 K | 600 K | 750 K | 900 K |
| --- | --- | --- | --- | --- | --- |
| 0.05 | 0.208 | 0.332 | 0.496 | 0.718 | 0.934 |
| 0.10 | 0.241 | 0.388 | 0.595 | 0.964 | 1.350 |
| 0.15 | 0.295 | 0.486 | 0.738 | 1.210 | 1.701 |
| 0.20 | 0.329 | 0.559 | 0.844 | 1.423 | 2.012 |
| 0.30 | 0.388 | 0.669 | 1.009 | 1.767 | 2.535 |
| 0.50 | 0.488 | 0.851 | 1.281 | 2.354 | 3.510 |
| 0.79 | 0.556 | 1.000 | 1.501 | 3.014 | 4.732 |
| 1.24 | 0.601 | 1.110 | 1.668 | 3.846 | 6.380 |
| 1.98 | 0.660 | 1.184 | 1.816 | 4.984 | 8.842 |
| 3.03 | 0.752 | 1.298 | 1.995 | 6.554 | 12.134 |
| 4.02 | 0.822 | 1.304 | 2.148 | 8.049 | 15.269 |
| 5.01 | 0.844 | 1.273 | 2.227 | 9.531 | 18.468 |
| 6.00 | 0.892 | 1.264 | 2.361 | 11.112 | 21.638 |
| 6.99 | 0.908 | 1.340 | 2.466 | 12.603 | 24.564 |
| 8.04 | 0.958 | 1.385 | 2.547 | 14.104 | 28.475 |

The mean squared displacement of Sc, in Å²:

| Time (ps) | 300 K | 450 K | 600 K | 750 K | 900 K |
| --- | --- | --- | --- | --- | --- |
| 0.05 | 0.031 | 0.043 | 0.062 | 0.086 | 0.106 |
| 0.10 | 0.060 | 0.084 | 0.129 | 0.179 | 0.225 |
| 0.15 | 0.071 | 0.105 | 0.166 | 0.234 | 0.304 |
| 0.20 | 0.080 | 0.122 | 0.192 | 0.284 | 0.372 |
| 0.30 | 0.097 | 0.156 | 0.236 | 0.361 | 0.472 |
| 0.50 | 0.142 | 0.222 | 0.337 | 0.523 | 0.730 |
| 0.79 | 0.151 | 0.257 | 0.404 | 0.709 | 1.026 |
| 1.24 | 0.147 | 0.260 | 0.422 | 0.957 | 1.452 |
| 1.98 | 0.124 | 0.222 | 0.405 | 1.341 | 2.196 |
| 3.03 | 0.134 | 0.215 | 0.456 | 1.841 | 3.309 |
| 4.02 | 0.147 | 0.233 | 0.477 | 2.337 | 4.094 |
| 5.01 | 0.131 | 0.235 | 0.496 | 2.716 | 4.967 |
| 6.00 | 0.151 | 0.207 | 0.457 | 3.240 | 5.730 |
| 6.99 | 0.126 | 0.231 | 0.514 | 3.695 | 5.954 |
| 8.04 | 0.146 | 0.236 | 0.517 | 4.078 | 6.499 |

The mean squared displacement of Fe, in Å²:

| Time (ps) | 300 K | 450 K | 600 K | 750 K | 900 K |
| --- | --- | --- | --- | --- | --- |
| 0.05 | 0.028 | 0.038 | 0.054 | 0.078 | 0.100 |
| 0.10 | 0.075 | 0.102 | 0.148 | 0.209 | 0.268 |
| 0.15 | 0.098 | 0.140 | 0.213 | 0.321 | 0.420 |
| 0.20 | 0.095 | 0.145 | 0.235 | 0.392 | 0.518 |
| 0.30 | 0.092 | 0.147 | 0.243 | 0.460 | 0.605 |
| 0.50 | 0.142 | 0.237 | 0.379 | 0.672 | 0.917 |
| 0.79 | 0.151 | 0.270 | 0.447 | 0.880 | 1.280 |
| 1.24 | 0.156 | 0.273 | 0.456 | 1.127 | 1.760 |
| 1.98 | 0.133 | 0.236 | 0.426 | 1.445 | 2.553 |
| 3.03 | 0.144 | 0.231 | 0.461 | 1.849 | 3.601 |
| 4.02 | 0.157 | 0.234 | 0.461 | 2.404 | 4.598 |
| 5.01 | 0.139 | 0.238 | 0.475 | 2.692 | 5.605 |
| 6.00 | 0.161 | 0.225 | 0.500 | 3.211 | 6.321 |
| 6.99 | 0.124 | 0.224 | 0.468 | 3.679 | 6.925 |
| 8.04 | 0.159 | 0.250 | 0.519 | 4.257 | 7.503 |

The mean squared displacement of Co, in Å²:

| Time (ps) | 300 K | 450 K | 600 K | 750 K | 900 K |
| --- | --- | --- | --- | --- | --- |
| 0.05 | 0.027 | 0.036 | 0.051 | 0.072 | 0.091 |
| 0.10 | 0.073 | 0.100 | 0.139 | 0.194 | 0.241 |
| 0.15 | 0.102 | 0.148 | 0.204 | 0.296 | 0.373 |
| 0.20 | 0.104 | 0.164 | 0.232 | 0.362 | 0.463 |
| 0.30 | 0.093 | 0.159 | 0.252 | 0.442 | 0.575 |
| 0.50 | 0.165 | 0.268 | 0.387 | 0.662 | 0.895 |
| 0.79 | 0.174 | 0.304 | 0.463 | 0.899 | 1.292 |
| 1.24 | 0.162 | 0.297 | 0.475 | 1.237 | 1.859 |
| 1.98 | 0.151 | 0.254 | 0.462 | 1.773 | 2.846 |
| 3.03 | 0.153 | 0.269 | 0.506 | 2.620 | 4.246 |
| 4.02 | 0.171 | 0.263 | 0.518 | 3.471 | 5.610 |
| 5.01 | 0.133 | 0.272 | 0.488 | 4.179 | 6.855 |
| 6.00 | 0.171 | 0.276 | 0.502 | 5.148 | 8.264 |
| 6.99 | 0.141 | 0.257 | 0.540 | 6.011 | 9.200 |
| 8.04 | 0.179 | 0.276 | 0.553 | 7.043 | 10.163 |

The mean squared displacement of Ga, in Å²:

| Time (ps) | 300 K | 450 K | 600 K | 750 K | 900 K |
| --- | --- | --- | --- | --- | --- |
| 0.05 | 0.023 | 0.036 | 0.048 | 0.067 | 0.086 |
| 0.10 | 0.081 | 0.128 | 0.169 | 0.224 | 0.276 |
| 0.15 | 0.154 | 0.246 | 0.327 | 0.435 | 0.532 |
| 0.20 | 0.221 | 0.361 | 0.487 | 0.656 | 0.802 |
| 0.30 | 0.297 | 0.511 | 0.730 | 1.027 | 1.276 |
| 0.50 | 0.334 | 0.607 | 0.979 | 1.488 | 1.888 |
| 0.79 | 0.381 | 0.730 | 1.251 | 2.027 | 2.630 |
| 1.24 | 0.339 | 0.732 | 1.384 | 2.575 | 3.713 |
| 1.98 | 0.317 | 0.628 | 1.507 | 3.190 | 5.341 |
| 3.03 | 0.331 | 0.693 | 1.752 | 4.130 | 7.666 |
| 4.02 | 0.348 | 0.667 | 1.958 | 5.220 | 9.915 |
| 5.01 | 0.346 | 0.629 | 1.945 | 6.290 | 12.440 |
| 6.00 | 0.305 | 0.678 | 2.047 | 7.561 | 14.399 |
| 6.99 | 0.339 | 0.731 | 1.974 | 9.185 | 16.541 |
| 8.04 | 0.296 | 0.710 | 1.926 | 10.072 | 19.768 |

The mean squared displacement of Cs, in Å²:

| Time (ps) | 300 K | 450 K | 600 K | 750 K | 900 K |
| --- | --- | --- | --- | --- | --- |
| 0.05 | 0.014 | 0.022 | 0.029 | 0.043 | 0.058 |
| 0.10 | 0.052 | 0.079 | 0.105 | 0.143 | 0.179 |
| 0.15 | 0.106 | 0.162 | 0.215 | 0.287 | 0.355 |
| 0.20 | 0.165 | 0.255 | 0.340 | 0.457 | 0.562 |
| 0.30 | 0.266 | 0.427 | 0.577 | 0.805 | 1.003 |
| 0.50 | 0.336 | 0.595 | 0.836 | 1.324 | 1.732 |
| 0.79 | 0.347 | 0.675 | 0.980 | 1.820 | 2.547 |
| 1.24 | 0.329 | 0.683 | 1.027 | 2.375 | 3.632 |
| 1.98 | 0.324 | 0.642 | 1.115 | 3.199 | 5.249 |
| 3.03 | 0.345 | 0.684 | 1.287 | 4.322 | 7.564 |
| 4.02 | 0.369 | 0.678 | 1.445 | 5.329 | 9.896 |
| 5.01 | 0.350 | 0.699 | 1.550 | 6.291 | 12.171 |
| 6.00 | 0.377 | 0.725 | 1.748 | 7.385 | 14.366 |
| 6.99 | 0.364 | 0.756 | 1.834 | 8.426 | 16.659 |
| 8.04 | 0.395 | 0.767 | 1.964 | 9.623 | 19.071 |

U is the variance of an atom's position along one direction, for the atoms that kept to one site, with their mean position over each picosecond within 1 Å of it, and B = 8π²U is the thermal factor that diffraction would measure. Their errors are from the scatter among copies of one site, and from how far the run was off its temperature, and are doubled, since the copies don't move independently. The counts and the furthest move compare an atom's mean position in the last picosecond with that in the first, so they leave out vibration and fast turning. D is a sixth of the slope of the mean squared displacement, between a tenth and four tenths of the run. It is resolved if it's over three times its error, from resampling the atoms, and ten atoms went beyond 2 Å, or if it's over twice its error and five went beyond 6 Å. The element then diffuses if two went beyond 6 Å, and otherwise D is an upper limit. Short of that, it changes place if any atom went beyond 2 Å, and strays if over a quarter of its atoms didn't keep to one site. Otherwise it vibrates, off its site if half its atoms ended over 0.5 Å from any. The box counts as shifted if a fifth of every element went beyond 2 Å, or lay off its sites once relaxed (half, if that changed the energy by over 1.5 meV per atom). U and B are then upper limits, and only an element that went half as far again as any other gets a D. A run that lost its order gets no D, which would not be this crystal's.

| T (K) | Element | Atoms | Kept one site | Median from a site (Å) | U (Å²) | B (Å²) | Over 2 Å | Over 6 Å | Furthest (Å) | D (cm²/s) | Verdict |
| --- | --- | --- | --- | --- | --- | --- | --- | --- | --- | --- | --- |
| 300 | H | 224 | 193 | 0.19 | 0.0549 ± 0.0017 | 4.34 ± 0.13 | 13 | 0 | 2.7 | at most 7.58e-7 ± 1.62e-7 | changes place |
| 300 | Sc | 8 | 8 | 0.12 | 0.0227 ± 0.0030 | 1.79 ± 0.24 | 0 | 0 | 0.3 | not resolved | vibrates |
| 300 | Fe | 8 | 8 | 0.12 | 0.0235 ± 0.0027 | 1.86 ± 0.21 | 0 | 0 | 0.2 | not resolved | vibrates |
| 300 | Co | 8 | 8 | 0.17 | 0.0262 ± 0.0035 | 2.07 ± 0.28 | 0 | 0 | 0.3 | not resolved | vibrates |
| 300 | Ga | 8 | 8 | 0.16 | 0.0561 ± 0.0068 | 4.43 ± 0.54 | 0 | 0 | 0.5 | not resolved | vibrates |
| 300 | Cs | 128 | 122 | 0.20 | 0.0514 ± 0.0019 | 4.06 ± 0.15 | 1 | 0 | 2.8 | not resolved | changes place |
| 450 | H | 224 | 172 | 0.29 | 0.0870 ± 0.0027 | 6.87 ± 0.21 | 19 | 0 | 2.9 | at most 3.84e-7 ± 9.70e-8 | changes place |
| 450 | Sc | 8 | 8 | 0.19 | 0.0376 ± 0.0038 | 2.97 ± 0.30 | 0 | 0 | 0.4 | not resolved | vibrates |
| 450 | Fe | 8 | 8 | 0.20 | 0.0390 ± 0.0037 | 3.08 ± 0.29 | 0 | 0 | 0.3 | not resolved | vibrates |
| 450 | Co | 8 | 8 | 0.24 | 0.0435 ± 0.0042 | 3.44 ± 0.33 | 0 | 0 | 0.4 | not resolved | vibrates |
| 450 | Ga | 8 | 8 | 0.40 | 0.1095 ± 0.0097 | 8.65 ± 0.76 | 0 | 0 | 0.8 | not resolved | vibrates |
| 450 | Cs | 128 | 96 | 0.34 | 0.0881 ± 0.0035 | 6.96 ± 0.28 | 1 | 0 | 3.6 | not resolved | changes place |
| 600 | H | 224 | 78 | 0.54 | 0.1455 ± 0.0057 | 11.49 ± 0.45 | 58 | 0 | 3.4 | at most 1.99e-6 ± 2.35e-7 | changes place |
| 600 | Sc | 8 | 7 | 0.39 | 0.0745 ± 0.0085 | 5.88 ± 0.67 | 0 | 0 | 0.8 | not resolved | vibrates |
| 600 | Fe | 8 | 8 | 0.37 | 0.0782 ± 0.0091 | 6.17 ± 0.72 | 0 | 0 | 0.7 | not resolved | vibrates |
| 600 | Co | 8 | 7 | 0.37 | 0.0805 ± 0.0121 | 6.35 ± 0.96 | 0 | 0 | 0.8 | not resolved | vibrates |
| 600 | Ga | 8 | 0 | 0.96 | none | none | 0 | 0 | 1.5 | not resolved | strays |
| 600 | Cs | 128 | 40 | 0.69 | 0.1276 ± 0.0060 | 10.08 ± 0.47 | 24 | 0 | 5.9 | at most 2.34e-6 ± 4.59e-7 | changes place |
| 750 | H | 224 | 0 | 1.64 | none | none | 200 | 40 | 11.9 | not given | order lost |
| 750 | Sc | 8 | 0 | 2.50 | none | none | 5 | 0 | 4.4 | not given | order lost |
| 750 | Fe | 8 | 0 | 2.80 | none | none | 5 | 0 | 4.8 | not given | order lost |
| 750 | Co | 8 | 0 | 2.89 | none | none | 6 | 0 | 5.4 | not given | order lost |
| 750 | Ga | 8 | 0 | 3.68 | none | none | 7 | 0 | 5.4 | not given | order lost |
| 750 | Cs | 128 | 0 | 1.94 | none | none | 111 | 19 | 9.3 | not given | order lost |
| 900 | H | 224 | 0 | 1.69 | none | none | 203 | 87 | 26.1 | not given | order lost |
| 900 | Sc | 8 | 0 | 2.94 | none | none | 7 | 1 | 6.2 | not given | order lost |
| 900 | Fe | 8 | 0 | 3.32 | none | none | 5 | 1 | 7.4 | not given | order lost |
| 900 | Co | 8 | 0 | 3.61 | none | none | 6 | 0 | 5.9 | not given | order lost |
| 900 | Ga | 8 | 0 | 4.82 | none | none | 7 | 3 | 8.4 | not given | order lost |
| 900 | Cs | 128 | 0 | 2.04 | none | none | 126 | 61 | 11.5 | not given | order lost |

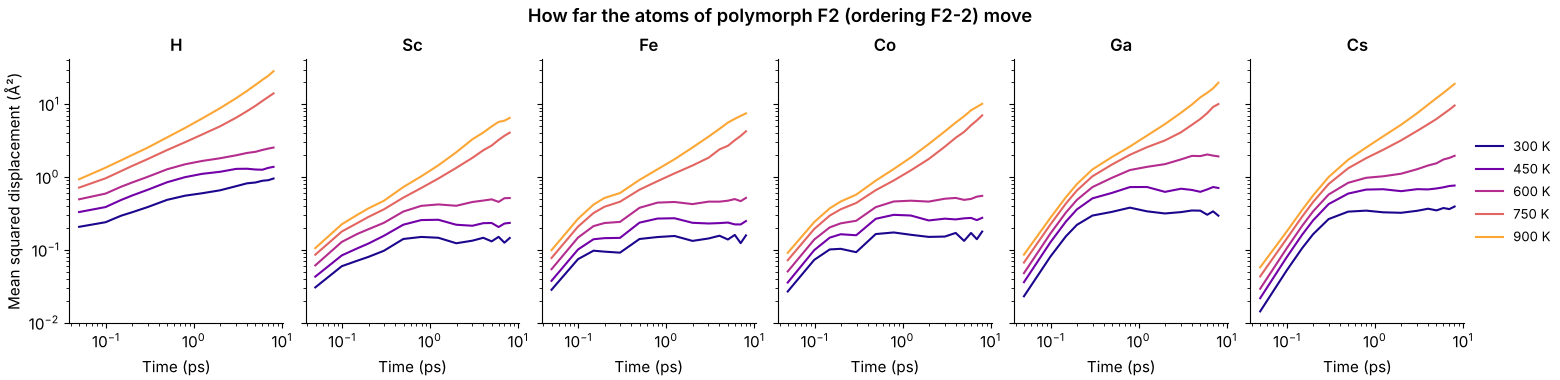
Each element's mean squared displacement against time in polymorph F2 (ordering F2-2), with no defects put in. A level line is bounded motion, such as vibration or a group's turning, and one that keeps rising is hopping, diffusion or the sliding of layers or chains, or, in a run that lost its order, flow.

#### Radial distributions

g(r) is the density of one element's atoms at a distance r from another's, over their mean density. It was gathered in the mean cell in steps of 0.05 Å, and is printed in steps of 0.1 Å from the first that isn't empty.

At 300 K:

| r (Å) | H–H | H–Sc | H–Fe | H–Co | H–Ga | H–Cs | Sc–Sc | Sc–Fe | Sc–Co | Sc–Ga | Sc–Cs | Fe–Fe | Fe–Co | Fe–Ga | Fe–Cs | Co–Co | Co–Ga | Co–Cs | Ga–Ga | Ga–Cs | Cs–Cs |
| --- | --- | --- | --- | --- | --- | --- | --- | --- | --- | --- | --- | --- | --- | --- | --- | --- | --- | --- | --- | --- | --- |
| 1.45 | 0 | 0 | 1.10 | 8.18 | 1.10 | 0 | 0 | 0 | 0 | 0 | 0 | 0 | 0 | 0 | 0 | 0 | 0 | 0 | 0 | 0 | 0 |
| 1.55 | 0 | 0 | 31.50 | 50.67 | 27.88 | 0 | 0 | 0 | 0 | 0 | 0 | 0 | 0 | 0 | 0 | 0 | 0 | 0 | 0 | 0 | 0 |
| 1.65 | 0 | 0 | 38.24 | 21.14 | 21.70 | 0 | 0 | 0 | 0 | 0 | 0 | 0 | 0 | 0 | 0 | 0 | 0 | 0 | 0 | 0 | 0 |
| 1.75 | 0.04 | 0 | 5.59 | 1.07 | 1.55 | 0 | 0 | 0 | 0 | 0 | 0 | 0 | 0 | 0 | 0 | 0 | 0 | 0 | 0 | 0 | 0 |
| 1.85 | 0.13 | 2.66 | 0.19 | 0 | 0 | 0 | 0 | 0 | 0 | 0 | 0 | 0 | 0 | 0 | 0 | 0 | 0 | 0 | 0 | 0 | 0 |
| 1.95 | 0.54 | 11.56 | 0 | 0 | 0 | 0 | 0 | 0 | 0 | 0 | 0 | 0 | 0 | 0 | 0 | 0 | 0 | 0 | 0 | 0 | 0 |
| 2.05 | 1.45 | 17.75 | 0 | 0 | 0 | 0 | 0 | 0 | 0 | 0 | 0 | 0 | 0 | 0 | 0 | 0 | 0 | 0 | 0 | 0 | 0 |
| 2.15 | 2.69 | 16.00 | 0 | 0 | 0 | 0 | 0 | 0 | 0 | 0 | 0 | 0 | 0 | 0 | 0 | 0 | 0 | 0 | 0 | 0 | 0 |
| 2.25 | 2.94 | 8.07 | 0 | 0 | 0 | 0 | 0 | 0 | 0 | 0 | 0 | 0 | 0 | 0 | 0 | 0 | 0 | 0 | 0 | 0 | 0 |
| 2.35 | 2.31 | 3.20 | 0 | 0 | 0 | 0 | 0 | 0 | 0 | 0 | 0 | 0 | 0 | 0 | 0 | 0 | 0 | 0 | 0 | 0 | 0 |
| 2.45 | 1.57 | 0.81 | 0 | 0 | 0 | 0 | 0 | 0 | 5.12 | 0 | 0 | 0 | 0 | 0 | 0 | 0 | 0 | 0 | 0 | 0 | 0 |
| 2.55 | 1.41 | 0.15 | 0 | 0 | 0 | 0.07 | 0 | 6.08 | 45.02 | 0 | 0 | 0 | 0 | 0 | 0 | 0 | 0 | 0 | 0 | 0 | 0 |
| 2.65 | 1.42 | 0.02 | 0 | 0 | 0 | 0.40 | 0 | 44.42 | 65.23 | 0 | 0 | 0 | 0 | 0 | 0 | 0 | 0 | 0 | 0 | 0 | 0 |
| 2.75 | 0.92 | 0 | 0 | 0 | 0 | 1.28 | 0 | 55.28 | 18.53 | 0 | 0 | 0 | 0 | 0 | 0 | 0 | 0 | 0 | 0 | 0 | 0 |
| 2.85 | 0.63 | 0.02 | 0 | 0 | 0 | 2.59 | 0 | 18.39 | 1.12 | 0 | 0 | 0 | 0 | 0 | 0 | 0 | 0 | 0 | 0 | 0 | 0 |
| 2.95 | 0.48 | 0 | 0 | 0 | 0 | 3.74 | 0 | 1.57 | 0 | 0 | 0 | 0 | 0 | 0 | 0 | 0 | 0 | 0 | 0 | 0 | 0 |
| 3.05 | 0.64 | 0 | 0 | 0 | 0 | 3.90 | 0 | 0 | 0 | 0 | 0 | 0 | 0 | 0 | 0 | 0 | 0 | 0 | 0 | 0 | 0 |
| 3.15 | 0.97 | 0 | 0 | 0 | 0 | 3.57 | 0 | 0 | 0 | 0 | 0 | 0 | 0 | 0 | 0 | 0 | 0 | 0 | 0 | 0 | 0 |
| 3.25 | 0.76 | 0.02 | 0.01 | 0 | 0.01 | 2.83 | 0 | 0 | 0 | 0 | 0 | 0 | 0 | 0 | 0 | 0 | 0 | 0 | 0 | 0 | 0 |
| 3.35 | 0.42 | 0 | 0.01 | 0.07 | 0.03 | 2.07 | 0 | 0 | 0 | 0 | 0 | 0 | 0 | 0 | 0.39 | 0 | 0 | 0.05 | 0 | 0.05 | 0 |
| 3.45 | 0.44 | 0.04 | 0.20 | 0.23 | 0.01 | 1.53 | 0 | 0 | 0 | 0 | 0 | 0 | 0 | 0 | 1.19 | 0 | 0 | 0.63 | 0 | 0.45 | 0.05 |
| 3.55 | 0.56 | 0.59 | 0.51 | 1.01 | 0.05 | 1.12 | 0 | 0 | 0 | 0 | 0.09 | 0 | 0 | 0 | 2.87 | 0 | 0 | 2.02 | 0 | 1.35 | 0.17 |
| 3.65 | 0.63 | 1.86 | 1.24 | 1.70 | 0.05 | 0.80 | 0 | 0 | 0 | 0 | 0.73 | 0 | 0 | 0 | 4.64 | 0 | 0 | 4.06 | 0 | 2.31 | 0.52 |
| 3.75 | 0.88 | 3.02 | 1.96 | 2.24 | 0.17 | 0.65 | 0 | 0 | 0 | 0 | 1.49 | 0 | 0 | 0 | 5.23 | 0 | 0 | 5.35 | 0 | 3.38 | 1.21 |
| 3.85 | 1.03 | 3.89 | 1.90 | 1.92 | 0.31 | 0.50 | 0 | 0 | 0 | 0 | 2.60 | 0 | 0 | 0 | 4.80 | 0 | 0 | 4.78 | 0 | 3.63 | 1.76 |
| 3.95 | 1.12 | 2.72 | 1.47 | 1.08 | 0.34 | 0.46 | 0 | 0 | 0 | 0 | 3.93 | 0 | 0 | 0 | 3.25 | 0 | 0 | 3.32 | 0 | 3.43 | 2.36 |
| 4.05 | 1.19 | 1.09 | 0.91 | 0.59 | 0.52 | 0.40 | 0 | 0 | 0 | 0 | 4.20 | 0 | 0 | 0 | 2.32 | 0 | 0 | 2.58 | 0 | 2.97 | 2.41 |
| 4.15 | 1.19 | 0.28 | 0.60 | 0.36 | 0.91 | 0.38 | 0 | 0 | 0 | 0 | 4.20 | 0 | 0 | 0 | 1.64 | 0 | 0 | 1.58 | 0 | 2.42 | 2.43 |
| 4.25 | 1.15 | 0.10 | 0.24 | 0.08 | 0.91 | 0.43 | 0 | 0 | 0 | 0 | 2.68 | 0 | 0 | 0 | 0.96 | 0 | 0 | 1.43 | 0 | 1.99 | 2.20 |
| 4.35 | 1.12 | 0.07 | 0.08 | 0.11 | 1.18 | 0.39 | 0 | 0 | 0 | 0 | 1.94 | 0 | 0 | 0 | 0.68 | 0 | 0 | 1.18 | 0 | 1.91 | 2.03 |
| 4.45 | 1.06 | 0.10 | 0.25 | 0.14 | 1.14 | 0.48 | 0 | 0 | 0 | 0 | 1.05 | 0 | 0 | 0 | 0.75 | 0 | 0 | 1.17 | 0 | 1.63 | 1.83 |
| 4.55 | 0.97 | 0.21 | 0.30 | 0.43 | 1.27 | 0.63 | 0 | 0 | 0 | 0 | 0.66 | 0 | 0.21 | 0 | 0.76 | 0 | 0 | 0.89 | 0 | 1.04 | 1.61 |
| 4.65 | 0.91 | 0.18 | 0.47 | 0.66 | 1.35 | 0.79 | 0 | 0 | 0 | 0 | 0.50 | 0 | 1.85 | 0 | 1.05 | 0 | 0 | 0.73 | 0 | 0.97 | 1.48 |
| 4.75 | 0.94 | 0.24 | 0.90 | 0.83 | 1.28 | 0.93 | 0 | 0 | 0 | 0 | 0.62 | 0 | 6.15 | 0 | 1.09 | 0 | 0 | 0.63 | 0 | 0.87 | 1.35 |
| 4.85 | 1.02 | 0.38 | 1.27 | 1.20 | 1.00 | 1.05 | 0 | 0 | 0 | 0 | 0.62 | 0 | 11.24 | 0 | 1.10 | 0 | 0 | 0.60 | 0 | 0.65 | 1.25 |
| 4.95 | 1.04 | 0.52 | 1.38 | 1.29 | 0.84 | 1.07 | 0 | 0 | 0 | 0 | 0.86 | 0 | 13.53 | 0 | 1.02 | 0 | 0 | 0.60 | 0 | 0.35 | 1.01 |
| 5.05 | 1.05 | 0.73 | 1.36 | 1.37 | 0.82 | 1.00 | 0 | 0 | 0 | 0 | 1.07 | 0 | 5.29 | 0 | 0.80 | 0 | 0 | 0.68 | 0 | 0.45 | 0.99 |
| 5.15 | 1.01 | 0.89 | 1.48 | 1.46 | 0.82 | 0.96 | 0 | 0 | 0 | 0 | 1.35 | 0 | 0.68 | 0 | 0.49 | 0 | 0 | 0.60 | 0 | 0.33 | 0.75 |
| 5.25 | 0.99 | 1.03 | 1.48 | 1.32 | 0.73 | 0.89 | 0 | 0 | 0 | 0 | 1.61 | 0 | 0 | 0 | 0.43 | 0 | 0 | 0.60 | 0 | 0.32 | 0.75 |
| 5.35 | 1.01 | 1.01 | 1.62 | 1.35 | 0.67 | 0.85 | 0 | 0 | 0 | 0 | 1.64 | 0 | 0 | 0 | 0.17 | 0 | 0 | 0.50 | 0 | 0.26 | 0.67 |
| 5.45 | 1.06 | 0.86 | 1.52 | 1.58 | 0.60 | 0.80 | 0 | 0 | 0 | 0 | 1.23 | 0 | 0 | 0 | 0.24 | 0 | 0 | 0.45 | 0 | 0.23 | 0.70 |
| 5.55 | 0.99 | 0.94 | 1.45 | 1.43 | 0.60 | 0.85 | 0 | 0 | 0 | 0 | 0.99 | 0 | 0 | 0 | 0.30 | 0 | 0 | 0.50 | 0 | 0.47 | 0.79 |
| 5.65 | 1.09 | 0.81 | 1.32 | 1.28 | 0.66 | 0.86 | 0 | 0 | 0 | 0.28 | 0.74 | 0 | 0 | 0 | 0.24 | 0 | 0 | 0.41 | 0 | 0.45 | 0.89 |
| 5.75 | 1.08 | 0.81 | 1.25 | 1.01 | 0.77 | 0.92 | 0 | 0 | 0 | 0.27 | 0.74 | 0 | 0 | 0 | 0.27 | 0 | 0 | 0.23 | 0 | 0.54 | 0.97 |
| 5.85 | 1.09 | 0.73 | 0.92 | 0.65 | 0.74 | 0.96 | 0 | 0 | 0 | 1.31 | 0.68 | 0 | 0 | 0 | 0.27 | 0 | 0 | 0.30 | 0 | 0.50 | 1.04 |
| 5.95 | 1.10 | 0.70 | 0.89 | 0.58 | 0.87 | 0.98 | 0 | 0 | 0 | 1.27 | 0.79 | 0 | 0 | 0.25 | 0.35 | 0 | 0.38 | 0.35 | 0 | 0.62 | 1.00 |

At 450 K:

| r (Å) | H–H | H–Sc | H–Fe | H–Co | H–Ga | H–Cs | Sc–Sc | Sc–Fe | Sc–Co | Sc–Ga | Sc–Cs | Fe–Fe | Fe–Co | Fe–Ga | Fe–Cs | Co–Co | Co–Ga | Co–Cs | Ga–Ga | Ga–Cs | Cs–Cs |
| --- | --- | --- | --- | --- | --- | --- | --- | --- | --- | --- | --- | --- | --- | --- | --- | --- | --- | --- | --- | --- | --- |
| 1.35 | 0 | 0 | 0 | 0.18 | 0 | 0 | 0 | 0 | 0 | 0 | 0 | 0 | 0 | 0 | 0 | 0 | 0 | 0 | 0 | 0 | 0 |
| 1.45 | 0 | 0 | 2.84 | 14.18 | 1.77 | 0 | 0 | 0 | 0 | 0 | 0 | 0 | 0 | 0 | 0 | 0 | 0 | 0 | 0 | 0 | 0 |
| 1.55 | 0 | 0 | 31.39 | 43.19 | 28.22 | 0 | 0 | 0 | 0 | 0 | 0 | 0 | 0 | 0 | 0 | 0 | 0 | 0 | 0 | 0 | 0 |
| 1.65 | 0.01 | 0 | 36.17 | 22.91 | 21.53 | 0 | 0 | 0 | 0 | 0 | 0 | 0 | 0 | 0 | 0 | 0 | 0 | 0 | 0 | 0 | 0 |
| 1.75 | 0.09 | 0.26 | 8.16 | 3.46 | 2.48 | 0 | 0 | 0 | 0 | 0 | 0 | 0 | 0 | 0 | 0 | 0 | 0 | 0 | 0 | 0 | 0 |
| 1.85 | 0.34 | 4.18 | 0.80 | 0.25 | 0.20 | 0 | 0 | 0 | 0 | 0 | 0 | 0 | 0 | 0 | 0 | 0 | 0 | 0 | 0 | 0 | 0 |
| 1.95 | 0.77 | 11.86 | 0.04 | 0 | 0 | 0 | 0 | 0 | 0 | 0 | 0 | 0 | 0 | 0 | 0 | 0 | 0 | 0 | 0 | 0 | 0 |
| 2.05 | 1.53 | 17.22 | 0 | 0 | 0 | 0 | 0 | 0 | 0 | 0 | 0 | 0 | 0 | 0 | 0 | 0 | 0 | 0 | 0 | 0 | 0 |
| 2.15 | 2.47 | 15.07 | 0 | 0 | 0 | 0 | 0 | 0 | 0 | 0 | 0 | 0 | 0 | 0 | 0 | 0 | 0 | 0 | 0 | 0 | 0 |
| 2.25 | 2.75 | 8.19 | 0 | 0 | 0 | 0 | 0 | 0 | 0 | 0 | 0 | 0 | 0 | 0 | 0 | 0 | 0 | 0 | 0 | 0 | 0 |
| 2.35 | 2.25 | 3.20 | 0 | 0 | 0 | 0 | 0 | 0 | 0.83 | 0 | 0 | 0 | 0 | 0 | 0 | 0 | 0 | 0 | 0 | 0 | 0 |
| 2.45 | 1.82 | 1.75 | 0 | 0 | 0 | 0.03 | 0 | 0 | 7.63 | 0 | 0 | 0 | 0 | 0 | 0 | 0 | 0 | 0 | 0 | 0 | 0 |
| 2.55 | 1.68 | 0.52 | 0 | 0 | 0 | 0.18 | 0 | 7.78 | 39.18 | 0 | 0 | 0 | 0 | 0 | 0 | 0 | 0 | 0 | 0 | 0 | 0 |
| 2.65 | 1.32 | 0.12 | 0 | 0 | 0 | 0.62 | 0 | 49.50 | 66.52 | 0 | 0 | 0 | 0 | 0 | 0 | 0 | 0 | 0 | 0 | 0 | 0 |
| 2.75 | 0.94 | 0.04 | 0 | 0 | 0 | 1.55 | 0 | 56.05 | 23.56 | 0 | 0 | 0 | 0 | 0 | 0 | 0 | 0 | 0 | 0 | 0 | 0 |
| 2.85 | 0.64 | 0 | 0 | 0 | 0 | 2.43 | 0 | 15.53 | 1.75 | 0 | 0 | 0 | 0 | 0 | 0 | 0 | 0 | 0 | 0 | 0 | 0 |
| 2.95 | 0.57 | 0.02 | 0 | 0 | 0 | 3.17 | 0 | 2.18 | 0.54 | 0 | 0 | 0 | 0 | 0 | 0 | 0 | 0 | 0 | 0 | 0 | 0 |
| 3.05 | 0.69 | 0 | 0 | 0 | 0 | 3.46 | 0 | 0 | 0 | 0 | 0 | 0 | 0 | 0 | 0 | 0 | 0 | 0 | 0 | 0 | 0 |
| 3.15 | 0.89 | 0 | 0 | 0 | 0 | 3.25 | 0 | 0 | 0 | 0 | 0 | 0 | 0 | 0 | 0 | 0 | 0 | 0 | 0 | 0.03 | 0 |
| 3.25 | 0.73 | 0 | 0.02 | 0.06 | 0.02 | 2.62 | 0 | 0 | 0 | 0 | 0 | 0 | 0 | 0 | 0.08 | 0 | 0 | 0.03 | 0 | 0 | 0 |
| 3.35 | 0.50 | 0.12 | 0.04 | 0.16 | 0 | 2.12 | 0 | 0 | 0 | 0 | 0 | 0 | 0 | 0 | 0.34 | 0 | 0 | 0.26 | 0 | 0.29 | 0.01 |
| 3.45 | 0.48 | 0.18 | 0.17 | 0.57 | 0.04 | 1.66 | 0 | 0 | 0 | 0 | 0 | 0 | 0 | 0 | 1.10 | 0 | 0 | 0.95 | 0 | 0.78 | 0.06 |
| 3.55 | 0.48 | 0.80 | 0.75 | 0.82 | 0.04 | 1.29 | 0 | 0 | 0 | 0 | 0.32 | 0 | 0 | 0 | 2.70 | 0 | 0 | 2.00 | 0 | 1.70 | 0.26 |
| 3.65 | 0.67 | 1.93 | 1.24 | 1.61 | 0.07 | 1.03 | 0 | 0 | 0 | 0 | 0.74 | 0 | 0 | 0 | 4.62 | 0 | 0 | 3.89 | 0 | 2.09 | 0.64 |
| 3.75 | 0.83 | 3.24 | 1.64 | 1.95 | 0.14 | 0.82 | 0 | 0 | 0 | 0 | 1.34 | 0 | 0 | 0 | 4.94 | 0 | 0 | 4.76 | 0 | 2.80 | 1.11 |
| 3.85 | 0.95 | 3.31 | 1.99 | 1.80 | 0.22 | 0.65 | 0 | 0 | 0 | 0 | 2.61 | 0 | 0 | 0 | 5.05 | 0 | 0 | 4.31 | 0 | 3.09 | 1.63 |
| 3.95 | 1.09 | 2.86 | 1.53 | 1.40 | 0.37 | 0.55 | 0 | 0 | 0 | 0 | 3.73 | 0 | 0 | 0 | 3.34 | 0 | 0 | 3.28 | 0 | 2.85 | 1.87 |
| 4.05 | 1.06 | 1.16 | 1.14 | 0.65 | 0.56 | 0.52 | 0 | 0 | 0 | 0 | 4.28 | 0 | 0 | 0 | 2.05 | 0 | 0 | 2.38 | 0 | 2.88 | 2.11 |
| 4.15 | 1.09 | 0.48 | 0.54 | 0.43 | 0.75 | 0.44 | 0 | 0 | 0 | 0 | 3.53 | 0 | 0 | 0 | 1.67 | 0 | 0 | 2.22 | 0 | 2.37 | 2.24 |
| 4.25 | 1.10 | 0.14 | 0.24 | 0.14 | 0.87 | 0.46 | 0 | 0 | 0 | 0 | 3.08 | 0 | 0 | 0 | 1.16 | 0 | 0 | 1.62 | 0 | 2.28 | 2.14 |
| 4.35 | 1.09 | 0.04 | 0.14 | 0.12 | 0.87 | 0.48 | 0 | 0 | 0 | 0 | 1.97 | 0 | 0 | 0 | 1.28 | 0 | 0 | 1.23 | 0 | 1.72 | 1.97 |
| 4.45 | 1.05 | 0.08 | 0.18 | 0.19 | 1.08 | 0.52 | 0 | 0 | 0 | 0 | 1.37 | 0 | 0 | 0 | 0.78 | 0 | 0 | 1.07 | 0 | 1.68 | 1.83 |
| 4.55 | 1.02 | 0.06 | 0.29 | 0.26 | 1.25 | 0.66 | 0 | 0 | 0 | 0 | 0.93 | 0 | 0.44 | 0 | 0.89 | 0 | 0 | 1.22 | 0 | 1.31 | 1.78 |
| 4.65 | 1.01 | 0.21 | 0.51 | 0.65 | 1.05 | 0.80 | 0 | 0 | 0 | 0 | 0.66 | 0 | 1.07 | 0 | 0.82 | 0 | 0 | 0.85 | 0 | 0.93 | 1.58 |
| 4.75 | 1.01 | 0.20 | 0.86 | 0.93 | 1.08 | 0.94 | 0 | 0 | 0 | 0 | 0.71 | 0 | 6.78 | 0 | 0.76 | 0 | 0 | 0.76 | 0 | 0.79 | 1.39 |
| 4.85 | 1.03 | 0.35 | 1.11 | 1.09 | 1.25 | 0.96 | 0 | 0 | 0 | 0 | 0.72 | 0 | 14.81 | 0 | 0.63 | 0 | 0 | 0.71 | 0 | 0.61 | 1.32 |
| 4.95 | 1.07 | 0.41 | 1.25 | 1.07 | 0.82 | 0.98 | 0 | 0 | 0 | 0 | 0.85 | 0 | 11.97 | 0 | 0.72 | 0 | 0 | 0.52 | 0 | 0.61 | 1.12 |
| 5.05 | 1.06 | 0.66 | 1.19 | 1.11 | 0.97 | 0.97 | 0 | 0 | 0 | 0 | 0.99 | 0 | 4.76 | 0 | 0.65 | 0 | 0 | 0.54 | 0 | 0.50 | 1.05 |
| 5.15 | 1.04 | 0.84 | 1.29 | 1.25 | 0.77 | 0.94 | 0 | 0 | 0 | 0 | 0.88 | 0 | 0.53 | 0 | 0.49 | 0 | 0 | 0.48 | 0 | 0.34 | 0.90 |
| 5.25 | 1.03 | 1.00 | 1.56 | 1.47 | 0.84 | 0.86 | 0 | 0 | 0 | 0 | 1.32 | 0 | 0.17 | 0 | 0.67 | 0 | 0.17 | 0.41 | 0 | 0.38 | 0.90 |
| 5.35 | 1.00 | 1.01 | 1.57 | 1.47 | 0.78 | 0.84 | 0 | 0 | 0 | 0 | 1.37 | 0 | 0 | 0 | 0.57 | 0 | 0 | 0.54 | 0 | 0.53 | 0.78 |
| 5.45 | 1.01 | 1.06 | 1.59 | 1.51 | 0.81 | 0.82 | 0 | 0 | 0 | 0.16 | 1.42 | 0 | 0 | 0.16 | 0.38 | 0 | 0 | 0.35 | 0 | 0.46 | 0.79 |
| 5.55 | 1.06 | 0.98 | 1.34 | 1.48 | 0.79 | 0.82 | 0 | 0 | 0 | 0.15 | 1.14 | 0 | 0 | 0 | 0.36 | 0 | 0 | 0.47 | 0 | 0.44 | 0.82 |
| 5.65 | 1.06 | 0.70 | 1.41 | 1.20 | 0.74 | 0.86 | 0 | 0 | 0 | 0.44 | 1.12 | 0 | 0 | 0 | 0.28 | 0 | 0.44 | 0.34 | 0 | 0.39 | 0.86 |
| 5.75 | 1.06 | 0.86 | 1.00 | 1.09 | 0.81 | 0.84 | 0 | 0 | 0 | 0.98 | 0.85 | 0 | 0 | 0 | 0.40 | 0 | 0.14 | 0.51 | 0 | 0.53 | 0.89 |
| 5.85 | 1.07 | 0.72 | 1.09 | 0.86 | 0.78 | 0.93 | 0 | 0 | 0 | 0.68 | 0.88 | 0 | 0 | 0 | 0.38 | 0 | 0.27 | 0.42 | 0 | 0.54 | 0.88 |
| 5.95 | 1.06 | 0.62 | 0.95 | 0.91 | 0.77 | 0.95 | 0 | 0 | 0 | 1.71 | 0.73 | 0 | 0 | 0 | 0.40 | 0 | 1.19 | 0.48 | 0 | 0.60 | 0.95 |

At 600 K:

| r (Å) | H–H | H–Sc | H–Fe | H–Co | H–Ga | H–Cs | Sc–Sc | Sc–Fe | Sc–Co | Sc–Ga | Sc–Cs | Fe–Fe | Fe–Co | Fe–Ga | Fe–Cs | Co–Co | Co–Ga | Co–Cs | Ga–Ga | Ga–Cs | Cs–Cs |
| --- | --- | --- | --- | --- | --- | --- | --- | --- | --- | --- | --- | --- | --- | --- | --- | --- | --- | --- | --- | --- | --- |
| 1.35 | 0 | 0 | 0 | 0.92 | 0.09 | 0 | 0 | 0 | 0 | 0 | 0 | 0 | 0 | 0 | 0 | 0 | 0 | 0 | 0 | 0 | 0 |
| 1.45 | 0.01 | 0 | 5.72 | 18.32 | 3.41 | 0 | 0 | 0 | 0 | 0 | 0 | 0 | 0 | 0 | 0 | 0 | 0 | 0 | 0 | 0 | 0 |
| 1.55 | 0.03 | 0 | 34.27 | 40.17 | 24.74 | 0 | 0 | 0 | 0 | 0 | 0 | 0 | 0 | 0 | 0 | 0 | 0 | 0 | 0 | 0 | 0 |
| 1.65 | 0.08 | 0 | 31.72 | 22.41 | 22.00 | 0 | 0 | 0 | 0 | 0 | 0 | 0 | 0 | 0 | 0 | 0 | 0 | 0 | 0 | 0 | 0 |
| 1.75 | 0.24 | 0.76 | 8.82 | 4.36 | 4.52 | 0 | 0 | 0 | 0 | 0 | 0 | 0 | 0 | 0 | 0 | 0 | 0 | 0 | 0 | 0 | 0 |
| 1.85 | 0.46 | 4.40 | 1.47 | 0.61 | 0.50 | 0 | 0 | 0 | 0 | 0 | 0 | 0 | 0 | 0 | 0 | 0 | 0 | 0 | 0 | 0 | 0 |
| 1.95 | 1.03 | 13.10 | 0.09 | 0 | 0 | 0 | 0 | 0 | 0 | 0 | 0 | 0 | 0 | 0 | 0 | 0 | 0 | 0 | 0 | 0 | 0 |
| 2.05 | 1.82 | 16.22 | 0 | 0 | 0 | 0 | 0 | 0 | 0 | 0 | 0 | 0 | 0 | 0 | 0 | 0 | 0 | 0 | 0 | 0 | 0 |
| 2.15 | 2.38 | 12.86 | 0 | 0 | 0 | 0 | 0 | 0 | 0 | 0 | 0 | 0 | 0 | 0 | 0 | 0 | 0 | 0 | 0 | 0 | 0 |
| 2.25 | 2.40 | 8.07 | 0 | 0 | 0 | 0 | 0 | 0 | 0 | 0 | 0 | 0 | 0 | 0 | 0 | 0 | 0 | 0 | 0 | 0 | 0 |
| 2.35 | 2.24 | 4.63 | 0 | 0 | 0 | 0.01 | 0 | 0 | 0 | 0 | 0 | 0 | 0 | 0 | 0 | 0 | 0 | 0 | 0 | 0 | 0 |
| 2.45 | 1.80 | 1.89 | 0 | 0 | 0 | 0.11 | 0 | 5.50 | 9.54 | 0 | 0 | 0 | 0 | 0 | 0 | 0 | 0 | 0 | 0 | 0 | 0 |
| 2.55 | 1.64 | 0.95 | 0 | 0 | 0 | 0.45 | 0 | 16.81 | 46.74 | 0 | 0 | 0 | 0 | 0 | 0 | 0 | 0 | 0 | 0 | 0 | 0 |
| 2.65 | 1.28 | 0.49 | 0 | 0 | 0 | 0.96 | 0 | 52.43 | 52.50 | 0 | 0 | 0 | 0 | 0 | 0 | 0 | 0 | 0 | 0 | 0 | 0 |
| 2.75 | 0.88 | 0.11 | 0 | 0 | 0 | 1.87 | 0 | 36.89 | 27.34 | 0 | 0 | 0 | 0 | 0 | 0 | 0 | 0 | 0 | 0 | 0 | 0 |
| 2.85 | 0.70 | 0.15 | 0 | 0 | 0 | 2.48 | 0 | 18.99 | 5.92 | 0 | 0 | 0 | 0 | 0 | 0 | 0 | 0 | 0 | 0 | 0 | 0 |
| 2.95 | 0.56 | 0.04 | 0 | 0 | 0 | 2.91 | 0 | 4.40 | 1.12 | 0 | 0 | 0 | 0 | 0 | 0 | 0 | 0 | 0 | 0 | 0 | 0 |
| 3.05 | 0.80 | 0 | 0 | 0.02 | 0.04 | 2.87 | 0 | 1.03 | 0 | 0 | 0 | 0 | 0 | 0 | 0 | 0 | 0 | 0.03 | 0 | 0 | 0 |
| 3.15 | 0.93 | 0.03 | 0.02 | 0.02 | 0 | 2.72 | 0 | 0.48 | 0 | 0 | 0 | 0 | 0 | 0 | 0.03 | 0 | 0 | 0.03 | 0 | 0.03 | 0 |
| 3.25 | 0.74 | 0.08 | 0.10 | 0.08 | 0 | 2.32 | 0 | 0 | 0 | 0 | 0 | 0 | 0 | 0 | 0.20 | 0 | 0 | 0.14 | 0 | 0.20 | 0 |
| 3.35 | 0.54 | 0.18 | 0.17 | 0.18 | 0.06 | 2.11 | 0 | 0 | 0 | 0 | 0.03 | 0 | 0 | 0 | 0.24 | 0 | 0 | 0.61 | 0 | 0.32 | 0.04 |
| 3.45 | 0.49 | 0.46 | 0.39 | 0.63 | 0.04 | 1.65 | 0 | 0 | 0 | 0 | 0.08 | 0 | 0 | 0 | 1.23 | 0 | 0 | 1.41 | 0 | 0.78 | 0.12 |
| 3.55 | 0.54 | 1.29 | 0.96 | 0.92 | 0.03 | 1.34 | 0 | 0 | 0 | 0 | 0.21 | 0 | 0 | 0 | 2.73 | 0 | 0 | 2.58 | 0 | 1.40 | 0.28 |
| 3.65 | 0.64 | 2.28 | 1.31 | 1.46 | 0.08 | 1.06 | 0 | 0 | 0 | 0 | 0.79 | 0 | 0 | 0 | 3.99 | 0 | 0 | 4.47 | 0 | 2.03 | 0.57 |
| 3.75 | 0.79 | 2.78 | 1.60 | 1.90 | 0.13 | 0.86 | 0 | 0 | 0 | 0 | 1.43 | 0 | 0 | 0 | 3.51 | 0 | 0 | 4.53 | 0 | 2.41 | 0.96 |
| 3.85 | 0.94 | 2.95 | 1.77 | 1.71 | 0.25 | 0.75 | 0 | 0 | 0 | 0 | 3.15 | 0 | 0 | 0 | 4.04 | 0 | 0 | 3.81 | 0 | 2.73 | 1.30 |
| 3.95 | 1.00 | 2.40 | 1.27 | 1.31 | 0.25 | 0.67 | 0 | 0 | 0 | 0 | 2.82 | 0 | 0 | 0 | 3.33 | 0 | 0 | 3.53 | 0 | 2.78 | 1.66 |
| 4.05 | 1.00 | 1.30 | 0.96 | 0.81 | 0.30 | 0.61 | 0 | 0 | 0 | 0 | 3.98 | 0 | 0 | 0 | 2.65 | 0 | 0 | 2.73 | 0 | 2.83 | 1.89 |
| 4.15 | 1.12 | 0.72 | 0.57 | 0.53 | 0.56 | 0.54 | 0 | 0 | 0 | 0 | 3.21 | 0 | 0 | 0 | 2.31 | 0 | 0 | 1.86 | 0 | 2.54 | 2.07 |
| 4.25 | 1.11 | 0.25 | 0.33 | 0.33 | 0.63 | 0.54 | 0 | 0 | 0 | 0 | 2.78 | 0 | 0.26 | 0 | 1.74 | 0 | 0 | 1.33 | 0 | 2.47 | 2.02 |
| 4.35 | 1.07 | 0.05 | 0.24 | 0.27 | 0.64 | 0.58 | 0 | 0 | 0 | 0 | 1.63 | 0 | 0.26 | 0 | 1.60 | 0 | 0 | 0.76 | 0 | 1.71 | 2.00 |
| 4.45 | 1.01 | 0.08 | 0.33 | 0.28 | 0.70 | 0.67 | 0 | 0 | 0 | 0 | 1.62 | 0 | 0.24 | 0 | 1.54 | 0 | 0 | 0.95 | 0 | 1.60 | 1.99 |
| 4.55 | 1.06 | 0.07 | 0.42 | 0.49 | 0.97 | 0.69 | 0 | 0 | 0 | 0 | 1.13 | 0 | 2.32 | 0 | 0.96 | 0 | 0 | 0.65 | 0 | 1.10 | 1.83 |
| 4.65 | 1.04 | 0.06 | 0.64 | 0.77 | 1.08 | 0.83 | 0 | 0 | 0 | 0 | 0.85 | 0 | 7.29 | 0 | 0.97 | 0 | 0 | 0.64 | 0 | 1.21 | 1.76 |
| 4.75 | 1.04 | 0.13 | 0.79 | 1.02 | 1.14 | 0.91 | 0 | 0 | 0 | 0 | 0.80 | 0 | 9.32 | 0 | 1.05 | 0 | 0 | 0.56 | 0 | 0.94 | 1.58 |
| 4.85 | 1.00 | 0.26 | 1.06 | 0.87 | 0.98 | 0.92 | 0 | 0 | 0 | 0 | 0.70 | 0 | 10.35 | 0 | 0.64 | 0 | 0 | 0.55 | 0 | 0.99 | 1.43 |
| 4.95 | 1.07 | 0.39 | 1.22 | 1.05 | 1.15 | 0.93 | 0 | 0 | 0 | 0 | 0.89 | 0 | 7.63 | 0 | 0.57 | 0 | 0 | 0.37 | 0 | 0.73 | 1.35 |
| 5.05 | 1.11 | 0.36 | 1.07 | 1.15 | 1.28 | 0.94 | 0 | 0 | 0 | 0 | 0.99 | 0 | 3.01 | 0 | 0.40 | 0 | 0 | 0.39 | 0 | 0.62 | 1.14 |
| 5.15 | 1.05 | 0.56 | 1.18 | 1.14 | 0.96 | 0.90 | 0 | 0 | 0 | 0 | 1.17 | 0 | 1.82 | 0 | 0.33 | 0 | 0 | 0.44 | 0 | 0.59 | 1.03 |
| 5.25 | 1.03 | 0.71 | 1.43 | 1.27 | 0.99 | 0.86 | 0 | 0 | 0 | 0 | 1.12 | 0 | 0.17 | 0.17 | 0.26 | 0 | 0 | 0.24 | 0 | 0.44 | 0.97 |
| 5.35 | 1.01 | 0.67 | 1.50 | 1.35 | 1.10 | 0.86 | 0 | 0 | 0 | 0 | 1.35 | 0 | 0.17 | 0 | 0.14 | 0 | 0 | 0.38 | 0 | 0.53 | 0.90 |
| 5.45 | 1.00 | 0.80 | 1.39 | 1.28 | 1.04 | 0.81 | 0 | 0 | 0 | 0.16 | 1.07 | 0 | 0 | 0 | 0.25 | 0 | 0.32 | 0.35 | 0 | 0.61 | 0.81 |
| 5.55 | 1.02 | 0.93 | 1.42 | 1.10 | 0.94 | 0.86 | 0 | 0 | 0 | 0 | 1.21 | 0 | 0 | 0.16 | 0.19 | 0 | 0.31 | 0.42 | 0 | 0.65 | 0.80 |
| 5.65 | 1.05 | 0.97 | 1.19 | 1.12 | 0.88 | 0.84 | 0 | 0 | 0 | 0.60 | 1.22 | 0 | 0 | 1.05 | 0.28 | 0 | 0.30 | 0.43 | 0 | 0.64 | 0.84 |
| 5.75 | 1.03 | 0.87 | 1.24 | 1.08 | 0.89 | 0.85 | 0 | 0 | 0 | 0.14 | 1.20 | 0 | 0.14 | 0.29 | 0.31 | 0 | 0.87 | 0.55 | 0 | 0.49 | 0.80 |
| 5.85 | 1.03 | 0.94 | 1.18 | 0.93 | 0.87 | 0.90 | 0 | 0 | 0 | 0.28 | 1.10 | 0 | 0.28 | 0.42 | 0.26 | 0 | 0.98 | 0.57 | 0 | 0.57 | 0.84 |
| 5.95 | 1.02 | 1.00 | 1.17 | 1.01 | 0.87 | 0.96 | 0 | 0 | 0 | 0.27 | 0.85 | 0 | 0.13 | 1.35 | 0.45 | 0 | 1.35 | 0.57 | 0 | 0.75 | 0.84 |

At 750 K:

| r (Å) | H–H | H–Sc | H–Fe | H–Co | H–Ga | H–Cs | Sc–Sc | Sc–Fe | Sc–Co | Sc–Ga | Sc–Cs | Fe–Fe | Fe–Co | Fe–Ga | Fe–Cs | Co–Co | Co–Ga | Co–Cs | Ga–Ga | Ga–Cs | Cs–Cs |
| --- | --- | --- | --- | --- | --- | --- | --- | --- | --- | --- | --- | --- | --- | --- | --- | --- | --- | --- | --- | --- | --- |
| 1.05 | 0.01 | 0 | 0 | 0 | 0 | 0 | 0 | 0 | 0 | 0 | 0 | 0 | 0 | 0 | 0 | 0 | 0 | 0 | 0 | 0 | 0 |
| 1.15 | 0 | 0 | 0 | 0 | 0 | 0 | 0 | 0 | 0 | 0 | 0 | 0 | 0 | 0 | 0 | 0 | 0 | 0 | 0 | 0 | 0 |
| 1.25 | 0.01 | 0 | 0 | 0 | 0 | 0 | 0 | 0 | 0 | 0 | 0 | 0 | 0 | 0 | 0 | 0 | 0 | 0 | 0 | 0 | 0 |
| 1.35 | 0.03 | 0 | 0.19 | 1.26 | 0 | 0 | 0 | 0 | 0 | 0 | 0 | 0 | 0 | 0 | 0 | 0 | 0 | 0 | 0 | 0 | 0 |
| 1.45 | 0.02 | 0 | 8.03 | 20.25 | 5.31 | 0 | 0 | 0 | 0 | 0 | 0 | 0 | 0 | 0 | 0 | 0 | 0 | 0 | 0 | 0 | 0 |
| 1.55 | 0.05 | 0 | 31.03 | 39.01 | 25.56 | 0 | 0 | 0 | 0 | 0 | 0 | 0 | 0 | 0 | 0 | 0 | 0 | 0 | 0 | 0 | 0 |
| 1.65 | 0.14 | 0 | 33.18 | 24.55 | 22.91 | 0 | 0 | 0 | 0 | 0 | 0 | 0 | 0 | 0 | 0 | 0 | 0 | 0 | 0 | 0 | 0 |
| 1.75 | 0.35 | 1.04 | 11.31 | 5.62 | 4.24 | 0 | 0 | 0 | 0 | 0 | 0 | 0 | 0 | 0 | 0 | 0 | 0 | 0 | 0 | 0 | 0 |
| 1.85 | 0.71 | 5.13 | 2.37 | 1.12 | 0.80 | 0 | 0 | 0 | 0 | 0 | 0 | 0 | 0 | 0 | 0 | 0 | 0 | 0 | 0 | 0 | 0 |
| 1.95 | 1.31 | 12.01 | 0.29 | 0.10 | 0.05 | 0 | 0 | 0 | 0 | 0 | 0 | 0 | 0 | 0 | 0 | 0 | 0 | 0 | 0 | 0 | 0 |
| 2.05 | 1.85 | 17.50 | 0.04 | 0 | 0 | 0 | 0 | 0 | 0 | 0 | 0 | 0 | 0 | 0 | 0 | 0 | 0 | 0 | 0 | 0 | 0 |
| 2.15 | 2.15 | 13.53 | 0 | 0 | 0 | 0 | 0 | 0 | 0 | 0 | 0 | 0 | 0 | 0 | 0 | 0 | 0 | 0 | 0 | 0 | 0 |
| 2.25 | 2.39 | 7.90 | 0 | 0 | 0 | 0.01 | 0 | 0 | 0 | 0 | 0 | 0 | 0 | 0 | 0 | 0 | 0 | 0 | 0 | 0 | 0 |
| 2.35 | 2.28 | 4.52 | 0 | 0 | 0 | 0.06 | 0 | 0.90 | 0 | 0 | 0 | 0 | 0 | 0 | 0 | 0 | 0 | 0 | 0 | 0 | 0 |
| 2.45 | 1.96 | 2.61 | 0 | 0 | 0 | 0.27 | 0 | 3.35 | 15.11 | 0 | 0 | 0 | 0 | 0 | 0 | 0 | 0 | 0 | 0 | 0 | 0 |
| 2.55 | 1.67 | 1.04 | 0 | 0 | 0 | 0.67 | 0 | 23.37 | 46.00 | 0 | 0 | 0 | 0 | 0 | 0 | 0 | 0 | 0 | 0 | 0 | 0 |
| 2.65 | 1.34 | 0.59 | 0 | 0 | 0 | 1.28 | 0 | 49.10 | 44.23 | 0 | 0 | 0 | 0 | 0 | 0 | 0 | 0 | 0 | 0 | 0 | 0 |
| 2.75 | 1.13 | 0.36 | 0 | 0 | 0 | 1.88 | 0 | 38.53 | 34.91 | 0 | 0 | 0 | 0 | 0 | 0 | 0 | 0 | 0 | 0 | 0 | 0 |
| 2.85 | 0.77 | 0.11 | 0.02 | 0 | 0.02 | 2.47 | 0 | 21.94 | 9.44 | 0 | 0 | 0 | 0 | 0 | 0 | 0 | 0 | 0 | 0 | 0 | 0 |
| 2.95 | 0.68 | 0.25 | 0 | 0 | 0.02 | 2.67 | 0 | 5.84 | 1.74 | 0 | 0 | 0 | 0 | 0 | 0 | 0 | 0 | 0 | 0 | 0 | 0 |
| 3.05 | 0.84 | 0.22 | 0.02 | 0.02 | 0 | 2.57 | 0 | 1.65 | 0 | 0 | 0 | 0 | 0 | 0 | 0 | 0 | 0 | 0 | 0 | 0 | 0 |
| 3.15 | 0.88 | 0.15 | 0.07 | 0.04 | 0.04 | 2.31 | 0 | 0 | 0 | 0 | 0 | 0 | 0 | 0 | 0.03 | 0 | 0 | 0.13 | 0 | 0 | 0 |
| 3.25 | 0.85 | 0.29 | 0.12 | 0.17 | 0 | 2.08 | 0 | 0 | 0 | 0 | 0.03 | 0 | 0 | 0 | 0.33 | 0 | 0 | 0.36 | 0 | 0.18 | 0.02 |
| 3.35 | 0.62 | 0.47 | 0.32 | 0.28 | 0.06 | 1.79 | 0 | 0 | 0 | 0 | 0.03 | 0 | 0 | 0 | 0.62 | 0 | 0 | 0.77 | 0 | 0.51 | 0.08 |
| 3.45 | 0.52 | 0.88 | 0.75 | 0.88 | 0.08 | 1.53 | 0 | 0 | 0 | 0 | 0.08 | 0 | 0 | 0 | 1.95 | 0 | 0 | 1.57 | 0 | 0.93 | 0.20 |
| 3.55 | 0.55 | 1.26 | 0.76 | 1.20 | 0.14 | 1.32 | 0 | 0 | 0 | 0 | 0.25 | 0 | 0 | 0 | 2.19 | 0 | 0 | 2.56 | 0 | 1.36 | 0.28 |
| 3.65 | 0.67 | 2.05 | 1.19 | 1.29 | 0.20 | 1.13 | 0 | 0 | 0 | 0 | 1.07 | 0 | 0 | 0 | 2.96 | 0 | 0 | 3.72 | 0 | 1.50 | 0.60 |
| 3.75 | 0.77 | 2.70 | 1.49 | 1.73 | 0.14 | 0.99 | 0 | 0 | 0 | 0 | 1.56 | 0 | 0 | 0 | 3.05 | 0 | 0 | 4.11 | 0 | 2.30 | 0.92 |
| 3.85 | 0.88 | 2.90 | 1.33 | 1.58 | 0.38 | 0.87 | 0 | 0 | 0 | 0 | 2.12 | 0 | 0 | 0 | 3.42 | 0 | 0 | 3.54 | 0 | 2.14 | 1.19 |
| 3.95 | 0.95 | 2.16 | 1.39 | 1.29 | 0.29 | 0.77 | 0 | 0 | 0 | 0 | 2.75 | 0 | 0 | 0 | 3.12 | 0 | 0 | 2.83 | 0 | 2.88 | 1.52 |
| 4.05 | 0.93 | 1.45 | 1.07 | 0.88 | 0.48 | 0.72 | 0 | 0 | 0 | 0 | 3.06 | 0 | 0 | 0 | 2.60 | 0 | 0 | 2.32 | 0.63 | 2.13 | 1.62 |
| 4.15 | 0.95 | 0.85 | 0.78 | 0.58 | 0.57 | 0.71 | 0 | 0 | 0 | 0 | 3.47 | 0 | 0 | 0 | 2.24 | 0 | 0 | 2.03 | 0 | 2.14 | 1.65 |
| 4.25 | 1.02 | 0.42 | 0.70 | 0.47 | 0.65 | 0.68 | 0 | 0 | 0 | 0 | 3.00 | 0 | 0.56 | 0 | 2.08 | 0 | 0 | 1.53 | 0 | 2.16 | 1.92 |
| 4.35 | 1.03 | 0.17 | 0.55 | 0.40 | 0.60 | 0.73 | 0 | 0 | 0 | 0 | 2.45 | 0 | 0.80 | 0 | 1.83 | 0 | 0 | 1.40 | 0 | 2.16 | 1.78 |
| 4.45 | 1.02 | 0.11 | 0.49 | 0.63 | 0.84 | 0.75 | 0 | 0 | 0 | 0 | 2.26 | 0 | 1.81 | 0 | 1.22 | 0 | 0 | 1.16 | 0 | 1.77 | 1.86 |
| 4.55 | 1.02 | 0.13 | 0.61 | 0.73 | 0.79 | 0.77 | 0 | 0 | 0 | 0 | 1.52 | 0 | 4.91 | 0 | 1.12 | 0 | 0.25 | 0.94 | 0 | 1.47 | 1.73 |
| 4.65 | 0.98 | 0.15 | 0.66 | 0.73 | 0.89 | 0.82 | 0 | 0 | 0 | 0 | 1.44 | 0 | 5.88 | 0 | 1.01 | 0 | 0 | 0.82 | 0 | 1.31 | 1.70 |
| 4.75 | 1.09 | 0.17 | 0.97 | 0.69 | 0.91 | 0.87 | 0 | 0 | 0 | 0 | 1.17 | 0 | 7.87 | 0 | 0.62 | 0 | 0 | 0.70 | 0 | 1.30 | 1.62 |
| 4.85 | 1.03 | 0.16 | 0.90 | 0.88 | 1.01 | 0.90 | 0 | 0 | 0 | 0 | 1.13 | 0 | 9.96 | 0.65 | 0.67 | 0 | 0.21 | 0.56 | 0.86 | 1.04 | 1.48 |
| 4.95 | 1.11 | 0.34 | 1.01 | 0.95 | 1.00 | 0.91 | 0 | 0 | 0 | 0 | 1.11 | 0 | 6.44 | 0 | 0.69 | 0 | 0 | 0.41 | 0.42 | 1.01 | 1.31 |
| 5.05 | 1.08 | 0.37 | 0.89 | 1.03 | 1.01 | 0.92 | 0 | 0 | 0 | 0 | 0.97 | 0 | 4.39 | 0.20 | 0.56 | 0 | 0.20 | 0.51 | 0.40 | 0.82 | 1.34 |
| 5.15 | 1.06 | 0.52 | 1.20 | 1.20 | 0.98 | 0.93 | 0 | 0 | 0 | 0 | 0.73 | 0 | 1.34 | 0.19 | 0.55 | 0 | 0.77 | 0.52 | 0.76 | 0.83 | 1.21 |
| 5.25 | 1.09 | 0.60 | 1.03 | 1.01 | 1.15 | 0.89 | 0 | 0 | 0 | 0.37 | 0.99 | 0 | 1.48 | 0.73 | 0.64 | 0 | 0.56 | 0.45 | 0.74 | 0.84 | 1.16 |
| 5.35 | 1.05 | 0.59 | 1.19 | 0.98 | 1.10 | 0.87 | 0 | 0 | 0 | 0 | 0.90 | 0 | 0.36 | 1.24 | 0.49 | 0 | 1.07 | 0.49 | 0 | 0.65 | 1.09 |
| 5.45 | 1.03 | 0.68 | 1.27 | 1.28 | 1.16 | 0.88 | 0 | 0 | 0 | 0 | 0.71 | 0 | 0.17 | 2.04 | 0.60 | 0 | 1.20 | 0.62 | 0 | 0.61 | 1.04 |
| 5.55 | 1.04 | 0.76 | 1.14 | 1.15 | 1.23 | 0.89 | 0 | 0 | 0 | 0.17 | 0.81 | 0 | 0 | 1.48 | 0.48 | 0 | 1.16 | 0.60 | 0.99 | 0.40 | 0.94 |
| 5.65 | 1.05 | 0.77 | 1.15 | 1.10 | 1.03 | 0.92 | 0 | 0 | 0 | 0 | 0.85 | 0 | 0 | 1.76 | 0.60 | 0 | 1.60 | 0.57 | 1.28 | 0.53 | 0.96 |
| 5.75 | 1.03 | 0.85 | 1.10 | 1.20 | 0.96 | 0.91 | 0 | 0 | 0 | 0.31 | 0.99 | 0 | 0.46 | 1.22 | 0.59 | 0 | 1.70 | 0.60 | 0.30 | 0.61 | 0.97 |
| 5.85 | 1.02 | 0.82 | 1.08 | 1.13 | 1.14 | 0.92 | 0 | 0 | 0 | 0.45 | 0.86 | 0 | 0 | 1.92 | 0.58 | 0.29 | 1.03 | 0.59 | 0.59 | 0.55 | 0.91 |
| 5.95 | 1.03 | 0.95 | 1.25 | 1.30 | 1.12 | 0.94 | 0 | 0 | 0.14 | 0.86 | 1.00 | 0 | 0.58 | 1.72 | 0.65 | 0 | 1.29 | 0.66 | 0.28 | 0.67 | 0.84 |

At 900 K:

| r (Å) | H–H | H–Sc | H–Fe | H–Co | H–Ga | H–Cs | Sc–Sc | Sc–Fe | Sc–Co | Sc–Ga | Sc–Cs | Fe–Fe | Fe–Co | Fe–Ga | Fe–Cs | Co–Co | Co–Ga | Co–Cs | Ga–Ga | Ga–Cs | Cs–Cs |
| --- | --- | --- | --- | --- | --- | --- | --- | --- | --- | --- | --- | --- | --- | --- | --- | --- | --- | --- | --- | --- | --- |
| 0.85 | 0.04 | 0 | 0 | 0 | 0 | 0 | 0 | 0 | 0 | 0 | 0 | 0 | 0 | 0 | 0 | 0 | 0 | 0 | 0 | 0 | 0 |
| 0.95 | 0.11 | 0 | 0 | 0 | 0 | 0 | 0 | 0 | 0 | 0 | 0 | 0 | 0 | 0 | 0 | 0 | 0 | 0 | 0 | 0 | 0 |
| 1.05 | 0.04 | 0 | 0 | 0 | 0 | 0 | 0 | 0 | 0 | 0 | 0 | 0 | 0 | 0 | 0 | 0 | 0 | 0 | 0 | 0 | 0 |
| 1.15 | 0.01 | 0 | 0 | 0 | 0 | 0 | 0 | 0 | 0 | 0 | 0 | 0 | 0 | 0 | 0 | 0 | 0 | 0 | 0 | 0 | 0 |
| 1.25 | 0.03 | 0 | 0 | 0 | 0 | 0 | 0 | 0 | 0 | 0 | 0 | 0 | 0 | 0 | 0 | 0 | 0 | 0 | 0 | 0 | 0 |
| 1.35 | 0.05 | 0 | 0.31 | 1.41 | 0 | 0 | 0 | 0 | 0 | 0 | 0 | 0 | 0 | 0 | 0 | 0 | 0 | 0 | 0 | 0 | 0 |
| 1.45 | 0.06 | 0 | 9.70 | 19.82 | 5.60 | 0 | 0 | 0 | 0 | 0 | 0 | 0 | 0 | 0 | 0 | 0 | 0 | 0 | 0 | 0 | 0 |
| 1.55 | 0.16 | 0 | 30.24 | 38.25 | 22.21 | 0 | 0 | 0 | 0 | 0 | 0 | 0 | 0 | 0 | 0 | 0 | 0 | 0 | 0 | 0 | 0 |
| 1.65 | 0.25 | 0.07 | 28.89 | 23.79 | 21.60 | 0 | 0 | 0 | 0 | 0 | 0 | 0 | 0 | 0 | 0 | 0 | 0 | 0 | 0 | 0 | 0 |
| 1.75 | 0.43 | 0.96 | 13.32 | 8.21 | 8.92 | 0 | 0 | 0 | 0 | 0 | 0 | 0 | 0 | 0 | 0 | 0 | 0 | 0 | 0 | 0 | 0 |
| 1.85 | 0.92 | 6.06 | 4.95 | 1.99 | 1.28 | 0 | 0 | 0 | 0 | 0 | 0 | 0 | 0 | 0 | 0 | 0 | 0 | 0 | 0 | 0 | 0 |
| 1.95 | 1.20 | 12.36 | 0.70 | 0.25 | 0.15 | 0 | 0 | 0 | 0 | 0 | 0 | 0 | 0 | 0 | 0 | 0 | 0 | 0 | 0 | 0 | 0 |
| 2.05 | 1.75 | 14.94 | 0.27 | 0 | 0 | 0 | 0 | 0 | 0 | 0 | 0 | 0 | 0 | 0 | 0 | 0 | 0 | 0 | 0 | 0 | 0 |
| 2.15 | 2.16 | 13.38 | 0.08 | 0.04 | 0.04 | 0 | 0 | 0 | 0 | 0 | 0 | 0 | 0 | 0 | 0 | 0 | 0 | 0 | 0 | 0 | 0 |
| 2.25 | 2.16 | 8.58 | 0 | 0 | 0 | 0.03 | 0 | 0 | 0 | 0 | 0 | 0 | 0 | 0 | 0 | 0 | 0 | 0 | 0 | 0 | 0 |
| 2.35 | 2.19 | 4.25 | 0 | 0 | 0 | 0.09 | 0 | 0 | 1.86 | 0 | 0 | 0 | 0 | 0 | 0 | 0 | 0 | 0 | 0 | 0 | 0 |
| 2.45 | 1.89 | 2.76 | 0 | 0 | 0 | 0.38 | 0 | 7.82 | 20.71 | 0 | 0 | 0 | 0 | 0 | 0 | 0 | 0 | 0 | 0 | 0 | 0 |
| 2.55 | 1.78 | 1.85 | 0 | 0 | 0 | 0.85 | 0 | 23.94 | 32.11 | 0 | 0 | 0 | 0 | 0 | 0 | 0 | 0 | 0 | 0 | 0 | 0 |
| 2.65 | 1.46 | 0.85 | 0 | 0 | 0 | 1.47 | 0 | 44.92 | 50.82 | 0 | 0 | 0 | 0 | 0 | 0 | 0 | 0 | 0 | 0 | 0 | 0 |
| 2.75 | 1.17 | 0.35 | 0 | 0.02 | 0.03 | 2.01 | 0 | 37.42 | 34.24 | 0 | 0 | 0 | 0 | 0 | 0 | 0 | 0 | 0 | 0 | 0 | 0 |
| 2.85 | 0.90 | 0.55 | 0.02 | 0.02 | 0 | 2.26 | 0 | 18.19 | 13.00 | 0 | 0 | 0 | 0 | 0 | 0 | 0 | 0 | 0 | 0 | 0 | 0 |
| 2.95 | 0.83 | 0.45 | 0.02 | 0 | 0.11 | 2.47 | 0 | 10.25 | 3.05 | 0 | 0 | 0 | 0 | 0 | 0 | 0 | 0 | 0 | 0 | 0 | 0 |
| 3.05 | 0.90 | 0.36 | 0.08 | 0.04 | 0.08 | 2.46 | 0 | 3.44 | 0 | 0 | 0 | 0 | 0 | 0 | 0 | 0 | 0 | 0 | 0 | 0.04 | 0 |
| 3.15 | 0.92 | 0.32 | 0.15 | 0.11 | 0.08 | 2.20 | 0 | 0 | 0 | 0 | 0 | 0 | 0 | 0 | 0.03 | 0 | 0 | 0.23 | 0 | 0.10 | 0.01 |
| 3.25 | 0.83 | 0.60 | 0.14 | 0.32 | 0.14 | 1.89 | 0 | 0.50 | 0 | 0 | 0.09 | 0 | 0 | 0 | 0.37 | 0 | 0 | 0.31 | 0 | 0.19 | 0.03 |
| 3.35 | 0.68 | 0.58 | 0.40 | 0.52 | 0.15 | 1.80 | 0 | 0.47 | 0 | 0 | 0.15 | 0 | 0 | 0 | 0.97 | 0 | 0 | 0.93 | 0 | 0.76 | 0.11 |
| 3.45 | 0.61 | 1.15 | 0.52 | 0.68 | 0.08 | 1.46 | 0 | 0 | 0 | 0 | 0.17 | 0 | 0 | 0 | 1.38 | 0 | 0 | 1.74 | 0 | 0.80 | 0.26 |
| 3.55 | 0.67 | 1.38 | 0.86 | 1.10 | 0.15 | 1.33 | 0 | 0 | 0 | 0 | 0.57 | 0 | 0 | 0 | 2.68 | 0 | 0 | 2.55 | 0 | 1.12 | 0.46 |
| 3.65 | 0.73 | 1.77 | 1.09 | 1.38 | 0.30 | 1.10 | 0 | 0.40 | 0 | 0 | 1.06 | 0 | 0 | 0 | 2.91 | 0 | 0 | 3.18 | 0 | 1.53 | 0.76 |
| 3.75 | 0.70 | 2.48 | 1.36 | 1.40 | 0.36 | 0.98 | 0 | 0 | 0 | 0.38 | 1.77 | 0 | 0 | 0 | 3.01 | 0 | 0 | 3.47 | 0 | 2.03 | 0.95 |
| 3.85 | 0.78 | 2.25 | 1.29 | 1.39 | 0.23 | 0.91 | 0 | 0.36 | 0 | 0 | 1.79 | 0 | 0 | 0 | 2.70 | 0 | 0 | 3.60 | 0 | 2.55 | 1.20 |
| 3.95 | 0.92 | 2.40 | 1.16 | 1.23 | 0.37 | 0.79 | 0 | 0 | 0 | 0 | 2.12 | 0 | 0 | 0 | 3.41 | 0 | 0 | 2.88 | 0 | 2.10 | 1.49 |
| 4.05 | 0.94 | 1.67 | 1.34 | 0.88 | 0.61 | 0.74 | 0 | 0 | 0 | 0.32 | 2.70 | 0 | 0 | 0 | 2.10 | 0 | 0 | 2.62 | 0.65 | 2.18 | 1.61 |
| 4.15 | 0.93 | 1.06 | 0.99 | 0.82 | 0.54 | 0.75 | 0 | 0 | 0 | 0.30 | 2.85 | 0 | 0 | 0.30 | 2.52 | 0 | 0.31 | 2.12 | 1.23 | 2.07 | 1.44 |
| 4.25 | 0.99 | 0.56 | 0.83 | 0.72 | 0.80 | 0.72 | 0 | 0 | 0 | 0 | 2.74 | 0 | 0.29 | 0 | 2.34 | 0 | 0 | 1.67 | 0.57 | 1.98 | 1.67 |
| 4.35 | 0.98 | 0.37 | 0.49 | 0.50 | 0.64 | 0.76 | 0 | 0 | 0 | 0 | 2.53 | 0 | 0.55 | 0.55 | 1.72 | 0 | 0 | 1.28 | 1.11 | 2.13 | 1.70 |
| 4.45 | 1.02 | 0.18 | 0.68 | 0.54 | 0.78 | 0.78 | 0 | 0 | 0 | 0 | 2.09 | 0 | 1.86 | 0.27 | 1.51 | 0 | 0 | 1.33 | 1.57 | 1.61 | 1.71 |
| 4.55 | 0.96 | 0.16 | 0.75 | 0.65 | 0.77 | 0.81 | 0 | 0 | 0 | 0 | 1.73 | 0 | 4.82 | 0 | 1.50 | 0 | 0 | 1.04 | 1.01 | 1.46 | 1.77 |
| 4.65 | 0.96 | 0.11 | 0.78 | 0.71 | 0.86 | 0.84 | 0 | 0 | 0 | 0 | 1.76 | 0 | 3.90 | 0.24 | 0.67 | 0 | 0 | 0.80 | 0 | 1.59 | 1.66 |
| 4.75 | 1.02 | 0.29 | 0.76 | 0.91 | 0.96 | 0.89 | 0 | 0 | 0 | 0 | 1.53 | 0 | 10.71 | 0 | 0.79 | 0 | 0 | 0.70 | 2.79 | 1.09 | 1.44 |
| 4.85 | 1.08 | 0.23 | 0.92 | 0.96 | 0.87 | 0.95 | 0 | 0 | 0 | 0 | 1.38 | 0 | 8.91 | 0.22 | 0.63 | 0 | 0 | 0.65 | 0 | 1.23 | 1.46 |
| 4.95 | 1.09 | 0.28 | 0.90 | 0.82 | 0.90 | 0.99 | 0 | 0 | 0 | 0 | 1.06 | 0 | 8.38 | 0.22 | 0.48 | 0 | 0.21 | 0.64 | 0.86 | 0.99 | 1.34 |
| 5.05 | 1.09 | 0.37 | 0.95 | 1.00 | 0.99 | 0.90 | 0 | 0 | 0 | 0 | 0.93 | 0 | 3.71 | 0.62 | 0.48 | 0 | 0.21 | 0.57 | 0.82 | 1.13 | 1.23 |
| 5.15 | 1.06 | 0.49 | 1.02 | 0.81 | 0.99 | 0.91 | 0 | 0 | 0 | 0.40 | 0.94 | 0 | 1.78 | 0.79 | 0.73 | 0 | 0.20 | 0.68 | 0.79 | 0.83 | 1.25 |
| 5.25 | 1.11 | 0.46 | 1.14 | 0.93 | 1.07 | 0.94 | 0 | 0 | 0 | 0.57 | 0.90 | 0 | 1.34 | 0.96 | 0.43 | 0 | 0.58 | 0.71 | 1.14 | 0.63 | 1.14 |
| 5.35 | 1.10 | 0.52 | 1.07 | 1.00 | 1.07 | 0.89 | 0 | 0 | 0 | 0.73 | 1.01 | 0 | 0.56 | 0.73 | 0.44 | 0 | 0.73 | 0.43 | 0.73 | 0.68 | 1.15 |
| 5.45 | 1.04 | 0.62 | 1.05 | 1.10 | 1.19 | 0.88 | 0 | 0 | 0 | 0.70 | 0.95 | 0 | 0.36 | 1.06 | 0.33 | 0 | 0.53 | 0.62 | 1.41 | 0.81 | 1.10 |
| 5.55 | 1.00 | 0.61 | 1.13 | 1.08 | 1.02 | 0.91 | 0 | 0 | 0 | 0.51 | 0.79 | 0 | 0 | 0.85 | 0.45 | 0 | 0.51 | 0.63 | 1.36 | 0.77 | 0.96 |
| 5.65 | 1.07 | 0.70 | 1.13 | 1.14 | 1.19 | 0.91 | 0 | 0 | 0 | 0.33 | 0.80 | 0 | 0.16 | 1.81 | 0.66 | 0 | 0.33 | 0.51 | 0.98 | 0.51 | 0.96 |
| 5.75 | 1.03 | 0.68 | 1.16 | 1.21 | 1.04 | 0.89 | 0 | 0.16 | 0 | 0.95 | 0.81 | 0 | 0.16 | 0.79 | 0.54 | 0 | 1.11 | 0.61 | 0.63 | 0.69 | 0.93 |
| 5.85 | 1.06 | 0.76 | 1.17 | 1.24 | 1.08 | 0.91 | 0 | 0 | 0.15 | 1.08 | 0.95 | 0 | 0.15 | 0.77 | 0.61 | 0 | 0.92 | 0.70 | 0.31 | 0.69 | 0.90 |
| 5.95 | 1.01 | 0.82 | 1.07 | 1.15 | 1.09 | 0.95 | 0 | 0 | 0.45 | 0.74 | 0.88 | 0.30 | 0.30 | 1.63 | 0.76 | 0.29 | 0.75 | 0.71 | 0.59 | 0.62 | 0.90 |

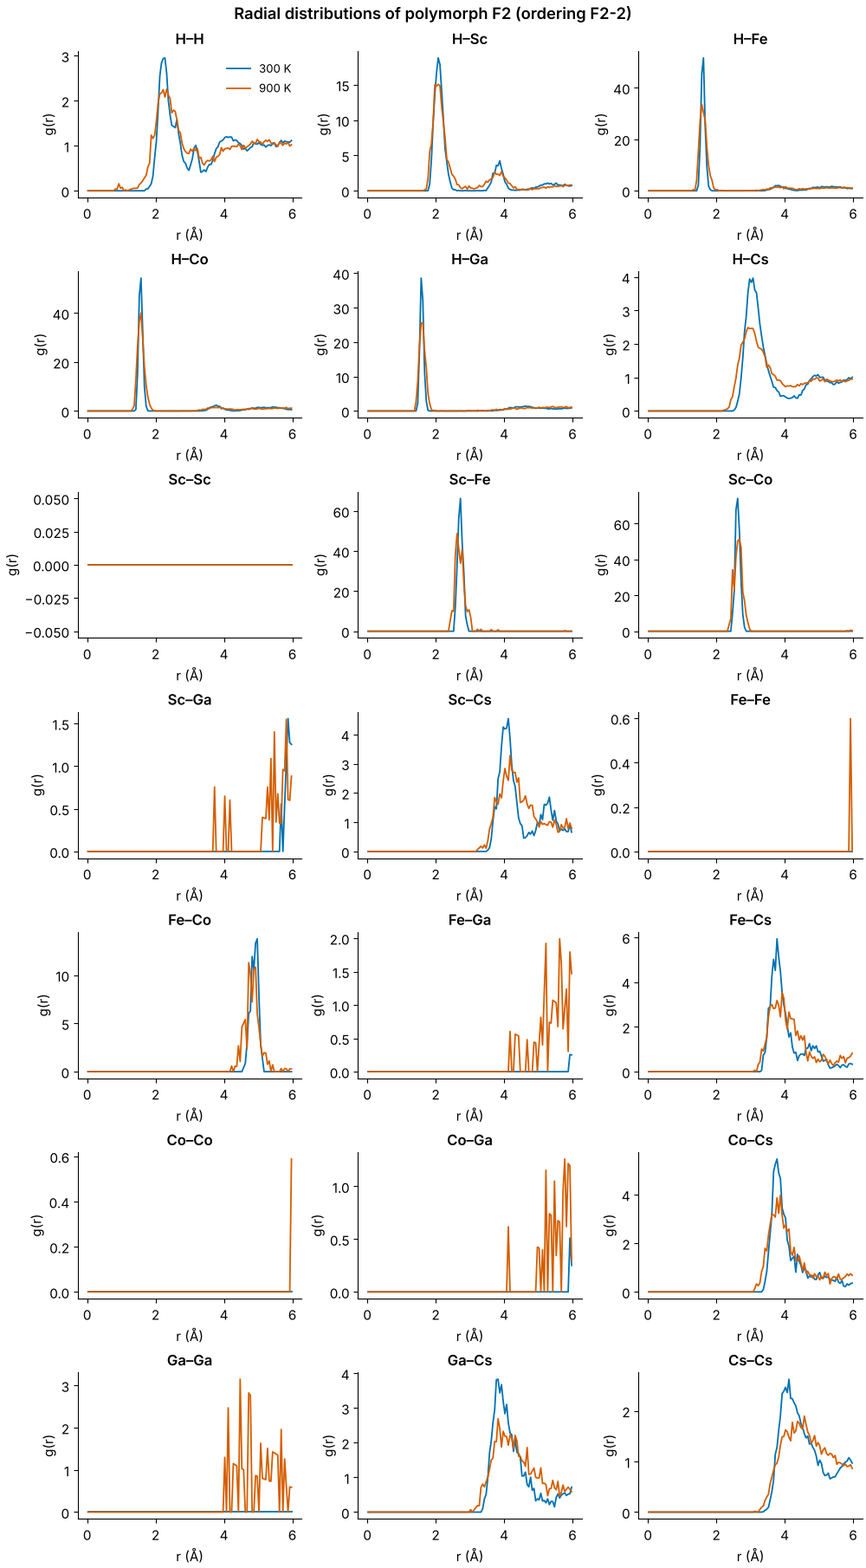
The radial distribution of each pair of elements in polymorph F2 (ordering F2-2), at 300 and 900 K.

The number of neighbours is the integral of 4πr²ρ g(r) out to the minimum after the first peak, on the finer steps. A peak under 0.8 doesn't count, and a pair is left out unless g(r), smoothed, then falls to under 1 and under 0.6 of the peak within the range gathered.

| T (K) | Pair | Peak (Å) | Height | Minimum (Å) | Of the second round the first | Of the first round the second |
| --- | --- | --- | --- | --- | --- | --- |
| 300 | H–H | 2.27 | 2.9 | 3.00 | 2.81 | 2.81 |
| 450 | H–H | 2.27 | 2.8 | 3.50 | 3.80 | 3.80 |
| 600 | H–H | 2.18 | 2.5 | 3.50 | 3.76 | 3.76 |
| 750 | H–H | 2.27 | 2.4 | 3.50 | 3.79 | 3.79 |
| 900 | H–H | 2.33 | 2.3 | 3.45 | 3.71 | 3.71 |
| 300 | H–Sc | 2.08 | 18.8 | 3.05 | 0.29 | 8.00 |
| 450 | H–Sc | 2.08 | 18.2 | 3.15 | 0.29 | 8.00 |
| 600 | H–Sc | 2.02 | 17.4 | 3.10 | 0.29 | 8.00 |
| 750 | H–Sc | 2.02 | 18.0 | 3.20 | 0.29 | 8.04 |
| 900 | H–Sc | 2.08 | 15.1 | 3.15 | 0.29 | 8.02 |
| 300 | H–Fe | 1.62 | 51.6 | 2.00 | 0.21 | 6.00 |
| 450 | H–Fe | 1.62 | 44.8 | 2.10 | 0.21 | 6.00 |
| 600 | H–Fe | 1.58 | 43.8 | 2.10 | 0.21 | 6.00 |
| 750 | H–Fe | 1.58 | 38.5 | 2.20 | 0.21 | 6.00 |
| 900 | H–Fe | 1.58 | 33.6 | 2.35 | 0.21 | 6.01 |
| 300 | H–Co | 1.58 | 54.3 | 1.95 | 0.21 | 6.00 |
| 450 | H–Co | 1.53 | 43.6 | 2.05 | 0.21 | 6.00 |
| 600 | H–Co | 1.58 | 43.4 | 2.05 | 0.21 | 6.00 |
| 750 | H–Co | 1.53 | 42.5 | 2.10 | 0.21 | 6.00 |
| 900 | H–Co | 1.58 | 40.1 | 2.30 | 0.21 | 6.00 |
| 300 | H–Ga | 1.58 | 38.6 | 1.95 | 0.14 | 4.00 |
| 450 | H–Ga | 1.58 | 37.3 | 2.00 | 0.14 | 4.00 |
| 600 | H–Ga | 1.58 | 29.9 | 2.05 | 0.14 | 4.00 |
| 750 | H–Ga | 1.58 | 29.3 | 2.15 | 0.14 | 4.00 |
| 900 | H–Ga | 1.62 | 25.6 | 2.35 | 0.14 | 4.00 |
| 300 | H–Cs | 3.08 | 4.0 | 4.15 | 4.60 | 8.05 |
| 450 | H–Cs | 3.03 | 3.5 | 4.20 | 4.56 | 7.99 |
| 600 | H–Cs | 2.98 | 3.0 | 4.20 | 4.42 | 7.74 |
| 750 | H–Cs | 3.08 | 2.7 | 4.25 | 4.25 | 7.43 |
| 900 | H–Cs | 2.93 | 2.5 | 4.25 | 4.08 | 7.15 |
| 300 | Sc–Fe | 2.73 | 66.4 | 3.10 | 1.00 | 1.00 |
| 450 | Sc–Fe | 2.68 | 61.2 | 3.10 | 1.00 | 1.00 |
| 600 | Sc–Fe | 2.68 | 56.2 | 3.35 | 1.00 | 1.00 |
| 750 | Sc–Fe | 2.68 | 55.4 | 3.25 | 1.00 | 1.00 |
| 900 | Sc–Fe | 2.62 | 48.8 | 3.50 | 0.99 | 0.99 |
| 300 | Sc–Co | 2.62 | 74.1 | 3.00 | 1.00 | 1.00 |
| 450 | Sc–Co | 2.62 | 78.4 | 3.10 | 1.00 | 1.00 |
| 600 | Sc–Co | 2.58 | 66.4 | 3.10 | 1.00 | 1.00 |
| 750 | Sc–Co | 2.58 | 52.1 | 3.15 | 1.00 | 1.00 |
| 900 | Sc–Co | 2.68 | 51.4 | 3.15 | 1.00 | 1.00 |
| 300 | Sc–Cs | 4.12 | 4.5 | 4.70 | 6.93 | 0.43 |
| 450 | Sc–Cs | 4.03 | 4.7 | 4.75 | 6.97 | 0.44 |
| 600 | Sc–Cs | 4.08 | 4.1 | 4.85 | 6.86 | 0.43 |
| 750 | Sc–Cs | 4.17 | 3.5 | 5.50 | 9.56 | 0.60 |
| 900 | Sc–Cs | 4.17 | 3.3 | 5.65 | 9.89 | 0.62 |
| 300 | Fe–Co | 4.98 | 13.8 | 5.30 | 1.00 | 1.00 |
| 450 | Fe–Co | 4.88 | 18.0 | 5.40 | 1.00 | 1.00 |
| 600 | Fe–Co | 4.88 | 13.7 | 5.50 | 1.00 | 1.00 |
| 750 | Fe–Co | 4.83 | 12.2 | 5.60 | 1.00 | 1.00 |
| 900 | Fe–Co | 4.73 | 11.3 | 5.60 | 1.00 | 1.00 |
| 300 | Fe–Cs | 3.78 | 5.9 | 5.40 | 10.08 | 0.63 |
| 450 | Fe–Cs | 3.83 | 5.7 | 5.65 | 10.07 | 0.63 |
| 600 | Fe–Cs | 3.88 | 4.1 | 5.40 | 9.11 | 0.57 |
| 750 | Fe–Cs | 3.88 | 4.0 | 5.55 | 9.04 | 0.57 |
| 900 | Fe–Cs | 3.93 | 3.5 | 5.45 | 8.37 | 0.52 |
| 300 | Co–Cs | 3.78 | 5.5 | 5.80 | 10.61 | 0.66 |
| 450 | Co–Cs | 3.83 | 5.1 | 5.70 | 9.97 | 0.62 |
| 600 | Co–Cs | 3.83 | 4.6 | 5.30 | 8.30 | 0.52 |
| 750 | Co–Cs | 3.73 | 4.2 | 5.30 | 8.08 | 0.51 |
| 900 | Co–Cs | 3.88 | 4.0 | 5.35 | 8.23 | 0.51 |
| 900 | Ga–Ga | 4.73 | 2.8 | 4.95 | 0.17 | 0.17 |
| 300 | Ga–Cs | 3.83 | 3.8 | 5.45 | 9.11 | 0.57 |
| 450 | Ga–Cs | 3.78 | 3.5 | 5.20 | 8.30 | 0.52 |
| 600 | Ga–Cs | 4.03 | 3.3 | 5.25 | 8.42 | 0.53 |
| 750 | Ga–Cs | 3.93 | 3.3 | 5.60 | 9.14 | 0.57 |
| 900 | Ga–Cs | 3.83 | 2.7 | 5.70 | 9.21 | 0.58 |
| 300 | Cs–Cs | 4.12 | 2.6 | 5.40 | 8.94 | 8.94 |
| 450 | Cs–Cs | 4.17 | 2.4 | 5.45 | 8.88 | 8.88 |
| 600 | Cs–Cs | 4.17 | 2.3 | 5.55 | 9.23 | 9.23 |

#### Vibrational spectra

Each element's spectrum is the power of the Fourier transform of its velocities, in overlapping windows of 4 ps, with the frequencies corrected for the time step. For comparison the 1152 harmonic modes of the same box were found at 0 K by finite displacements, up to 55.6 THz, and none is imaginary beyond 0.3i THz. The difference between the two is from expansion and anharmonic motion.

The spectrum of H in 1/THz, smoothed by a Gaussian of σ = 0.60 THz, up to 63.5 THz and without the empty rows:

| THz | Harmonic | 300 K | 450 K | 600 K | 750 K | 900 K |
| --- | --- | --- | --- | --- | --- | --- |
| 0.50 | 0.001 | 0.002 | 0.002 | 0.002 | 0.004 | 0.005 |
| 1.50 | 0.002 | 0.003 | 0.004 | 0.004 | 0.007 | 0.008 |
| 2.50 | 0.002 | 0.004 | 0.005 | 0.006 | 0.009 | 0.011 |
| 3.50 | 0.002 | 0.005 | 0.006 | 0.007 | 0.011 | 0.013 |
| 4.50 | 0.003 | 0.006 | 0.006 | 0.008 | 0.013 | 0.015 |
| 5.50 | 0.008 | 0.007 | 0.007 | 0.009 | 0.015 | 0.017 |
| 6.50 | 0.003 | 0.010 | 0.011 | 0.013 | 0.018 | 0.021 |
| 7.50 | 0.011 | 0.014 | 0.016 | 0.018 | 0.023 | 0.023 |
| 8.50 | 0.026 | 0.018 | 0.022 | 0.023 | 0.026 | 0.026 |
| 9.50 | 0.021 | 0.024 | 0.026 | 0.028 | 0.029 | 0.027 |
| 10.50 | 0.027 | 0.031 | 0.029 | 0.033 | 0.031 | 0.030 |
| 11.50 | 0.031 | 0.032 | 0.032 | 0.037 | 0.033 | 0.033 |
| 12.50 | 0.028 | 0.036 | 0.036 | 0.038 | 0.035 | 0.034 |
| 13.50 | 0.029 | 0.040 | 0.040 | 0.040 | 0.036 | 0.035 |
| 14.50 | 0.036 | 0.042 | 0.041 | 0.040 | 0.035 | 0.034 |
| 15.50 | 0.043 | 0.040 | 0.039 | 0.038 | 0.034 | 0.034 |
| 16.50 | 0.045 | 0.041 | 0.038 | 0.036 | 0.034 | 0.034 |
| 17.50 | 0.037 | 0.040 | 0.036 | 0.035 | 0.034 | 0.035 |
| 18.50 | 0.043 | 0.037 | 0.034 | 0.035 | 0.034 | 0.034 |
| 19.50 | 0.050 | 0.036 | 0.035 | 0.035 | 0.034 | 0.035 |
| 20.50 | 0.039 | 0.038 | 0.036 | 0.036 | 0.036 | 0.037 |
| 21.50 | 0.046 | 0.043 | 0.042 | 0.040 | 0.040 | 0.040 |
| 22.50 | 0.042 | 0.054 | 0.050 | 0.045 | 0.042 | 0.040 |
| 23.50 | 0.052 | 0.052 | 0.045 | 0.041 | 0.037 | 0.034 |
| 24.50 | 0.054 | 0.041 | 0.036 | 0.034 | 0.030 | 0.028 |
| 25.50 | 0.032 | 0.025 | 0.025 | 0.024 | 0.023 | 0.023 |
| 26.50 | 0.022 | 0.016 | 0.019 | 0.018 | 0.019 | 0.018 |
| 27.50 | 0.013 | 0.013 | 0.016 | 0.015 | 0.015 | 0.015 |
| 28.50 | 0.006 | 0.012 | 0.013 | 0.012 | 0.013 | 0.013 |
| 29.50 | 0.008 | 0.010 | 0.010 | 0.011 | 0.011 | 0.011 |
| 30.50 | 0.006 | 0.010 | 0.008 | 0.010 | 0.010 | 0.010 |
| 31.50 | 0.014 | 0.006 | 0.007 | 0.008 | 0.009 | 0.009 |
| 32.50 | 0.006 | 0.005 | 0.006 | 0.007 | 0.008 | 0.008 |
| 33.50 | 0.000 | 0.005 | 0.006 | 0.006 | 0.006 | 0.007 |
| 34.50 | 0.005 | 0.006 | 0.006 | 0.006 | 0.006 | 0.006 |
| 35.50 | 0.006 | 0.005 | 0.005 | 0.005 | 0.005 | 0.006 |
| 36.50 | 0.001 | 0.005 | 0.005 | 0.004 | 0.005 | 0.005 |
| 37.50 | 0.004 | 0.005 | 0.005 | 0.004 | 0.004 | 0.005 |
| 38.50 | 0.007 | 0.004 | 0.004 | 0.003 | 0.004 | 0.005 |
| 39.50 | 0.001 | 0.002 | 0.003 | 0.003 | 0.004 | 0.005 |
| 40.50 | 0.000 | 0.002 | 0.003 | 0.004 | 0.005 | 0.006 |
| 41.50 | 0.000 | 0.003 | 0.004 | 0.005 | 0.006 | 0.007 |
| 42.50 | 0.000 | 0.005 | 0.007 | 0.007 | 0.008 | 0.007 |
| 43.50 | 0.004 | 0.008 | 0.009 | 0.009 | 0.009 | 0.009 |
| 44.50 | 0.012 | 0.010 | 0.011 | 0.011 | 0.011 | 0.010 |
| 45.50 | 0.012 | 0.011 | 0.012 | 0.011 | 0.011 | 0.010 |
| 46.50 | 0.013 | 0.011 | 0.012 | 0.011 | 0.011 | 0.010 |
| 47.50 | 0.016 | 0.011 | 0.012 | 0.010 | 0.010 | 0.010 |
| 48.50 | 0.012 | 0.011 | 0.013 | 0.011 | 0.011 | 0.011 |
| 49.50 | 0.012 | 0.012 | 0.015 | 0.013 | 0.012 | 0.012 |
| 50.50 | 0.012 | 0.013 | 0.016 | 0.015 | 0.013 | 0.013 |
| 51.50 | 0.015 | 0.014 | 0.015 | 0.016 | 0.013 | 0.013 |
| 52.50 | 0.024 | 0.017 | 0.015 | 0.015 | 0.013 | 0.012 |
| 53.50 | 0.020 | 0.016 | 0.015 | 0.013 | 0.011 | 0.010 |
| 54.50 | 0.019 | 0.012 | 0.011 | 0.010 | 0.009 | 0.007 |
| 55.50 | 0.014 | 0.008 | 0.007 | 0.007 | 0.006 | 0.005 |
| 56.50 | 0.003 | 0.003 | 0.003 | 0.004 | 0.004 | 0.004 |
| 57.50 | 0.000 | 0.001 | 0.001 | 0.002 | 0.002 | 0.003 |
| 58.50 | 0.000 | 0.001 | 0.001 | 0.001 | 0.002 | 0.002 |
| 59.50 | 0.000 | 0.000 | 0.001 | 0.001 | 0.001 | 0.001 |
| 60.50 | 0.000 | 0.000 | 0.000 | 0.001 | 0.001 | 0.001 |
| 61.50 | 0.000 | 0.000 | 0.000 | 0.001 | 0.001 | 0.001 |
| 62.50 | 0.000 | 0.000 | 0.000 | 0.000 | 0.001 | 0.001 |
| 63.50 | 0.000 | 0.000 | 0.000 | 0.000 | 0.000 | 0.001 |

The spectrum of Sc in 1/THz, smoothed by a Gaussian of σ = 0.60 THz, up to 63.5 THz and without the empty rows:

| THz | Harmonic | 300 K | 450 K | 600 K | 750 K | 900 K |
| --- | --- | --- | --- | --- | --- | --- |
| 0.50 | 0.024 | 0.023 | 0.033 | 0.034 | 0.040 | 0.049 |
| 1.50 | 0.040 | 0.041 | 0.054 | 0.060 | 0.067 | 0.074 |
| 2.50 | 0.074 | 0.079 | 0.088 | 0.096 | 0.096 | 0.110 |
| 3.50 | 0.117 | 0.113 | 0.118 | 0.138 | 0.133 | 0.137 |
| 4.50 | 0.115 | 0.154 | 0.148 | 0.143 | 0.137 | 0.119 |
| 5.50 | 0.151 | 0.116 | 0.091 | 0.083 | 0.080 | 0.081 |
| 6.50 | 0.087 | 0.101 | 0.074 | 0.094 | 0.120 | 0.110 |
| 7.50 | 0.111 | 0.131 | 0.134 | 0.139 | 0.138 | 0.132 |
| 8.50 | 0.153 | 0.137 | 0.142 | 0.098 | 0.075 | 0.067 |
| 9.50 | 0.053 | 0.031 | 0.032 | 0.027 | 0.024 | 0.022 |
| 10.50 | 0.005 | 0.008 | 0.010 | 0.012 | 0.012 | 0.013 |
| 11.50 | 0.006 | 0.006 | 0.008 | 0.009 | 0.009 | 0.010 |
| 12.50 | 0.004 | 0.006 | 0.008 | 0.008 | 0.008 | 0.008 |
| 13.50 | 0.005 | 0.006 | 0.007 | 0.006 | 0.006 | 0.007 |
| 14.50 | 0.004 | 0.006 | 0.006 | 0.005 | 0.005 | 0.005 |
| 15.50 | 0.005 | 0.004 | 0.004 | 0.004 | 0.004 | 0.004 |
| 16.50 | 0.007 | 0.003 | 0.003 | 0.003 | 0.003 | 0.004 |
| 17.50 | 0.003 | 0.002 | 0.002 | 0.003 | 0.003 | 0.003 |
| 18.50 | 0.001 | 0.001 | 0.002 | 0.002 | 0.003 | 0.003 |
| 19.50 | 0.001 | 0.001 | 0.001 | 0.002 | 0.002 | 0.002 |
| 20.50 | 0.001 | 0.002 | 0.002 | 0.002 | 0.002 | 0.002 |
| 21.50 | 0.002 | 0.002 | 0.002 | 0.002 | 0.001 | 0.002 |
| 22.50 | 0.002 | 0.001 | 0.001 | 0.001 | 0.001 | 0.001 |
| 23.50 | 0.001 | 0.001 | 0.001 | 0.001 | 0.001 | 0.001 |
| 24.50 | 0.000 | 0.001 | 0.001 | 0.001 | 0.001 | 0.001 |
| 25.50 | 0.000 | 0.000 | 0.001 | 0.001 | 0.001 | 0.001 |
| 26.50 | 0.000 | 0.000 | 0.001 | 0.001 | 0.001 | 0.001 |
| 27.50 | 0.001 | 0.001 | 0.001 | 0.001 | 0.001 | 0.001 |
| 28.50 | 0.001 | 0.001 | 0.002 | 0.002 | 0.002 | 0.002 |
| 29.50 | 0.001 | 0.002 | 0.002 | 0.002 | 0.002 | 0.002 |
| 30.50 | 0.002 | 0.003 | 0.002 | 0.002 | 0.002 | 0.002 |
| 31.50 | 0.005 | 0.002 | 0.002 | 0.002 | 0.002 | 0.002 |
| 32.50 | 0.002 | 0.001 | 0.002 | 0.002 | 0.002 | 0.002 |
| 33.50 | 0.000 | 0.002 | 0.002 | 0.002 | 0.001 | 0.002 |
| 34.50 | 0.003 | 0.002 | 0.002 | 0.001 | 0.001 | 0.001 |
| 35.50 | 0.003 | 0.002 | 0.002 | 0.001 | 0.001 | 0.001 |
| 36.50 | 0.000 | 0.001 | 0.001 | 0.001 | 0.001 | 0.001 |
| 37.50 | 0.001 | 0.001 | 0.001 | 0.001 | 0.001 | 0.001 |
| 38.50 | 0.002 | 0.001 | 0.001 | 0.000 | 0.000 | 0.000 |

The spectrum of Fe in 1/THz, smoothed by a Gaussian of σ = 0.60 THz, up to 63.5 THz and without the empty rows:

| THz | Harmonic | 300 K | 450 K | 600 K | 750 K | 900 K |
| --- | --- | --- | --- | --- | --- | --- |
| 0.50 | 0.031 | 0.027 | 0.047 | 0.046 | 0.066 | 0.076 |
| 1.50 | 0.051 | 0.054 | 0.080 | 0.090 | 0.125 | 0.134 |
| 2.50 | 0.116 | 0.135 | 0.170 | 0.194 | 0.215 | 0.221 |
| 3.50 | 0.303 | 0.300 | 0.283 | 0.255 | 0.197 | 0.198 |
| 4.50 | 0.211 | 0.212 | 0.157 | 0.141 | 0.110 | 0.104 |
| 5.50 | 0.080 | 0.071 | 0.051 | 0.051 | 0.049 | 0.048 |
| 6.50 | 0.043 | 0.052 | 0.039 | 0.049 | 0.059 | 0.047 |
| 7.50 | 0.050 | 0.046 | 0.041 | 0.050 | 0.055 | 0.040 |
| 8.50 | 0.027 | 0.024 | 0.030 | 0.026 | 0.023 | 0.020 |
| 9.50 | 0.009 | 0.007 | 0.008 | 0.009 | 0.009 | 0.009 |
| 10.50 | 0.001 | 0.003 | 0.004 | 0.005 | 0.006 | 0.006 |
| 11.50 | 0.002 | 0.002 | 0.003 | 0.004 | 0.005 | 0.005 |
| 12.50 | 0.002 | 0.003 | 0.004 | 0.004 | 0.004 | 0.005 |
| 13.50 | 0.001 | 0.003 | 0.003 | 0.004 | 0.004 | 0.004 |
| 14.50 | 0.001 | 0.002 | 0.003 | 0.003 | 0.003 | 0.004 |
| 15.50 | 0.001 | 0.002 | 0.003 | 0.003 | 0.003 | 0.003 |
| 16.50 | 0.003 | 0.002 | 0.002 | 0.003 | 0.003 | 0.003 |
| 17.50 | 0.002 | 0.002 | 0.002 | 0.003 | 0.003 | 0.003 |
| 18.50 | 0.001 | 0.002 | 0.002 | 0.002 | 0.002 | 0.003 |
| 19.50 | 0.002 | 0.002 | 0.002 | 0.002 | 0.002 | 0.003 |
| 20.50 | 0.004 | 0.002 | 0.003 | 0.003 | 0.002 | 0.002 |
| 21.50 | 0.003 | 0.003 | 0.003 | 0.003 | 0.002 | 0.002 |
| 22.50 | 0.002 | 0.003 | 0.003 | 0.002 | 0.002 | 0.002 |
| 23.50 | 0.004 | 0.002 | 0.003 | 0.001 | 0.001 | 0.001 |
| 24.50 | 0.003 | 0.001 | 0.002 | 0.001 | 0.001 | 0.001 |
| 25.50 | 0.001 | 0.001 | 0.001 | 0.001 | 0.001 | 0.001 |
| 26.50 | 0.000 | 0.000 | 0.001 | 0.001 | 0.001 | 0.001 |
| 27.50 | 0.001 | 0.000 | 0.001 | 0.001 | 0.001 | 0.001 |
| 28.50 | 0.001 | 0.000 | 0.001 | 0.001 | 0.001 | 0.001 |
| 29.50 | 0.000 | 0.001 | 0.001 | 0.001 | 0.001 | 0.001 |
| 30.50 | 0.000 | 0.001 | 0.001 | 0.001 | 0.001 | 0.001 |
| 31.50 | 0.001 | 0.000 | 0.001 | 0.001 | 0.001 | 0.001 |
| 32.50 | 0.000 | 0.000 | 0.001 | 0.000 | 0.000 | 0.001 |
| 33.50 | 0.000 | 0.000 | 0.000 | 0.000 | 0.000 | 0.001 |
| 34.50 | 0.000 | 0.000 | 0.000 | 0.000 | 0.000 | 0.001 |
| 35.50 | 0.000 | 0.000 | 0.000 | 0.000 | 0.001 | 0.001 |
| 36.50 | 0.000 | 0.000 | 0.001 | 0.001 | 0.001 | 0.001 |
| 37.50 | 0.000 | 0.000 | 0.001 | 0.001 | 0.001 | 0.001 |
| 38.50 | 0.000 | 0.000 | 0.001 | 0.001 | 0.001 | 0.001 |
| 39.50 | 0.000 | 0.001 | 0.001 | 0.001 | 0.001 | 0.001 |
| 40.50 | 0.000 | 0.001 | 0.001 | 0.001 | 0.002 | 0.002 |
| 41.50 | 0.000 | 0.001 | 0.002 | 0.002 | 0.002 | 0.002 |
| 42.50 | 0.000 | 0.003 | 0.004 | 0.003 | 0.003 | 0.002 |
| 43.50 | 0.003 | 0.004 | 0.004 | 0.003 | 0.003 | 0.003 |
| 44.50 | 0.010 | 0.004 | 0.005 | 0.004 | 0.003 | 0.002 |
| 45.50 | 0.007 | 0.004 | 0.005 | 0.004 | 0.003 | 0.002 |
| 46.50 | 0.006 | 0.004 | 0.005 | 0.003 | 0.002 | 0.002 |
| 47.50 | 0.007 | 0.003 | 0.003 | 0.002 | 0.002 | 0.002 |
| 48.50 | 0.001 | 0.001 | 0.002 | 0.002 | 0.001 | 0.001 |
| 49.50 | 0.000 | 0.001 | 0.001 | 0.001 | 0.001 | 0.001 |
| 50.50 | 0.000 | 0.000 | 0.001 | 0.001 | 0.001 | 0.001 |
| 51.50 | 0.000 | 0.000 | 0.000 | 0.001 | 0.001 | 0.001 |
| 52.50 | 0.000 | 0.000 | 0.000 | 0.000 | 0.000 | 0.001 |
| 53.50 | 0.000 | 0.000 | 0.000 | 0.000 | 0.000 | 0.001 |

The spectrum of Co in 1/THz, smoothed by a Gaussian of σ = 0.60 THz, up to 63.5 THz and without the empty rows:

| THz | Harmonic | 300 K | 450 K | 600 K | 750 K | 900 K |
| --- | --- | --- | --- | --- | --- | --- |
| 0.50 | 0.033 | 0.032 | 0.046 | 0.048 | 0.064 | 0.077 |
| 1.50 | 0.050 | 0.062 | 0.089 | 0.097 | 0.119 | 0.125 |
| 2.50 | 0.120 | 0.181 | 0.223 | 0.187 | 0.191 | 0.207 |
| 3.50 | 0.333 | 0.299 | 0.255 | 0.229 | 0.191 | 0.205 |
| 4.50 | 0.180 | 0.159 | 0.120 | 0.147 | 0.131 | 0.114 |
| 5.50 | 0.075 | 0.060 | 0.043 | 0.060 | 0.057 | 0.049 |
| 6.50 | 0.032 | 0.041 | 0.033 | 0.047 | 0.058 | 0.045 |
| 7.50 | 0.039 | 0.044 | 0.043 | 0.049 | 0.050 | 0.042 |
| 8.50 | 0.039 | 0.036 | 0.037 | 0.027 | 0.025 | 0.021 |
| 9.50 | 0.014 | 0.009 | 0.010 | 0.008 | 0.009 | 0.008 |
| 10.50 | 0.002 | 0.003 | 0.004 | 0.004 | 0.005 | 0.005 |
| 11.50 | 0.002 | 0.002 | 0.003 | 0.004 | 0.004 | 0.004 |
| 12.50 | 0.001 | 0.002 | 0.003 | 0.003 | 0.003 | 0.004 |
| 13.50 | 0.001 | 0.003 | 0.003 | 0.003 | 0.003 | 0.003 |
| 14.50 | 0.003 | 0.003 | 0.003 | 0.003 | 0.002 | 0.003 |
| 15.50 | 0.004 | 0.002 | 0.002 | 0.002 | 0.002 | 0.002 |
| 16.50 | 0.001 | 0.001 | 0.001 | 0.002 | 0.002 | 0.002 |
| 17.50 | 0.001 | 0.001 | 0.001 | 0.001 | 0.002 | 0.002 |
| 18.50 | 0.000 | 0.001 | 0.001 | 0.002 | 0.002 | 0.003 |
| 19.50 | 0.001 | 0.001 | 0.002 | 0.002 | 0.003 | 0.004 |
| 20.50 | 0.001 | 0.002 | 0.003 | 0.003 | 0.005 | 0.005 |
| 21.50 | 0.002 | 0.003 | 0.006 | 0.006 | 0.005 | 0.005 |
| 22.50 | 0.005 | 0.006 | 0.007 | 0.006 | 0.005 | 0.004 |
| 23.50 | 0.009 | 0.006 | 0.005 | 0.005 | 0.004 | 0.003 |
| 24.50 | 0.005 | 0.003 | 0.003 | 0.003 | 0.002 | 0.002 |
| 25.50 | 0.003 | 0.002 | 0.002 | 0.002 | 0.001 | 0.001 |
| 26.50 | 0.003 | 0.001 | 0.001 | 0.001 | 0.001 | 0.001 |
| 27.50 | 0.000 | 0.000 | 0.001 | 0.001 | 0.001 | 0.001 |
| 28.50 | 0.000 | 0.000 | 0.001 | 0.001 | 0.001 | 0.001 |
| 29.50 | 0.000 | 0.001 | 0.001 | 0.001 | 0.001 | 0.001 |
| 30.50 | 0.000 | 0.001 | 0.001 | 0.001 | 0.001 | 0.001 |
| 31.50 | 0.001 | 0.000 | 0.001 | 0.001 | 0.001 | 0.001 |
| 32.50 | 0.000 | 0.000 | 0.000 | 0.001 | 0.001 | 0.001 |
| 36.50 | 0.000 | 0.000 | 0.000 | 0.000 | 0.000 | 0.001 |
| 37.50 | 0.000 | 0.000 | 0.000 | 0.000 | 0.001 | 0.001 |
| 38.50 | 0.000 | 0.000 | 0.000 | 0.000 | 0.001 | 0.001 |
| 39.50 | 0.000 | 0.000 | 0.000 | 0.001 | 0.001 | 0.001 |
| 40.50 | 0.000 | 0.000 | 0.001 | 0.001 | 0.001 | 0.001 |
| 41.50 | 0.000 | 0.000 | 0.001 | 0.001 | 0.002 | 0.002 |
| 42.50 | 0.000 | 0.001 | 0.002 | 0.002 | 0.002 | 0.002 |
| 43.50 | 0.001 | 0.003 | 0.004 | 0.003 | 0.003 | 0.003 |
| 44.50 | 0.003 | 0.004 | 0.005 | 0.004 | 0.003 | 0.003 |
| 45.50 | 0.005 | 0.005 | 0.005 | 0.004 | 0.004 | 0.003 |
| 46.50 | 0.006 | 0.004 | 0.005 | 0.004 | 0.003 | 0.002 |
| 47.50 | 0.008 | 0.004 | 0.004 | 0.003 | 0.002 | 0.002 |
| 48.50 | 0.007 | 0.002 | 0.002 | 0.002 | 0.002 | 0.001 |
| 49.50 | 0.002 | 0.001 | 0.001 | 0.002 | 0.001 | 0.001 |
| 50.50 | 0.000 | 0.001 | 0.001 | 0.001 | 0.001 | 0.001 |
| 51.50 | 0.000 | 0.000 | 0.001 | 0.001 | 0.001 | 0.001 |
| 52.50 | 0.000 | 0.000 | 0.000 | 0.001 | 0.001 | 0.001 |
| 53.50 | 0.000 | 0.000 | 0.000 | 0.001 | 0.000 | 0.000 |
| 54.50 | 0.001 | 0.000 | 0.000 | 0.000 | 0.000 | 0.000 |

The spectrum of Ga in 1/THz, smoothed by a Gaussian of σ = 0.60 THz, up to 63.5 THz and without the empty rows:

| THz | Harmonic | 300 K | 450 K | 600 K | 750 K | 900 K |
| --- | --- | --- | --- | --- | --- | --- |
| 0.50 | 0.103 | 0.144 | 0.175 | 0.199 | 0.226 | 0.250 |
| 1.50 | 0.318 | 0.342 | 0.360 | 0.349 | 0.355 | 0.346 |
| 2.50 | 0.420 | 0.311 | 0.281 | 0.252 | 0.218 | 0.198 |
| 3.50 | 0.077 | 0.089 | 0.076 | 0.074 | 0.068 | 0.058 |
| 4.50 | 0.003 | 0.019 | 0.018 | 0.020 | 0.020 | 0.018 |
| 5.50 | 0.009 | 0.008 | 0.007 | 0.008 | 0.008 | 0.008 |
| 6.50 | 0.003 | 0.004 | 0.004 | 0.004 | 0.005 | 0.004 |
| 7.50 | 0.001 | 0.003 | 0.003 | 0.003 | 0.003 | 0.003 |
| 8.50 | 0.003 | 0.002 | 0.002 | 0.002 | 0.002 | 0.002 |
| 9.50 | 0.001 | 0.001 | 0.001 | 0.002 | 0.002 | 0.001 |
| 10.50 | 0.000 | 0.001 | 0.001 | 0.001 | 0.001 | 0.001 |
| 11.50 | 0.000 | 0.001 | 0.001 | 0.001 | 0.001 | 0.001 |
| 12.50 | 0.000 | 0.001 | 0.001 | 0.001 | 0.001 | 0.001 |
| 13.50 | 0.000 | 0.000 | 0.001 | 0.001 | 0.001 | 0.001 |
| 14.50 | 0.000 | 0.000 | 0.001 | 0.001 | 0.001 | 0.001 |
| 15.50 | 0.000 | 0.001 | 0.001 | 0.001 | 0.001 | 0.001 |
| 16.50 | 0.000 | 0.001 | 0.001 | 0.001 | 0.001 | 0.001 |
| 17.50 | 0.000 | 0.001 | 0.001 | 0.001 | 0.001 | 0.001 |
| 18.50 | 0.001 | 0.001 | 0.001 | 0.001 | 0.001 | 0.001 |
| 19.50 | 0.001 | 0.001 | 0.001 | 0.001 | 0.002 | 0.002 |
| 20.50 | 0.002 | 0.002 | 0.002 | 0.002 | 0.003 | 0.004 |
| 21.50 | 0.007 | 0.007 | 0.005 | 0.007 | 0.007 | 0.008 |
| 22.50 | 0.010 | 0.015 | 0.011 | 0.012 | 0.009 | 0.010 |
| 23.50 | 0.009 | 0.010 | 0.007 | 0.006 | 0.005 | 0.004 |
| 24.50 | 0.003 | 0.002 | 0.002 | 0.002 | 0.002 | 0.001 |
| 25.50 | 0.000 | 0.001 | 0.001 | 0.001 | 0.001 | 0.001 |
| 47.50 | 0.000 | 0.000 | 0.000 | 0.000 | 0.000 | 0.001 |
| 48.50 | 0.000 | 0.000 | 0.000 | 0.000 | 0.001 | 0.001 |
| 49.50 | 0.000 | 0.000 | 0.000 | 0.001 | 0.001 | 0.001 |
| 50.50 | 0.000 | 0.001 | 0.001 | 0.002 | 0.001 | 0.001 |
| 51.50 | 0.000 | 0.002 | 0.002 | 0.002 | 0.001 | 0.001 |
| 52.50 | 0.003 | 0.004 | 0.003 | 0.003 | 0.002 | 0.001 |
| 53.50 | 0.006 | 0.004 | 0.003 | 0.002 | 0.002 | 0.001 |
| 54.50 | 0.004 | 0.002 | 0.002 | 0.001 | 0.001 | 0.001 |
| 55.50 | 0.001 | 0.001 | 0.001 | 0.001 | 0.001 | 0.001 |

The spectrum of Cs in 1/THz, smoothed by a Gaussian of σ = 0.60 THz, up to 63.5 THz and without the empty rows:

| THz | Harmonic | 300 K | 450 K | 600 K | 750 K | 900 K |
| --- | --- | --- | --- | --- | --- | --- |
| 0.50 | 0.234 | 0.260 | 0.304 | 0.314 | 0.360 | 0.374 |
| 1.50 | 0.479 | 0.466 | 0.442 | 0.441 | 0.388 | 0.363 |
| 2.50 | 0.226 | 0.204 | 0.174 | 0.161 | 0.132 | 0.124 |
| 3.50 | 0.027 | 0.029 | 0.025 | 0.025 | 0.024 | 0.024 |
| 4.50 | 0.003 | 0.005 | 0.005 | 0.005 | 0.006 | 0.006 |
| 5.50 | 0.001 | 0.002 | 0.001 | 0.002 | 0.002 | 0.002 |
| 6.50 | 0.000 | 0.001 | 0.001 | 0.001 | 0.001 | 0.001 |
| 7.50 | 0.000 | 0.000 | 0.000 | 0.001 | 0.001 | 0.001 |
| 8.50 | 0.000 | 0.000 | 0.000 | 0.000 | 0.001 | 0.001 |

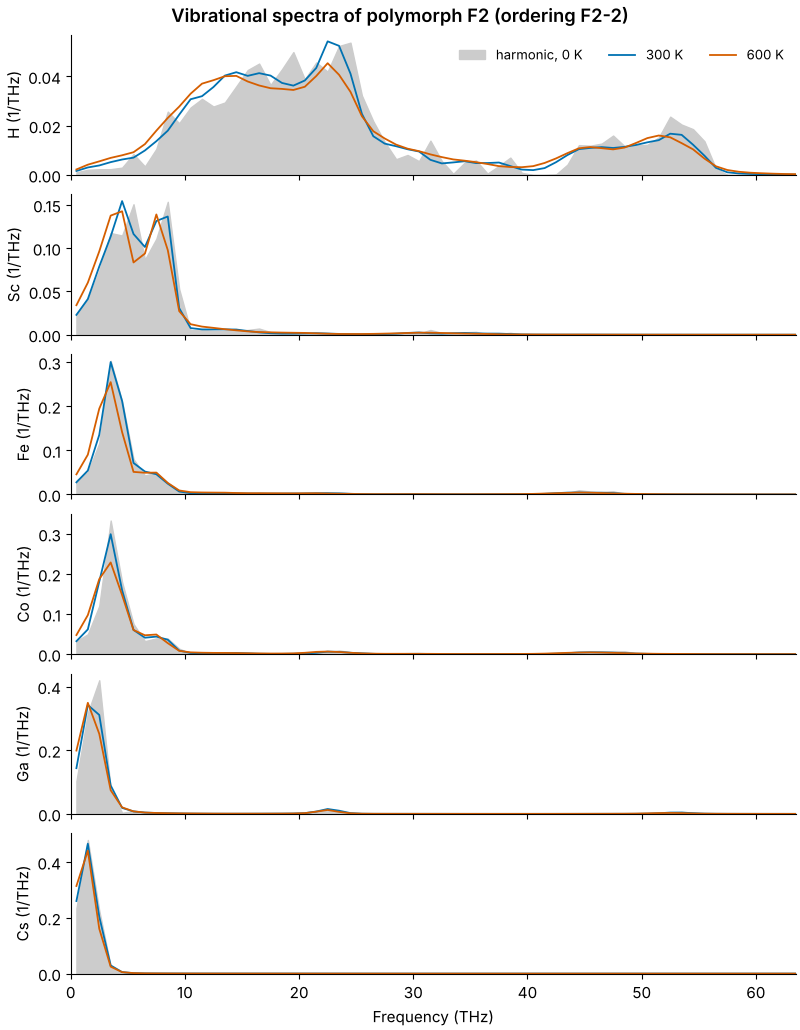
Each element's vibrational spectrum in polymorph F2 (ordering F2-2), from its velocities at 300 and 600 K, over the harmonic spectrum of the same box at 0 K (grey). Each curve has an area of 1.

Each element's mean frequency is the first moment of its spectrum before smoothing, from 0.2 THz to a quarter above the highest harmonic mode. Broad tails count in it, so it can rise while the peaks fall. The table has it in THz, with the error from the scatter between parts of the run, as a root mean square over the temperatures, and its change from the harmonic one.

| Element | Harmonic | 300 K | 450 K | 600 K | 750 K | 900 K |
| --- | --- | --- | --- | --- | --- | --- |
| H | 24.90 | 23.94 ± 0.16 (−3.8%) | 24.16 ± 0.16 (−3.0%) | 23.74 ± 0.16 (−4.7%) | 23.12 ± 0.16 (−7.2%) | 22.84 ± 0.16 (−8.3%) |
| Sc | 6.72 | 6.51 ± 0.13 (−3.3%) | 6.53 ± 0.13 (−2.9%) | 6.26 ± 0.13 (−6.9%) | 6.12 ± 0.13 (−9.1%) | 6.04 ± 0.13 (−10.1%) |
| Fe | 6.17 | 5.78 ± 0.15 (−6.3%) | 5.98 ± 0.15 (−3.2%) | 5.77 ± 0.15 (−6.5%) | 5.47 ± 0.15 (−11.4%) | 5.41 ± 0.15 (−12.3%) |
| Co | 6.29 | 5.81 ± 0.08 (−7.7%) | 6.09 ± 0.08 (−3.3%) | 6.12 ± 0.08 (−2.8%) | 5.88 ± 0.08 (−6.6%) | 5.49 ± 0.08 (−12.8%) |
| Ga | 3.47 | 3.68 ± 0.19 (+6.2%) | 3.26 ± 0.19 (−6.1%) | 3.38 ± 0.19 (−2.7%) | 3.10 ± 0.19 (−10.8%) | 3.11 ± 0.19 (−10.5%) |
| Cs | 1.54 | 1.52 ± 0.01 (−1.8%) | 1.40 ± 0.01 (−9.0%) | 1.39 ± 0.01 (−9.9%) | 1.29 ± 0.01 (−16.1%) | 1.27 ± 0.01 (−17.7%) |

### Over the orderings

Averaged over these orderings, with their spread and their mean error in quadrature, the volume at 300 K is 24.407 ± 0.079 Å³ per atom, the volume's expansion is 191 ± 38 × 10⁻⁶/K and the heat capacity is 3.33 ± 0.14 k per atom.

## The melt of Cs16ScGaFeCoH28

Classical molecular dynamics of the melt in a learned interatomic potential, with diffusion from mean squared displacements and viscosity from the Green–Kubo relation. A melt has no memory of a polymorph, so this holds for the composition. The box holds 384 atoms for 41 ps, so the melt cannot part into two liquids or lose a gas as a real one might, and diffusion in so small a box is somewhat too slow. The nuclei are classical, and the potential has no explicit electrons.

A box of 384 atoms was melted at 1311 K and drawn out into a cube. Copies were run at 1.05, 1.2 and 1.35 times 750 K, a working value that was set from the runs on polymorph F2 and is not a melting point. Each settled for 6 ps and was measured for 10 ps at zero pressure, and then ran for 25 ps at its mean volume with a weak thermostat. The time step was 0.8 fs.

A run is left out if it swelled to over 2.5 times the volume of the crystal at rest, as when something boils off, or if its volume drifted steadily by over 6% from the first three tenths of the measured stretch to the last three. So is any run hotter than one that swelled.

| T (K) | Volume over the crystal's | Drift (%) | Kept |
| --- | --- | --- | --- |
| 790 | 1.25 ± 0.02 | -2.7 | yes |
| 900 | 1.34 ± 0.01 | -1.3 | yes |
| 1010 | 1.41 ± 0.02 | 3.0 | yes |

At 1010 K the volume still changed by over 3%, so the values there are rough.

### Density and heat capacity

The enthalpy is measured from the crystal at rest, whose volume is 23.23 Å³ per atom. Errors are from five blocks, and are doubled, since a melt's blocks are correlated. The density is 1.66054 × 49.670/V, where 49.670 is the mean atomic mass.

| T set (K) | T found (K) | Enthalpy (meV/atom) | V (Å³/atom) | Density (g/cm³) |
| --- | --- | --- | --- | --- |
| 790 | 779 | 256.4 ± 1.2 | 28.97 ± 0.36 | 2.847 ± 0.035 |
| 900 | 900 | 305.3 ± 2.8 | 31.20 ± 0.23 | 2.643 ± 0.019 |
| 1010 | 1014 | 347.5 ± 4.3 | 32.78 ± 0.53 | 2.516 ± 0.041 |

A melt that is still settling, or boiling, shows a drift. These are successive tenths of each measured stretch, as the enthalpy and V.

| Tenth | 790 K | 900 K | 1010 K |
| --- | --- | --- | --- |
| 1 | 256.7, 29.68 | 308.4, 31.94 | 348.1, 32.22 |
| 2 | 253.7, 29.56 | 308.7, 31.28 | 348.4, 32.68 |
| 3 | 256.4, 29.23 | 307.6, 31.22 | 345.7, 32.88 |
| 4 | 258.5, 28.88 | 309.7, 30.84 | 339.8, 32.75 |
| 5 | 259.2, 28.93 | 307.7, 31.02 | 339.6, 32.23 |
| 6 | 251.7, 28.80 | 300.8, 31.57 | 345.5, 31.99 |
| 7 | 259.1, 28.59 | 307.7, 30.97 | 346.3, 32.34 |
| 8 | 257.5, 28.65 | 296.0, 31.22 | 354.0, 33.32 |
| 9 | 254.4, 28.66 | 299.7, 30.93 | 358.6, 33.95 |
| 10 | 256.7, 28.74 | 307.2, 31.04 | 348.9, 33.46 |

A straight line's slope is Σ (T − T̄) y / Σ (T − T̄)², with the temperatures found, and its error is from the points' errors or their scatter, whichever is larger. With y = ln V the expansion is 14.55/27621 = 527 ± 86 × 10⁻⁶/K, and with y the enthalpy the heat capacity is 10710/27621 = 0.3878 meV/K per atom, or 4.50 ± 0.22 k.

### Structure

g(r) is the density of one element's atoms at a distance r from another's, over their mean density. It was gathered in steps of 0.05 Å, and is printed in steps of 0.1 Å from the first that isn't empty.

At 790 K:

| r (Å) | H–H | H–Sc | H–Fe | H–Co | H–Ga | H–Cs | Sc–Sc | Sc–Fe | Sc–Co | Sc–Ga | Sc–Cs | Fe–Fe | Fe–Co | Fe–Ga | Fe–Cs | Co–Co | Co–Ga | Co–Cs | Ga–Ga | Ga–Cs | Cs–Cs |
| --- | --- | --- | --- | --- | --- | --- | --- | --- | --- | --- | --- | --- | --- | --- | --- | --- | --- | --- | --- | --- | --- |
| 0.65 | 0.09 | 0 | 0 | 0 | 0 | 0 | 0 | 0 | 0 | 0 | 0 | 0 | 0 | 0 | 0 | 0 | 0 | 0 | 0 | 0 | 0 |
| 0.75 | 2.74 | 0 | 0 | 0 | 0 | 0 | 0 | 0 | 0 | 0 | 0 | 0 | 0 | 0 | 0 | 0 | 0 | 0 | 0 | 0 | 0 |
| 0.85 | 0.29 | 0 | 0 | 0 | 0 | 0 | 0 | 0 | 0 | 0 | 0 | 0 | 0 | 0 | 0 | 0 | 0 | 0 | 0 | 0 | 0 |
| 0.95 | 0.04 | 0 | 0 | 0 | 0 | 0 | 0 | 0 | 0 | 0 | 0 | 0 | 0 | 0 | 0 | 0 | 0 | 0 | 0 | 0 | 0 |
| 1.05 | 0.05 | 0 | 0 | 0 | 0 | 0 | 0 | 0 | 0 | 0 | 0 | 0 | 0 | 0 | 0 | 0 | 0 | 0 | 0 | 0 | 0 |
| 1.15 | 0.04 | 0 | 0 | 0 | 0 | 0 | 0 | 0 | 0 | 0 | 0 | 0 | 0 | 0 | 0 | 0 | 0 | 0 | 0 | 0 | 0 |
| 1.25 | 0.01 | 0 | 0 | 0 | 0 | 0 | 0 | 0 | 0 | 0 | 0 | 0 | 0 | 0 | 0 | 0 | 0 | 0 | 0 | 0 | 0 |
| 1.35 | 0.04 | 0 | 0.25 | 1.75 | 0.08 | 0 | 0 | 0 | 0 | 0 | 0 | 0 | 0 | 0 | 0 | 0 | 0 | 0 | 0 | 0 | 0 |
| 1.45 | 0.04 | 0 | 3.41 | 20.54 | 4.68 | 0 | 0 | 0 | 0 | 0 | 0 | 0 | 0 | 0 | 0 | 0 | 0 | 0 | 0 | 0 | 0 |
| 1.55 | 0.07 | 0 | 14.33 | 39.71 | 25.19 | 0 | 0 | 0 | 0 | 0 | 0 | 0 | 0 | 0 | 0 | 0 | 0 | 0 | 0 | 0 | 0 |
| 1.65 | 0.15 | 0.06 | 21.16 | 25.67 | 22.67 | 0 | 0 | 0 | 0 | 0 | 0 | 0 | 0 | 0 | 0 | 0 | 0 | 0 | 0 | 0 | 0 |
| 1.75 | 0.24 | 1.08 | 16.87 | 6.36 | 7.29 | 0 | 0 | 0 | 0 | 0 | 0 | 0 | 0 | 0 | 0 | 0 | 0 | 0 | 0 | 0 | 0 |
| 1.85 | 0.59 | 5.80 | 7.06 | 1.44 | 0.93 | 0 | 0 | 0 | 0 | 0 | 0 | 0 | 0 | 0 | 0 | 0 | 0 | 0 | 0 | 0 | 0 |
| 1.95 | 0.92 | 13.65 | 2.23 | 0.29 | 0.11 | 0 | 0 | 0 | 0 | 0 | 0 | 0 | 0 | 0 | 0 | 0 | 0 | 0 | 0 | 0 | 0 |
| 2.05 | 1.39 | 16.72 | 0.62 | 0.04 | 0 | 0 | 0 | 0 | 0 | 0 | 0 | 0 | 0 | 0 | 0 | 0 | 0 | 0 | 0 | 0 | 0 |
| 2.15 | 1.72 | 11.76 | 0.15 | 0 | 0 | 0 | 0 | 0 | 0 | 0 | 0 | 0 | 0 | 0 | 0 | 0 | 0 | 0 | 0 | 0 | 0 |
| 2.25 | 1.84 | 8.01 | 0.06 | 0 | 0 | 0.01 | 0 | 0 | 0 | 0 | 0 | 0 | 0 | 0 | 0 | 0 | 0 | 0 | 0 | 0 | 0 |
| 2.35 | 1.88 | 3.95 | 0 | 0 | 0 | 0.07 | 0 | 0.81 | 0.39 | 0 | 0 | 0 | 0 | 0 | 0 | 0 | 0 | 0 | 0 | 0 | 0 |
| 2.45 | 1.74 | 2.25 | 0.01 | 0 | 0 | 0.26 | 0 | 5.47 | 16.27 | 0 | 0 | 0 | 0 | 0 | 0 | 0 | 0 | 0 | 0 | 0 | 0 |
| 2.55 | 1.62 | 1.24 | 0 | 0.01 | 0 | 0.68 | 0 | 18.53 | 41.12 | 0 | 0 | 0 | 0 | 0 | 0 | 0 | 0 | 0 | 0 | 0 | 0 |
| 2.65 | 1.44 | 0.81 | 0.01 | 0 | 0.02 | 1.29 | 0 | 35.02 | 48.79 | 0 | 0 | 0 | 0 | 0 | 0 | 0 | 0 | 0 | 0 | 0 | 0 |
| 2.75 | 1.30 | 0.36 | 0.02 | 0 | 0.01 | 1.92 | 0 | 28.47 | 34.37 | 0 | 0 | 0 | 0 | 0 | 0 | 0 | 0 | 0 | 0 | 0 | 0 |
| 2.85 | 1.04 | 0.21 | 0.03 | 0 | 0.01 | 2.43 | 0 | 22.51 | 12.50 | 0 | 0 | 0 | 0 | 0 | 0 | 0 | 0 | 0 | 0 | 0 | 0 |
| 2.95 | 0.91 | 0.17 | 0.06 | 0 | 0.04 | 2.65 | 0 | 9.60 | 3.03 | 0 | 0 | 0 | 0 | 0 | 0.14 | 0 | 0 | 0 | 0 | 0 | 0 |
| 3.05 | 0.94 | 0.18 | 0.12 | 0.03 | 0.06 | 2.58 | 0 | 6.15 | 0.47 | 0 | 0 | 0 | 0 | 0 | 0.07 | 0 | 0 | 0.01 | 0 | 0.03 | 0 |
| 3.15 | 0.89 | 0.17 | 0.17 | 0.08 | 0.11 | 2.34 | 0 | 1.34 | 0.45 | 0 | 0.01 | 0 | 0 | 0 | 0.36 | 0 | 0 | 0.06 | 0 | 0.06 | 0 |
| 3.25 | 0.79 | 0.22 | 0.09 | 0.16 | 0.15 | 2.06 | 0 | 0.63 | 0 | 0 | 0.07 | 0 | 0.20 | 0 | 0.44 | 0 | 0 | 0.49 | 0 | 0.09 | 0.02 |
| 3.35 | 0.64 | 0.43 | 0.29 | 0.32 | 0.10 | 1.85 | 0 | 0.20 | 0 | 0 | 0.11 | 0 | 0 | 0 | 1.18 | 0 | 0 | 0.96 | 0 | 0.39 | 0.08 |
| 3.45 | 0.63 | 0.86 | 0.55 | 0.74 | 0.22 | 1.53 | 0 | 0 | 0 | 0 | 0.33 | 0 | 0 | 0 | 1.68 | 0 | 0 | 1.67 | 0 | 0.63 | 0.17 |
| 3.55 | 0.62 | 1.53 | 0.72 | 0.99 | 0.21 | 1.32 | 0 | 0.35 | 0 | 0 | 0.67 | 0 | 0 | 0 | 2.17 | 0 | 0 | 3.25 | 0 | 1.23 | 0.33 |
| 3.65 | 0.72 | 1.63 | 0.99 | 1.41 | 0.34 | 1.17 | 0 | 0.17 | 0 | 0 | 0.97 | 0 | 0 | 0 | 2.74 | 0 | 0 | 3.86 | 0 | 1.83 | 0.62 |
| 3.75 | 0.81 | 2.09 | 1.32 | 1.85 | 0.38 | 1.01 | 0 | 0.16 | 0 | 0.15 | 1.57 | 0 | 0 | 0 | 3.32 | 0 | 0 | 3.74 | 0 | 2.19 | 0.89 |
| 3.85 | 0.87 | 2.08 | 1.35 | 1.39 | 0.40 | 0.89 | 0 | 0 | 0 | 0 | 2.42 | 0 | 0 | 0 | 3.13 | 0 | 0 | 3.57 | 0 | 2.47 | 1.19 |
| 3.95 | 0.90 | 1.71 | 1.15 | 1.37 | 0.50 | 0.82 | 0 | 0.14 | 0 | 0 | 2.68 | 0 | 0 | 0 | 2.47 | 0 | 0 | 3.06 | 0.28 | 2.23 | 1.37 |
| 4.05 | 0.94 | 1.29 | 1.07 | 1.04 | 0.59 | 0.75 | 0 | 0 | 0 | 0 | 3.27 | 0 | 0 | 0 | 2.47 | 0 | 0 | 2.52 | 0.26 | 2.26 | 1.56 |
| 4.15 | 0.94 | 0.82 | 0.84 | 0.80 | 0.58 | 0.74 | 0 | 0 | 0 | 0 | 2.89 | 0 | 0 | 0 | 2.32 | 0 | 0 | 1.97 | 0.50 | 2.19 | 1.68 |
| 4.25 | 0.98 | 0.49 | 0.68 | 0.58 | 0.74 | 0.72 | 0 | 0 | 0 | 0 | 3.10 | 0 | 0.48 | 0 | 1.85 | 0 | 0 | 1.59 | 0.25 | 1.81 | 1.77 |
| 4.35 | 0.98 | 0.37 | 0.65 | 0.61 | 0.78 | 0.73 | 0 | 0 | 0 | 0 | 2.42 | 0 | 1.27 | 0 | 1.71 | 0 | 0 | 1.24 | 0.69 | 1.89 | 1.76 |
| 4.45 | 0.99 | 0.26 | 0.69 | 0.63 | 0.92 | 0.73 | 0 | 0 | 0 | 0.22 | 2.20 | 0 | 1.77 | 0 | 1.47 | 0 | 0.11 | 1.18 | 1.55 | 1.90 | 1.72 |
| 4.55 | 1.01 | 0.23 | 0.66 | 0.56 | 0.86 | 0.77 | 0 | 0.11 | 0 | 0.10 | 1.84 | 0.21 | 3.48 | 0.10 | 1.36 | 0 | 0.10 | 1.15 | 0.84 | 1.58 | 1.75 |
| 4.65 | 1.03 | 0.24 | 0.74 | 0.70 | 0.90 | 0.84 | 0 | 0 | 0 | 0.20 | 1.59 | 0 | 4.67 | 0.10 | 1.11 | 0 | 0.20 | 0.79 | 1.42 | 1.31 | 1.69 |
| 4.75 | 1.06 | 0.24 | 0.77 | 0.80 | 0.89 | 0.86 | 0 | 0.10 | 0 | 0.10 | 1.31 | 0 | 6.02 | 0.19 | 0.94 | 0 | 0 | 0.74 | 0.98 | 1.22 | 1.60 |
| 4.85 | 1.08 | 0.29 | 0.99 | 0.85 | 1.07 | 0.89 | 0 | 0 | 0 | 0 | 1.10 | 0 | 7.66 | 0.19 | 0.80 | 0 | 0.28 | 0.69 | 1.30 | 1.11 | 1.48 |
| 4.95 | 1.06 | 0.40 | 1.12 | 0.90 | 1.12 | 0.90 | 0 | 0.09 | 0 | 0.18 | 0.94 | 0.18 | 6.47 | 0.09 | 0.78 | 0 | 0.63 | 0.65 | 1.62 | 0.91 | 1.39 |
| 5.05 | 1.07 | 0.38 | 1.03 | 0.97 | 1.14 | 0.91 | 0 | 0 | 0 | 0.17 | 0.94 | 0 | 3.79 | 0.43 | 0.65 | 0 | 0.34 | 0.53 | 1.37 | 0.96 | 1.30 |
| 5.15 | 1.09 | 0.52 | 1.06 | 1.11 | 1.08 | 0.89 | 0 | 0 | 0 | 0.08 | 0.92 | 0.17 | 3.07 | 0.33 | 0.72 | 0 | 0.74 | 0.53 | 3.31 | 0.80 | 1.21 |
| 5.25 | 1.13 | 0.59 | 1.22 | 0.94 | 1.17 | 0.93 | 0.16 | 0 | 0 | 0.24 | 0.96 | 0.16 | 2.23 | 0.56 | 0.67 | 0.16 | 0.87 | 0.51 | 1.43 | 0.65 | 1.14 |
| 5.35 | 1.06 | 0.65 | 1.20 | 1.13 | 1.16 | 0.90 | 0 | 0.08 | 0 | 0.15 | 0.86 | 0.30 | 0.38 | 1.00 | 0.60 | 0 | 0.46 | 0.49 | 2.00 | 0.60 | 1.11 |
| 5.45 | 1.11 | 0.77 | 1.16 | 1.14 | 1.19 | 0.87 | 0 | 0.07 | 0 | 0.44 | 0.87 | 0.29 | 0.52 | 0.52 | 0.48 | 0.59 | 1.10 | 0.47 | 1.77 | 0.56 | 1.04 |
| 5.55 | 1.06 | 0.88 | 1.18 | 1.09 | 1.23 | 0.89 | 0.14 | 0 | 0 | 0.57 | 0.92 | 0.28 | 0.57 | 0.71 | 0.45 | 0.29 | 0.79 | 0.46 | 2.43 | 0.58 | 0.97 |
| 5.65 | 1.08 | 0.75 | 1.37 | 1.14 | 1.14 | 0.88 | 0 | 0.07 | 0.07 | 0.89 | 0.96 | 0.41 | 0.48 | 1.03 | 0.51 | 0.96 | 0.89 | 0.52 | 1.24 | 0.63 | 0.97 |
| 5.75 | 1.04 | 0.93 | 1.30 | 1.19 | 1.19 | 0.87 | 0.13 | 0.26 | 0.13 | 1.00 | 0.86 | 0.53 | 0.79 | 0.80 | 0.48 | 0.93 | 0.80 | 0.54 | 1.46 | 0.60 | 0.93 |
| 5.85 | 1.04 | 0.94 | 1.32 | 1.07 | 1.18 | 0.91 | 0 | 0.19 | 0.06 | 0.77 | 0.68 | 1.54 | 0.51 | 0.83 | 0.49 | 0.77 | 1.41 | 0.59 | 1.16 | 0.65 | 0.90 |
| 5.95 | 1.05 | 1.01 | 1.29 | 1.19 | 1.13 | 0.94 | 0.50 | 0.25 | 0.19 | 1.30 | 0.75 | 1.24 | 0.87 | 1.17 | 0.64 | 0.37 | 1.68 | 0.75 | 1.86 | 0.56 | 0.90 |

At 900 K:

| r (Å) | H–H | H–Sc | H–Fe | H–Co | H–Ga | H–Cs | Sc–Sc | Sc–Fe | Sc–Co | Sc–Ga | Sc–Cs | Fe–Fe | Fe–Co | Fe–Ga | Fe–Cs | Co–Co | Co–Ga | Co–Cs | Ga–Ga | Ga–Cs | Cs–Cs |
| --- | --- | --- | --- | --- | --- | --- | --- | --- | --- | --- | --- | --- | --- | --- | --- | --- | --- | --- | --- | --- | --- |
| 0.65 | 0.16 | 0 | 0 | 0 | 0 | 0 | 0 | 0 | 0 | 0 | 0 | 0 | 0 | 0 | 0 | 0 | 0 | 0 | 0 | 0 | 0 |
| 0.75 | 3.46 | 0 | 0 | 0 | 0 | 0 | 0 | 0 | 0 | 0 | 0 | 0 | 0 | 0 | 0 | 0 | 0 | 0 | 0 | 0 | 0 |
| 0.85 | 0.39 | 0 | 0 | 0 | 0 | 0 | 0 | 0 | 0 | 0 | 0 | 0 | 0 | 0 | 0 | 0 | 0 | 0 | 0 | 0 | 0 |
| 0.95 | 0.02 | 0 | 0 | 0 | 0 | 0 | 0 | 0 | 0 | 0 | 0 | 0 | 0 | 0 | 0 | 0 | 0 | 0 | 0 | 0 | 0 |
| 1.05 | 0.02 | 0 | 0 | 0 | 0 | 0 | 0 | 0 | 0 | 0 | 0 | 0 | 0 | 0 | 0 | 0 | 0 | 0 | 0 | 0 | 0 |
| 1.15 | 0.04 | 0 | 0 | 0 | 0 | 0 | 0 | 0 | 0 | 0 | 0 | 0 | 0 | 0 | 0 | 0 | 0 | 0 | 0 | 0 | 0 |
| 1.25 | 0.01 | 0 | 0 | 0.05 | 0 | 0 | 0 | 0 | 0 | 0 | 0 | 0 | 0 | 0 | 0 | 0 | 0 | 0 | 0 | 0 | 0 |
| 1.35 | 0.02 | 0 | 0.23 | 2.30 | 0.32 | 0 | 0 | 0 | 0 | 0 | 0 | 0 | 0 | 0 | 0 | 0 | 0 | 0 | 0 | 0 | 0 |
| 1.45 | 0.07 | 0 | 4.63 | 23.04 | 6.10 | 0 | 0 | 0 | 0 | 0 | 0 | 0 | 0 | 0 | 0 | 0 | 0 | 0 | 0 | 0 | 0 |
| 1.55 | 0.12 | 0 | 15.23 | 39.31 | 25.79 | 0 | 0 | 0 | 0 | 0 | 0 | 0 | 0 | 0 | 0 | 0 | 0 | 0 | 0 | 0 | 0 |
| 1.65 | 0.18 | 0.12 | 22.81 | 23.84 | 24.10 | 0 | 0 | 0 | 0 | 0 | 0 | 0 | 0 | 0 | 0 | 0 | 0 | 0 | 0 | 0 | 0 |
| 1.75 | 0.36 | 1.61 | 16.40 | 8.28 | 7.69 | 0 | 0 | 0 | 0 | 0 | 0 | 0 | 0 | 0 | 0 | 0 | 0 | 0 | 0 | 0 | 0 |
| 1.85 | 0.67 | 7.37 | 7.60 | 2.67 | 1.44 | 0 | 0 | 0 | 0 | 0 | 0 | 0 | 0 | 0 | 0 | 0 | 0 | 0 | 0 | 0 | 0 |
| 1.95 | 1.09 | 13.99 | 2.66 | 0.63 | 0.13 | 0 | 0 | 0 | 0 | 0 | 0 | 0 | 0 | 0 | 0 | 0 | 0 | 0 | 0 | 0 | 0 |
| 2.05 | 1.38 | 15.46 | 1.13 | 0.16 | 0.04 | 0 | 0 | 0 | 0 | 0 | 0 | 0 | 0 | 0 | 0 | 0 | 0 | 0 | 0 | 0 | 0 |
| 2.15 | 1.55 | 12.38 | 0.37 | 0.07 | 0 | 0 | 0 | 0 | 0 | 0 | 0 | 0 | 0 | 0 | 0 | 0 | 0 | 0 | 0 | 0 | 0 |
| 2.25 | 1.77 | 7.87 | 0.08 | 0 | 0.02 | 0.02 | 0 | 0 | 0 | 0 | 0 | 0 | 0 | 0 | 0 | 0 | 0 | 0 | 0 | 0 | 0 |
| 2.35 | 1.90 | 4.76 | 0.05 | 0 | 0.01 | 0.09 | 0 | 0.44 | 3.41 | 0 | 0 | 0 | 0 | 0 | 0 | 0 | 0 | 0 | 0 | 0 | 0 |
| 2.45 | 1.76 | 2.46 | 0.03 | 0 | 0.03 | 0.30 | 0 | 3.17 | 19.96 | 0 | 0 | 0 | 0 | 0 | 0 | 0 | 0 | 0 | 0 | 0 | 0 |
| 2.55 | 1.77 | 1.64 | 0.04 | 0 | 0.01 | 0.83 | 0 | 18.38 | 44.51 | 0 | 0 | 0 | 0 | 0 | 0 | 0 | 0 | 0 | 0 | 0 | 0 |
| 2.65 | 1.61 | 0.89 | 0.01 | 0 | 0 | 1.36 | 0 | 24.50 | 52.24 | 0 | 0 | 0 | 0 | 0 | 0 | 0 | 0 | 0 | 0 | 0 | 0 |
| 2.75 | 1.34 | 0.58 | 0.02 | 0 | 0.07 | 1.98 | 0 | 37.42 | 30.10 | 0 | 0 | 0 | 0 | 0 | 0 | 0 | 0 | 0.02 | 0 | 0 | 0 |
| 2.85 | 1.06 | 0.40 | 0.04 | 0 | 0.05 | 2.36 | 0 | 22.78 | 12.88 | 0 | 0 | 0 | 0 | 0 | 0.05 | 0 | 0 | 0.04 | 0 | 0 | 0 |
| 2.95 | 1.00 | 0.33 | 0.04 | 0.02 | 0.06 | 2.52 | 0 | 15.48 | 5.73 | 0 | 0 | 0 | 0 | 0 | 0.03 | 0 | 0 | 0.02 | 0 | 0 | 0 |
| 3.05 | 1.00 | 0.24 | 0.10 | 0.04 | 0.05 | 2.48 | 0 | 5.58 | 1.02 | 0 | 0 | 0 | 0 | 0 | 0.16 | 0 | 0 | 0.03 | 0 | 0 | 0 |
| 3.15 | 0.92 | 0.31 | 0.19 | 0.06 | 0.04 | 2.31 | 0 | 4.03 | 0 | 0 | 0 | 0 | 0 | 0 | 0.54 | 0 | 0 | 0.13 | 0 | 0.03 | 0 |
| 3.25 | 0.80 | 0.44 | 0.27 | 0.19 | 0.13 | 2.05 | 0 | 0.90 | 0.45 | 0 | 0.10 | 0 | 0 | 0 | 0.60 | 0 | 0 | 0.43 | 0 | 0.18 | 0.02 |
| 3.35 | 0.70 | 0.62 | 0.29 | 0.44 | 0.13 | 1.79 | 0 | 0.64 | 0 | 0 | 0.12 | 0 | 0 | 0 | 1.14 | 0 | 0 | 1.19 | 0 | 0.42 | 0.07 |
| 3.45 | 0.64 | 0.82 | 0.57 | 0.83 | 0.18 | 1.60 | 0 | 0.40 | 0 | 0 | 0.38 | 0 | 0 | 0 | 1.49 | 0 | 0 | 2.14 | 0 | 1.04 | 0.18 |
| 3.55 | 0.65 | 1.46 | 0.73 | 1.11 | 0.19 | 1.35 | 0 | 0.57 | 0 | 0 | 0.66 | 0 | 0 | 0 | 2.35 | 0 | 0 | 3.09 | 0 | 1.14 | 0.32 |
| 3.65 | 0.74 | 1.62 | 0.90 | 1.42 | 0.30 | 1.17 | 0 | 0.18 | 0 | 0 | 1.22 | 0 | 0 | 0 | 2.95 | 0 | 0 | 2.95 | 0 | 1.56 | 0.55 |
| 3.75 | 0.80 | 1.82 | 1.24 | 1.51 | 0.29 | 1.00 | 0 | 0.17 | 0 | 0 | 1.71 | 0 | 0 | 0 | 3.04 | 0 | 0 | 3.76 | 0 | 1.85 | 0.83 |
| 3.85 | 0.81 | 1.93 | 1.20 | 1.40 | 0.36 | 0.93 | 0 | 0 | 0 | 0 | 2.22 | 0 | 0 | 0 | 2.79 | 0 | 0 | 3.67 | 0 | 2.17 | 1.05 |
| 3.95 | 0.88 | 1.89 | 1.18 | 1.40 | 0.45 | 0.85 | 0 | 0 | 0 | 0 | 2.85 | 0 | 0 | 0.15 | 2.84 | 0 | 0 | 3.14 | 0.31 | 2.26 | 1.18 |
| 4.05 | 0.90 | 1.32 | 0.97 | 1.29 | 0.44 | 0.80 | 0 | 0 | 0 | 0 | 3.10 | 0 | 0 | 0 | 2.29 | 0 | 0 | 2.31 | 0 | 2.28 | 1.38 |
| 4.15 | 0.94 | 0.98 | 1.03 | 0.90 | 0.54 | 0.78 | 0 | 0 | 0 | 0 | 3.08 | 0 | 0.14 | 0 | 2.26 | 0 | 0.14 | 2.24 | 0.28 | 2.13 | 1.62 |
| 4.25 | 0.95 | 0.67 | 0.90 | 0.68 | 0.56 | 0.74 | 0 | 0 | 0 | 0 | 2.78 | 0 | 0.39 | 0 | 1.84 | 0 | 0 | 1.97 | 0 | 1.97 | 1.53 |
| 4.35 | 0.97 | 0.38 | 0.72 | 0.60 | 0.63 | 0.77 | 0 | 0 | 0 | 0 | 2.61 | 0 | 0.87 | 0 | 1.72 | 0 | 0 | 1.63 | 0.25 | 1.79 | 1.69 |
| 4.45 | 0.98 | 0.27 | 0.72 | 0.60 | 0.71 | 0.79 | 0 | 0 | 0 | 0 | 2.18 | 0 | 1.31 | 0.12 | 1.39 | 0 | 0 | 1.25 | 0.24 | 1.66 | 1.70 |
| 4.55 | 1.04 | 0.28 | 0.81 | 0.64 | 0.87 | 0.80 | 0 | 0 | 0 | 0 | 1.83 | 0 | 3.99 | 0.11 | 1.34 | 0 | 0 | 1.06 | 0.68 | 1.49 | 1.68 |
| 4.65 | 1.00 | 0.25 | 0.82 | 0.66 | 0.84 | 0.81 | 0 | 0 | 0 | 0 | 1.54 | 0 | 5.68 | 0.33 | 1.27 | 0 | 0.33 | 1.03 | 0.87 | 1.31 | 1.67 |
| 4.75 | 1.07 | 0.29 | 0.95 | 0.76 | 0.78 | 0.87 | 0 | 0 | 0 | 0 | 1.51 | 0 | 6.07 | 0.42 | 0.96 | 0 | 0 | 0.69 | 0.42 | 1.43 | 1.62 |
| 4.85 | 1.07 | 0.27 | 0.88 | 0.81 | 0.90 | 0.88 | 0 | 0 | 0 | 0.10 | 1.17 | 0 | 8.12 | 0.10 | 0.82 | 0 | 0 | 0.73 | 0.40 | 1.11 | 1.50 |
| 4.95 | 1.06 | 0.29 | 1.06 | 0.89 | 0.97 | 0.92 | 0 | 0 | 0 | 0 | 1.17 | 0.19 | 5.60 | 0.68 | 0.79 | 0 | 0.29 | 0.63 | 0.77 | 1.00 | 1.43 |
| 5.05 | 1.06 | 0.35 | 1.04 | 0.94 | 1.08 | 0.94 | 0 | 0 | 0 | 0.09 | 0.96 | 0 | 5.20 | 0.64 | 0.68 | 0 | 0.09 | 0.58 | 0.37 | 0.78 | 1.38 |
| 5.15 | 1.09 | 0.48 | 1.11 | 0.99 | 0.93 | 0.94 | 0 | 0.09 | 0 | 0 | 1.04 | 0 | 3.12 | 0.98 | 0.64 | 0 | 0.27 | 0.61 | 1.07 | 0.76 | 1.30 |
| 5.25 | 1.10 | 0.54 | 1.05 | 1.04 | 1.13 | 0.93 | 0 | 0 | 0.08 | 0.26 | 0.85 | 0 | 1.71 | 1.12 | 0.60 | 0 | 0.17 | 0.46 | 0.35 | 0.86 | 1.26 |
| 5.35 | 1.11 | 0.67 | 1.10 | 1.10 | 1.20 | 0.90 | 0 | 0 | 0 | 0.17 | 0.86 | 0 | 1.49 | 0.91 | 0.65 | 0.33 | 0.58 | 0.49 | 0.17 | 0.66 | 1.18 |
| 5.45 | 1.06 | 0.63 | 1.26 | 1.01 | 0.99 | 0.92 | 0 | 0 | 0 | 0.56 | 0.91 | 0 | 0.80 | 1.03 | 0.63 | 0 | 0.55 | 0.53 | 0.64 | 0.77 | 1.13 |
| 5.55 | 1.06 | 0.81 | 1.09 | 1.11 | 1.15 | 0.90 | 0 | 0.08 | 0.08 | 0.77 | 0.88 | 0.31 | 0.77 | 1.45 | 0.56 | 0 | 0.77 | 0.48 | 0.46 | 0.71 | 1.08 |
| 5.65 | 1.03 | 0.83 | 1.28 | 1.02 | 1.09 | 0.90 | 0 | 0 | 0.07 | 0.37 | 0.77 | 0.15 | 0.37 | 1.25 | 0.54 | 0.30 | 0.59 | 0.45 | 0.89 | 0.72 | 1.03 |
| 5.75 | 1.07 | 1.03 | 1.30 | 1.17 | 1.11 | 0.90 | 0 | 0.07 | 0.14 | 0.14 | 0.77 | 0.71 | 0.93 | 1.72 | 0.62 | 0.14 | 0.57 | 0.55 | 0.86 | 0.57 | 1.04 |
| 5.85 | 1.07 | 0.97 | 1.20 | 1.14 | 1.12 | 0.93 | 0 | 0.28 | 0.14 | 0.69 | 0.85 | 0.28 | 0.83 | 1.66 | 0.61 | 0.56 | 0.76 | 0.66 | 0.82 | 0.63 | 0.96 |
| 5.95 | 1.02 | 1.00 | 1.23 | 1.20 | 1.10 | 0.92 | 0.26 | 0.40 | 0.13 | 0.94 | 0.88 | 0.94 | 1.00 | 1.46 | 0.66 | 0.53 | 1.20 | 0.69 | 0.26 | 0.60 | 0.93 |

At 1010 K:

| r (Å) | H–H | H–Sc | H–Fe | H–Co | H–Ga | H–Cs | Sc–Sc | Sc–Fe | Sc–Co | Sc–Ga | Sc–Cs | Fe–Fe | Fe–Co | Fe–Ga | Fe–Cs | Co–Co | Co–Ga | Co–Cs | Ga–Ga | Ga–Cs | Cs–Cs |
| --- | --- | --- | --- | --- | --- | --- | --- | --- | --- | --- | --- | --- | --- | --- | --- | --- | --- | --- | --- | --- | --- |
| 0.65 | 0.55 | 0 | 0 | 0 | 0 | 0 | 0 | 0 | 0 | 0 | 0 | 0 | 0 | 0 | 0 | 0 | 0 | 0 | 0 | 0 | 0 |
| 0.75 | 3.10 | 0 | 0 | 0 | 0 | 0 | 0 | 0 | 0 | 0 | 0 | 0 | 0 | 0 | 0 | 0 | 0 | 0 | 0 | 0 | 0 |
| 0.85 | 0.53 | 0 | 0 | 0 | 0 | 0 | 0 | 0 | 0 | 0 | 0 | 0 | 0 | 0 | 0 | 0 | 0 | 0 | 0 | 0 | 0 |
| 0.95 | 0.06 | 0 | 0 | 0 | 0 | 0 | 0 | 0 | 0 | 0 | 0 | 0 | 0 | 0 | 0 | 0 | 0 | 0 | 0 | 0 | 0 |
| 1.05 | 0.03 | 0 | 0 | 0 | 0 | 0 | 0 | 0 | 0 | 0 | 0 | 0 | 0 | 0 | 0 | 0 | 0 | 0 | 0 | 0 | 0 |
| 1.15 | 0.02 | 0 | 0 | 0 | 0 | 0 | 0 | 0 | 0 | 0 | 0 | 0 | 0 | 0 | 0 | 0 | 0 | 0 | 0 | 0 | 0 |
| 1.25 | 0.02 | 0 | 0 | 0 | 0 | 0 | 0 | 0 | 0 | 0 | 0 | 0 | 0 | 0 | 0 | 0 | 0 | 0 | 0 | 0 | 0 |
| 1.35 | 0.02 | 0 | 0.29 | 2.66 | 0.14 | 0 | 0 | 0 | 0 | 0 | 0 | 0 | 0 | 0 | 0 | 0 | 0 | 0 | 0 | 0 | 0 |
| 1.45 | 0.03 | 0 | 2.71 | 21.48 | 7.02 | 0 | 0 | 0 | 0 | 0 | 0 | 0 | 0 | 0 | 0 | 0 | 0 | 0 | 0 | 0 | 0 |
| 1.55 | 0.10 | 0.07 | 10.96 | 38.12 | 24.25 | 0 | 0 | 0 | 0 | 0 | 0 | 0 | 0 | 0 | 0 | 0 | 0 | 0 | 0 | 0 | 0 |
| 1.65 | 0.21 | 0.19 | 18.80 | 28.25 | 24.52 | 0 | 0 | 0 | 0 | 0 | 0 | 0 | 0 | 0 | 0 | 0 | 0 | 0 | 0 | 0 | 0 |
| 1.75 | 0.34 | 2.17 | 16.86 | 10.10 | 9.79 | 0 | 0 | 0 | 0 | 0 | 0 | 0 | 0 | 0 | 0 | 0 | 0 | 0 | 0 | 0 | 0 |
| 1.85 | 0.63 | 8.19 | 9.86 | 2.67 | 2.18 | 0 | 0 | 0 | 0 | 0 | 0 | 0 | 0 | 0 | 0 | 0 | 0 | 0 | 0 | 0 | 0 |
| 1.95 | 0.85 | 14.25 | 4.73 | 0.78 | 0.35 | 0 | 0 | 0 | 0 | 0 | 0 | 0 | 0 | 0 | 0 | 0 | 0 | 0 | 0 | 0 | 0 |
| 2.05 | 1.20 | 15.79 | 1.70 | 0.19 | 0.04 | 0 | 0 | 0 | 0 | 0 | 0 | 0 | 0 | 0 | 0 | 0 | 0 | 0 | 0 | 0 | 0 |
| 2.15 | 1.58 | 12.74 | 0.58 | 0.10 | 0.02 | 0 | 0 | 0 | 0 | 0 | 0 | 0 | 0 | 0 | 0 | 0 | 0 | 0 | 0 | 0 | 0 |
| 2.25 | 1.77 | 7.90 | 0.18 | 0.02 | 0 | 0.03 | 0 | 0 | 0.48 | 0 | 0 | 0 | 0.48 | 0 | 0 | 0 | 0 | 0 | 0 | 0 | 0 |
| 2.35 | 1.79 | 4.42 | 0.23 | 0 | 0 | 0.15 | 0 | 0.44 | 8.01 | 0 | 0 | 0 | 1.36 | 0 | 0 | 0 | 0 | 0 | 0 | 0 | 0 |
| 2.45 | 1.81 | 2.85 | 0.07 | 0.01 | 0 | 0.44 | 0 | 2.06 | 17.31 | 0 | 0 | 0 | 2.87 | 0 | 0 | 0 | 0 | 0 | 0 | 0 | 0 |
| 2.55 | 1.79 | 1.53 | 0.07 | 0 | 0.03 | 0.94 | 0 | 8.71 | 43.49 | 0 | 0 | 0 | 1.54 | 0 | 0 | 0 | 0 | 0 | 0 | 0 | 0 |
| 2.65 | 1.62 | 0.82 | 0.05 | 0 | 0.01 | 1.56 | 0 | 20.46 | 54.15 | 0 | 0 | 0 | 0 | 0 | 0 | 0 | 0 | 0 | 0 | 0 | 0 |
| 2.75 | 1.39 | 0.58 | 0.07 | 0 | 0.02 | 2.04 | 0 | 15.42 | 33.89 | 0 | 0 | 0 | 0.67 | 0 | 0.02 | 0 | 0 | 0 | 0 | 0 | 0 |
| 2.85 | 1.13 | 0.27 | 0.13 | 0 | 0.03 | 2.38 | 0 | 18.10 | 13.51 | 0 | 0 | 0 | 0.60 | 0 | 0.02 | 0 | 0 | 0 | 0 | 0 | 0 |
| 2.95 | 1.10 | 0.22 | 0.16 | 0.06 | 0.08 | 2.45 | 0 | 9.45 | 6.05 | 0 | 0 | 0 | 0.28 | 0 | 0.07 | 0 | 0 | 0.02 | 0 | 0.02 | 0 |
| 3.05 | 1.02 | 0.23 | 0.11 | 0.04 | 0.08 | 2.35 | 0 | 5.07 | 1.33 | 0 | 0.02 | 0 | 0 | 0 | 0.15 | 0 | 0 | 0.02 | 0 | 0.03 | 0 |
| 3.15 | 0.96 | 0.26 | 0.20 | 0.13 | 0.13 | 2.18 | 0 | 6.53 | 0.76 | 0 | 0.06 | 0 | 0 | 0 | 0.42 | 0 | 0 | 0.20 | 0 | 0.09 | 0.01 |
| 3.25 | 0.86 | 0.29 | 0.28 | 0.24 | 0.10 | 1.96 | 0 | 1.90 | 0 | 0 | 0.09 | 0 | 0 | 0 | 1.05 | 0 | 0 | 0.59 | 0 | 0.22 | 0.02 |
| 3.35 | 0.71 | 0.56 | 0.33 | 0.46 | 0.16 | 1.72 | 0 | 1.34 | 0 | 0 | 0.13 | 0 | 0 | 0 | 1.38 | 0 | 0 | 1.20 | 0 | 0.51 | 0.10 |
| 3.45 | 0.68 | 0.70 | 0.47 | 0.85 | 0.17 | 1.49 | 0 | 0.63 | 0 | 0 | 0.46 | 0 | 0.21 | 0 | 1.73 | 0 | 0 | 2.09 | 0 | 0.77 | 0.20 |
| 3.55 | 0.65 | 1.22 | 0.51 | 1.00 | 0.21 | 1.35 | 0 | 1.38 | 0 | 0 | 0.90 | 0.39 | 0 | 0 | 2.40 | 0 | 0 | 3.05 | 0 | 1.14 | 0.42 |
| 3.65 | 0.74 | 1.51 | 0.61 | 1.36 | 0.19 | 1.18 | 0 | 0.93 | 0 | 0 | 1.21 | 0 | 0.19 | 0 | 2.54 | 0 | 0 | 3.31 | 0 | 1.41 | 0.57 |
| 3.75 | 0.78 | 1.77 | 0.82 | 1.70 | 0.32 | 1.04 | 0 | 0.35 | 0 | 0 | 2.01 | 0 | 0 | 0 | 2.98 | 0 | 0 | 3.83 | 0 | 1.96 | 0.79 |
| 3.85 | 0.84 | 1.91 | 0.96 | 1.67 | 0.30 | 0.92 | 0 | 0.50 | 0 | 0 | 2.49 | 0 | 0 | 0 | 2.73 | 0 | 0 | 3.25 | 0 | 2.20 | 0.97 |
| 3.95 | 0.86 | 1.54 | 0.85 | 1.24 | 0.45 | 0.89 | 0 | 0.64 | 0 | 0 | 2.90 | 0 | 0 | 0 | 2.58 | 0 | 0 | 3.24 | 0 | 1.97 | 1.24 |
| 4.05 | 0.89 | 1.41 | 0.83 | 1.20 | 0.34 | 0.85 | 0 | 0.15 | 0 | 0 | 2.97 | 0 | 0.15 | 0 | 2.61 | 0 | 0 | 2.48 | 0.30 | 2.20 | 1.34 |
| 4.15 | 0.88 | 0.87 | 0.74 | 1.04 | 0.47 | 0.83 | 0 | 0 | 0 | 0 | 2.76 | 0 | 0.29 | 0.15 | 2.10 | 0 | 0 | 2.04 | 0 | 2.06 | 1.51 |
| 4.25 | 0.93 | 0.63 | 0.76 | 0.86 | 0.63 | 0.79 | 0 | 0.14 | 0 | 0 | 2.73 | 0 | 0.28 | 0 | 1.99 | 0 | 0 | 1.63 | 0 | 1.76 | 1.57 |
| 4.35 | 0.94 | 0.45 | 0.71 | 0.71 | 0.57 | 0.77 | 0 | 0 | 0 | 0 | 2.25 | 0 | 0.52 | 0.26 | 1.69 | 0 | 0.13 | 1.54 | 0.27 | 1.69 | 1.58 |
| 4.45 | 0.92 | 0.35 | 0.65 | 0.64 | 0.60 | 0.80 | 0 | 0 | 0 | 0 | 2.23 | 0 | 1.75 | 0 | 1.64 | 0 | 0 | 1.19 | 0.50 | 1.80 | 1.53 |
| 4.55 | 0.95 | 0.34 | 0.69 | 0.62 | 0.66 | 0.85 | 0 | 0.12 | 0 | 0 | 1.81 | 0 | 2.87 | 0.12 | 1.28 | 0 | 0 | 1.01 | 0.24 | 1.63 | 1.60 |
| 4.65 | 0.98 | 0.29 | 0.87 | 0.69 | 0.87 | 0.85 | 0 | 0.12 | 0 | 0 | 1.70 | 0 | 2.64 | 0.23 | 1.31 | 0 | 0 | 0.93 | 1.15 | 1.37 | 1.60 |
| 4.75 | 1.02 | 0.34 | 0.87 | 0.71 | 0.85 | 0.90 | 0 | 0 | 0 | 0 | 1.61 | 0 | 4.19 | 0.22 | 1.11 | 0 | 0 | 0.91 | 0.22 | 1.13 | 1.52 |
| 4.85 | 1.05 | 0.33 | 0.82 | 0.72 | 0.92 | 0.93 | 0 | 0 | 0 | 0 | 1.34 | 0 | 3.17 | 0.21 | 0.94 | 0 | 0 | 0.79 | 0.85 | 1.05 | 1.52 |
| 4.95 | 1.05 | 0.38 | 1.10 | 0.71 | 0.87 | 0.92 | 0 | 0 | 0 | 0.10 | 1.22 | 0 | 4.05 | 0.30 | 0.98 | 0.20 | 0.10 | 0.80 | 1.01 | 0.99 | 1.46 |
| 5.05 | 1.04 | 0.40 | 0.95 | 0.83 | 1.02 | 0.95 | 0 | 0 | 0 | 0.10 | 1.07 | 0.39 | 2.15 | 0.49 | 0.71 | 0 | 0.10 | 0.67 | 0.78 | 0.89 | 1.39 |
| 5.15 | 1.06 | 0.54 | 1.09 | 0.87 | 0.97 | 0.95 | 0 | 0.19 | 0 | 0.09 | 1.14 | 0.37 | 2.06 | 0.37 | 0.67 | 0 | 0.09 | 0.61 | 0.56 | 0.82 | 1.37 |
| 5.25 | 1.08 | 0.56 | 1.15 | 0.91 | 1.06 | 0.90 | 0 | 0 | 0 | 0.09 | 1.02 | 0.18 | 2.09 | 0.63 | 0.72 | 0 | 0.27 | 0.50 | 0.72 | 0.87 | 1.29 |
| 5.35 | 1.07 | 0.68 | 1.18 | 0.94 | 0.97 | 0.94 | 0 | 0.17 | 0 | 0.09 | 0.90 | 0.17 | 1.48 | 0.78 | 0.66 | 0 | 0.18 | 0.44 | 1.40 | 0.72 | 1.17 |
| 5.45 | 1.06 | 0.76 | 1.06 | 0.99 | 1.04 | 0.92 | 0 | 0.08 | 0.08 | 0.50 | 0.89 | 0.67 | 0.84 | 0.50 | 0.66 | 0.33 | 0.42 | 0.62 | 0.67 | 0.68 | 1.17 |
| 5.55 | 1.04 | 0.76 | 1.15 | 1.01 | 1.10 | 0.91 | 0 | 0.08 | 0 | 0.56 | 0.93 | 0.16 | 0.81 | 0.64 | 0.55 | 0.48 | 0.64 | 0.68 | 0.97 | 0.63 | 1.13 |
| 5.65 | 1.02 | 0.90 | 1.13 | 1.00 | 1.11 | 0.92 | 0 | 0.16 | 0.15 | 0.62 | 0.71 | 0.31 | 1.01 | 0.78 | 0.47 | 0.78 | 1.09 | 0.55 | 0.78 | 0.65 | 1.02 |
| 5.75 | 1.03 | 0.79 | 1.24 | 1.10 | 1.08 | 0.91 | 0 | 0.15 | 0.22 | 0.45 | 0.76 | 0.91 | 0.83 | 0.83 | 0.56 | 0.30 | 0.83 | 0.58 | 1.50 | 0.70 | 1.04 |
| 5.85 | 1.04 | 0.94 | 1.13 | 0.97 | 1.07 | 0.94 | 0.15 | 0.51 | 0.29 | 0.80 | 0.90 | 0.44 | 1.23 | 1.16 | 0.63 | 0.29 | 1.16 | 0.69 | 1.74 | 0.73 | 0.98 |
| 5.95 | 1.03 | 0.93 | 1.18 | 1.04 | 1.04 | 0.94 | 0 | 0.21 | 0.21 | 0.99 | 0.75 | 0.99 | 0.84 | 0.78 | 0.58 | 0.71 | 1.26 | 0.78 | 0.98 | 0.68 | 0.99 |

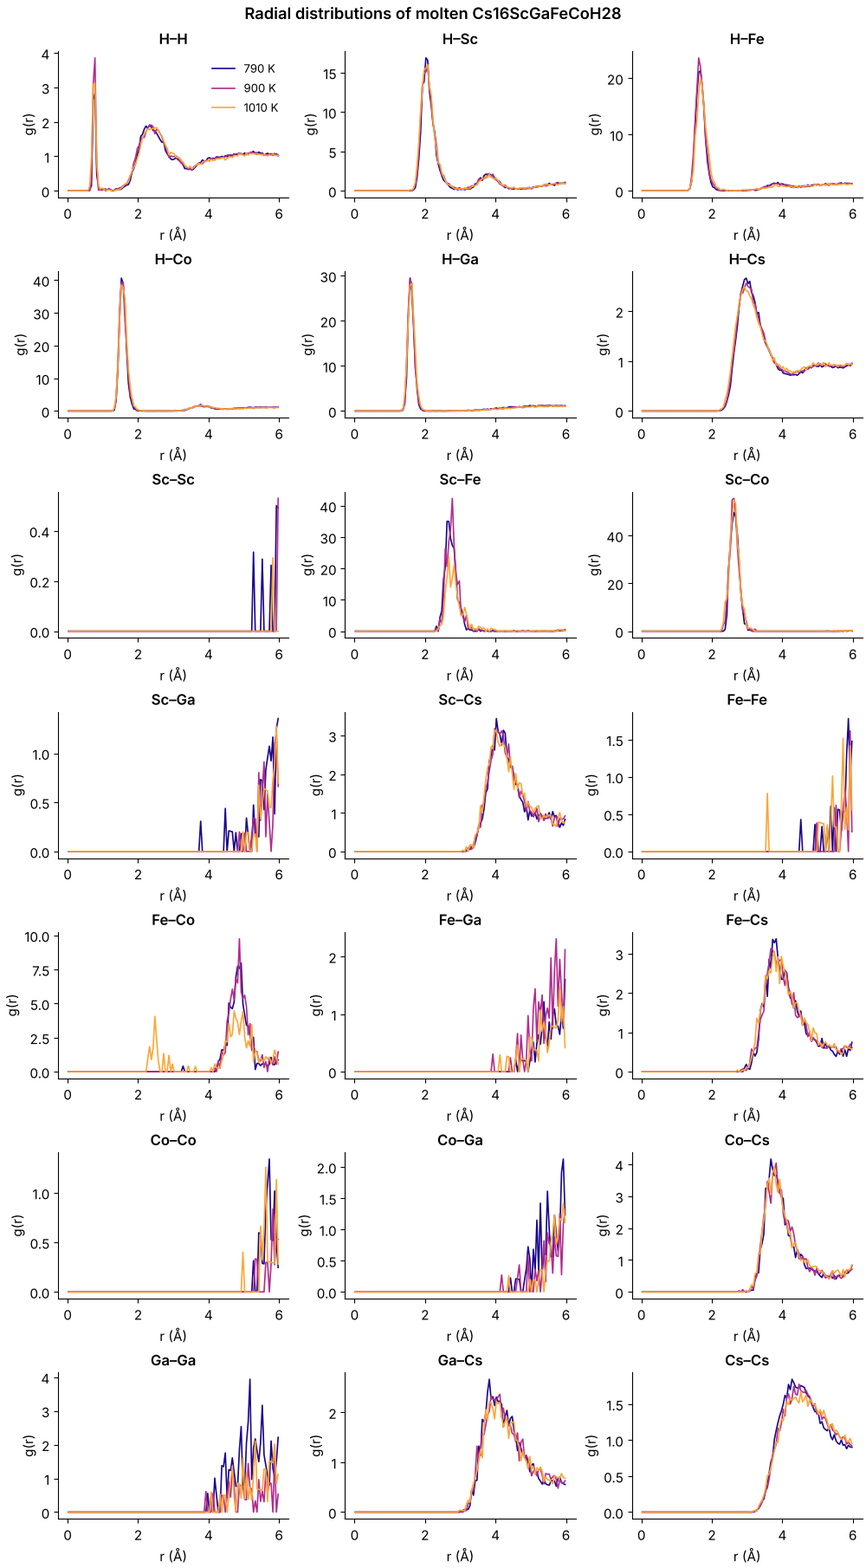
The radial distribution of each pair of elements in molten Cs16ScGaFeCoH28, at 790, 900 and 1010 K.

The number of neighbours is the integral of 4πr²ρ g(r) out to the minimum after the first peak, on the finer steps. A peak under 0.8 doesn't count, and a pair is left out unless g(r), smoothed, then falls to under 1 and under 0.6 of the peak within the range gathered.

| T (K) | Pair | Peak (Å) | Height | Minimum (Å) | Of the second round the first | Of the first round the second |
| --- | --- | --- | --- | --- | --- | --- |
| 790 | H–H | 0.78 | 2.8 | 1.30 | 0.05 | 0.05 |
| 900 | H–H | 0.78 | 3.9 | 1.35 | 0.06 | 0.06 |
| 1010 | H–H | 0.78 | 3.1 | 1.25 | 0.06 | 0.06 |
| 790 | H–Sc | 2.02 | 16.9 | 3.05 | 0.27 | 7.49 |
| 900 | H–Sc | 2.08 | 15.8 | 3.10 | 0.27 | 7.43 |
| 1010 | H–Sc | 2.08 | 16.0 | 3.00 | 0.26 | 7.17 |
| 790 | H–Fe | 1.68 | 21.3 | 2.60 | 0.17 | 4.75 |
| 900 | H–Fe | 1.62 | 23.6 | 2.75 | 0.17 | 4.77 |
| 1010 | H–Fe | 1.68 | 20.1 | 2.65 | 0.16 | 4.47 |
| 790 | H–Co | 1.53 | 40.6 | 2.25 | 0.21 | 6.00 |
| 900 | H–Co | 1.58 | 39.4 | 2.35 | 0.21 | 5.87 |
| 1010 | H–Co | 1.53 | 38.5 | 2.65 | 0.21 | 5.87 |
| 790 | H–Ga | 1.58 | 29.5 | 2.10 | 0.14 | 4.00 |
| 900 | H–Ga | 1.58 | 29.1 | 2.60 | 0.14 | 4.01 |
| 1010 | H–Ga | 1.62 | 28.3 | 2.30 | 0.14 | 4.00 |
| 790 | H–Cs | 2.98 | 2.7 | 4.30 | 4.21 | 7.37 |
| 900 | H–Cs | 2.98 | 2.6 | 4.30 | 3.94 | 6.90 |
| 1010 | H–Cs | 2.93 | 2.5 | 4.40 | 3.96 | 6.92 |
| 790 | Sc–Fe | 2.62 | 35.1 | 4.10 | 0.88 | 0.88 |
| 900 | Sc–Fe | 2.78 | 42.4 | 3.95 | 0.87 | 0.87 |
| 1010 | Sc–Fe | 2.68 | 23.6 | 4.45 | 0.62 | 0.62 |
| 790 | Sc–Co | 2.62 | 49.7 | 3.30 | 1.00 | 1.00 |
| 900 | Sc–Co | 2.62 | 55.6 | 3.40 | 1.00 | 1.00 |
| 1010 | Sc–Co | 2.62 | 54.8 | 3.35 | 1.00 | 1.00 |
| 900 | Sc–Cs | 3.98 | 3.2 | 5.80 | 10.00 | 0.63 |
| 1010 | Sc–Cs | 3.98 | 3.1 | 5.70 | 9.45 | 0.59 |
| 790 | Fe–Co | 4.93 | 8.0 | 5.45 | 0.88 | 0.88 |
| 900 | Fe–Co | 4.88 | 9.7 | 5.70 | 0.91 | 0.91 |
| 1010 | Fe–Co | 2.48 | 4.1 | 3.15 | 0.04 | 0.04 |
| 790 | Fe–Cs | 3.83 | 3.4 | 5.55 | 8.92 | 0.56 |
| 900 | Fe–Cs | 3.68 | 3.1 | 5.65 | 8.59 | 0.54 |
| 1010 | Fe–Cs | 3.78 | 3.1 | 5.70 | 8.59 | 0.54 |
| 790 | Co–Cs | 3.68 | 4.2 | 5.45 | 8.45 | 0.53 |
| 900 | Co–Cs | 3.83 | 4.0 | 5.60 | 8.45 | 0.53 |
| 1010 | Co–Cs | 3.78 | 3.9 | 5.35 | 7.56 | 0.47 |
| 900 | Ga–Ga | 4.67 | 1.3 | 4.85 | 0.05 | 0.05 |
| 790 | Ga–Cs | 3.83 | 2.7 | 5.50 | 8.25 | 0.52 |
| 900 | Ga–Cs | 4.12 | 2.4 | 5.85 | 8.68 | 0.54 |
| 1010 | Ga–Cs | 4.03 | 2.2 | 5.60 | 7.41 | 0.46 |

The same integral, out to about a covalent bond's length, shows bonds between elements that were given negative nominal charges, which those charges don't allow for. The crystal's are counted for as many atoms. All runs began from one melt, so any beyond the crystal's may have formed while that was made.

| T (K) | Pair | Within (Å) | Bonds in the box |
| --- | --- | --- | --- |
| crystal at rest | H–H | 0.90 | 0.0 |
| 790 | H–H | 0.90 | 5.1 |
| 900 | H–H | 0.90 | 6.1 |
| 1010 | H–H | 0.90 | 5.9 |

### Diffusion

The mean squared displacement of H, in Å²:

| Time (ps) | 790 K | 900 K | 1010 K |
| --- | --- | --- | --- |
| 0.1 | 1.29 | 1.71 | 2.16 |
| 0.2 | 1.96 | 2.74 | 3.56 |
| 0.3 | 2.47 | 3.58 | 4.69 |
| 0.5 | 3.35 | 5.06 | 6.82 |
| 0.7 | 4.10 | 6.36 | 8.72 |
| 1.1 | 5.40 | 8.75 | 12.21 |
| 1.7 | 7.15 | 11.94 | 16.93 |
| 2.5 | 9.31 | 15.85 | 23.08 |
| 3.8 | 12.41 | 22.66 | 32.50 |
| 5.0 | 14.98 | 28.89 | 41.65 |
| 6.2 | 17.49 | 35.21 | 50.72 |
| 7.5 | 19.96 | 42.19 | 61.10 |
| 8.8 | 22.26 | 47.73 | 69.30 |
| 10.0 | 23.84 | 53.74 | 78.33 |

The mean squared displacement of Sc, in Å²:

| Time (ps) | 790 K | 900 K | 1010 K |
| --- | --- | --- | --- |
| 0.1 | 0.19 | 0.23 | 0.27 |
| 0.2 | 0.31 | 0.39 | 0.51 |
| 0.3 | 0.39 | 0.51 | 0.68 |
| 0.5 | 0.58 | 0.77 | 1.13 |
| 0.7 | 0.70 | 1.00 | 1.52 |
| 1.1 | 0.92 | 1.40 | 2.31 |
| 1.7 | 1.18 | 1.99 | 3.36 |
| 2.5 | 1.50 | 2.75 | 4.65 |
| 3.8 | 1.91 | 4.07 | 6.73 |
| 5.0 | 2.37 | 5.31 | 9.07 |
| 6.2 | 2.91 | 6.51 | 11.22 |
| 7.5 | 3.14 | 7.73 | 13.30 |
| 8.8 | 3.44 | 8.85 | 15.89 |
| 10.0 | 3.73 | 10.20 | 18.05 |

The mean squared displacement of Fe, in Å²:

| Time (ps) | 790 K | 900 K | 1010 K |
| --- | --- | --- | --- |
| 0.1 | 0.23 | 0.28 | 0.33 |
| 0.2 | 0.48 | 0.62 | 0.81 |
| 0.3 | 0.57 | 0.79 | 1.13 |
| 0.5 | 0.81 | 1.17 | 1.74 |
| 0.7 | 0.98 | 1.52 | 2.30 |
| 1.1 | 1.31 | 2.09 | 3.27 |
| 1.7 | 1.80 | 2.94 | 4.56 |
| 2.5 | 2.43 | 4.20 | 6.37 |
| 3.8 | 3.20 | 6.42 | 8.58 |
| 5.0 | 4.08 | 7.84 | 10.81 |
| 6.2 | 4.48 | 9.51 | 12.78 |
| 7.5 | 5.04 | 10.89 | 16.01 |
| 8.8 | 5.67 | 12.74 | 17.77 |
| 10.0 | 6.20 | 12.91 | 19.58 |

The mean squared displacement of Co, in Å²:

| Time (ps) | 790 K | 900 K | 1010 K |
| --- | --- | --- | --- |
| 0.1 | 0.20 | 0.23 | 0.28 |
| 0.2 | 0.38 | 0.47 | 0.61 |
| 0.3 | 0.45 | 0.59 | 0.81 |
| 0.5 | 0.69 | 0.91 | 1.31 |
| 0.7 | 0.85 | 1.21 | 1.76 |
| 1.1 | 1.16 | 1.76 | 2.65 |
| 1.7 | 1.50 | 2.55 | 3.92 |
| 2.5 | 1.91 | 3.58 | 5.61 |
| 3.8 | 2.47 | 5.16 | 8.43 |
| 5.0 | 2.98 | 6.60 | 11.35 |
| 6.2 | 3.50 | 7.82 | 14.29 |
| 7.5 | 3.82 | 9.02 | 17.09 |
| 8.8 | 3.96 | 10.21 | 19.58 |
| 10.0 | 4.17 | 11.79 | 21.56 |

The mean squared displacement of Ga, in Å²:

| Time (ps) | 790 K | 900 K | 1010 K |
| --- | --- | --- | --- |
| 0.1 | 0.24 | 0.28 | 0.31 |
| 0.2 | 0.74 | 0.89 | 1.02 |
| 0.3 | 1.19 | 1.52 | 1.79 |
| 0.5 | 1.75 | 2.53 | 3.13 |
| 0.7 | 2.20 | 3.40 | 4.35 |
| 1.1 | 2.97 | 4.93 | 6.53 |
| 1.7 | 4.20 | 6.80 | 9.33 |
| 2.5 | 5.65 | 8.98 | 13.02 |
| 3.8 | 7.35 | 12.73 | 17.98 |
| 5.0 | 8.77 | 16.78 | 23.35 |
| 6.2 | 10.25 | 20.81 | 29.02 |
| 7.5 | 11.46 | 24.92 | 37.26 |
| 8.8 | 12.54 | 29.17 | 43.24 |
| 10.0 | 13.13 | 32.40 | 51.43 |

The mean squared displacement of Cs, in Å²:

| Time (ps) | 790 K | 900 K | 1010 K |
| --- | --- | --- | --- |
| 0.1 | 0.14 | 0.15 | 0.18 |
| 0.2 | 0.47 | 0.54 | 0.64 |
| 0.3 | 0.85 | 1.00 | 1.22 |
| 0.5 | 1.45 | 1.83 | 2.34 |
| 0.7 | 1.88 | 2.49 | 3.33 |
| 1.1 | 2.60 | 3.73 | 5.26 |
| 1.7 | 3.60 | 5.47 | 8.12 |
| 2.5 | 4.92 | 7.74 | 11.91 |
| 3.8 | 6.92 | 11.47 | 17.86 |
| 5.0 | 8.56 | 14.89 | 23.20 |
| 6.2 | 10.22 | 18.26 | 28.45 |
| 7.5 | 11.72 | 22.05 | 34.53 |
| 8.8 | 13.52 | 25.53 | 40.10 |
| 10.0 | 14.95 | 29.08 | 45.34 |

D is a sixth of the slope between a tenth and four tenths of the run, with an error from resampling the atoms. The table has it in 10⁻⁵ cm²/s, which is a tenth of an Å²/ps.

| Element | 790 K | 900 K | 1010 K |
| --- | --- | --- | --- |
| H | 3.25 ± 0.33 | 8.43 ± 0.88 | 12.32 ± 1.07 |
| Sc | under 0.50 ± 0.14 | 1.63 ± 0.31 | 2.99 ± 0.63 |
| Fe | 0.82 ± 0.18 | 1.99 ± 0.30 | 3.01 ± 0.65 |
| Co | 0.50 ± 0.06 | 1.77 ± 0.38 | 3.61 ± 0.92 |
| Ga | 1.69 ± 0.37 | 5.30 ± 1.40 | 8.56 ± 1.40 |
| Cs | 2.21 ± 0.12 | 4.73 ± 0.33 | 7.43 ± 0.46 |

At 790 K some element had moved under 2 Å by the end of that stretch. The melt is then too thick, or too near a glass, for a viscosity from a run this short, and the small values of D are upper limits.

### Viscosity

The viscosity is V/kT times the integral of a shear stress's correlation with itself. Five independent shear stresses were followed, each in two halves of the run, and the error is the standard error of those ten. The table has the integral in mPa s against its upper limit.

| Limit (ps) | 790 K | 900 K | 1010 K |
| --- | --- | --- | --- |
| 0.2 | 0.59 ± 0.05 | 0.48 ± 0.02 | 0.50 ± 0.03 |
| 0.4 | 0.87 ± 0.10 | 0.64 ± 0.05 | 0.63 ± 0.06 |
| 0.6 | 1.08 ± 0.16 | 0.72 ± 0.08 | 0.68 ± 0.08 |
| 0.8 | 1.23 ± 0.21 | 0.77 ± 0.10 | 0.71 ± 0.10 |
| 1.0 | 1.36 ± 0.26 | 0.79 ± 0.13 | 0.78 ± 0.11 |
| 1.2 | 1.50 ± 0.28 | 0.79 ± 0.17 | 0.83 ± 0.13 |
| 1.4 | 1.63 ± 0.31 | 0.77 ± 0.20 | 0.87 ± 0.15 |
| 1.6 | 1.71 ± 0.35 | 0.75 ± 0.23 | 0.89 ± 0.16 |
| 1.8 | 1.78 ± 0.40 | 0.76 ± 0.26 | 0.89 ± 0.16 |
| 2.0 | 1.87 ± 0.44 | 0.76 ± 0.28 | 0.88 ± 0.16 |
| 2.2 | 1.95 ± 0.48 | 0.77 ± 0.30 | 0.85 ± 0.17 |
| 2.4 | 2.07 ± 0.50 | 0.75 ± 0.31 | 0.84 ± 0.19 |
| 2.6 | 2.16 ± 0.52 | 0.75 ± 0.30 | 0.86 ± 0.20 |
| 2.8 | 2.22 ± 0.52 | 0.75 ± 0.31 | 0.87 ± 0.21 |
| 3.0 | 2.26 ± 0.54 | 0.74 ± 0.32 | 0.87 ± 0.21 |
| 3.2 | 2.30 ± 0.55 | 0.74 ± 0.34 | 0.87 ± 0.23 |
| 3.4 | 2.32 ± 0.55 | 0.78 ± 0.36 | 0.83 ± 0.24 |
| 3.6 | 2.37 ± 0.55 | 0.79 ± 0.35 | 0.81 ± 0.25 |
| 3.8 | 2.43 ± 0.55 | 0.82 ± 0.34 | 0.78 ± 0.25 |
| 4.0 | 2.46 ± 0.56 | 0.85 ± 0.32 | 0.78 ± 0.25 |

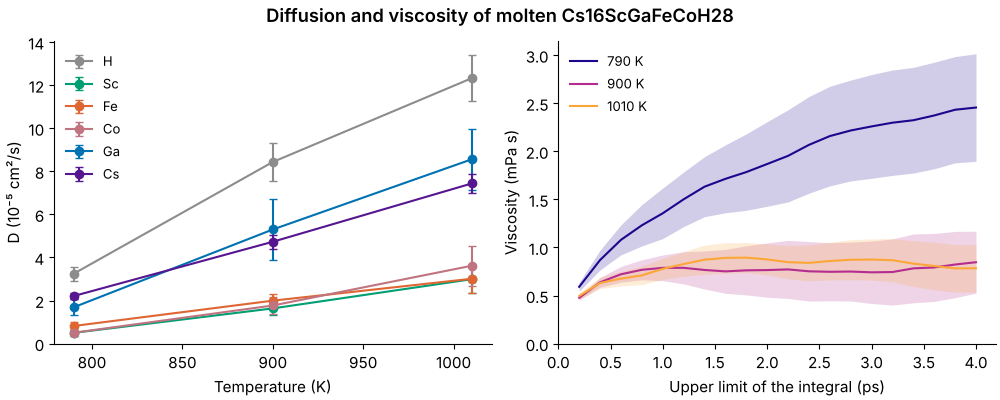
Each element's diffusion coefficient in molten Cs16ScGaFeCoH28 against temperature (left), and the Green–Kubo integral of its shear stress with its standard error (right). Its noise grows with the limit, so a viscosity is read from the first stretch that rises by under 15%, if there is one, and leaves out any later drift.

Noise grows with the limit, so the value taken is the mean over the first stretch, from 0.6, 1, 1.4 or 2 ps to twice that, in which the integral rises by under 15%. Half that stretch's change is added to its error in quadrature. Failing such a stretch the last is used, and gives only a lower limit if the rise is larger than the error. At 790 K it is not resolved. At 900 K it is 0.77 ± 0.13 mPa s, from 0.6 to 1.2 ps. At 1010 K it is 0.86 ± 0.15 mPa s, from 1 to 2 ps.

## Field gradients and hyperfine fields at the nuclei of Cs16ScGaFeCoH28, polymorph F2

A nucleus with a spin above 1/2 isn't spherical, so its energy depends on its direction in the gradient of the electric field at its site. That gradient is a traceless tensor, zero at a cubic site, and comes mostly from the atom's own p and d electrons close to the nucleus. It is therefore a sensitive mark of how a site is bonded. Its principal values are ordered so that |Vxx| ≤ |Vyy| ≤ |Vzz|, and it is described by Vzz and the asymmetry η = |Vxx − Vyy|/|Vzz|. The sign of Vzz means little where η is near 1.

VASP finds the tensor from the all-electron density that the PAW method rebuilds inside each atom. The structures are held as they were relaxed in r²SCAN+rVV10, and the dispersion term, which hardly touches the density, is left out here. Each run is made in r²SCAN+U and again in LAK, a meta-GGA of another design, and the difference is the error bar. Each functional has its own zero of total energy, so the two energies can't be compared. The bar shows how far a value hangs on the functional, and leaves out the error of the structure, vibrations and spin–orbit coupling. Like atoms' values are averaged. A gradient under 0.005×10²¹ V/m² is within the numerical noise, and gets no η or coupling.

The coupling C_Q = eQVzz/h sets the levels of H = h C_Q [3Iz² − I(I + 1) + η(Ix² − Iy²)]/(4I(2I − 1)), whose transitions in no magnetic field are the lines of quadrupole resonance. Nuclear constants, which are inputs: ²H, spin 1, Q = 2.858 mb; ⁴⁵Sc, spin 7/2, Q = -220 mb; ⁵⁹Co, spin 7/2, Q = 420 mb; ⁶⁹Ga, spin 3/2, Q = 171 mb; ¹³³Cs, spin 7/2, Q = -3.43 mb; ⁵⁷Fe's excited level, Q = 160 mb, Eγ = 14.41 keV.

In a magnet, the spin density at and around a nucleus gives it a field. The contact part has a share from the valence electrons and one from the core, which their exchange polarises. VASP estimates the core's share afterwards, and in PBE whatever the valence's functional. The field at an ion with a large moment also hangs strongly on how exchange is treated, so it is far less sure than the change between two meta-GGAs says. The core here is only what the PAW file freezes, so a semicore s shell that the file treats as valence counts in the valence share. The two shares have opposite signs at an ion with a large moment. The dipolar part, from the spin density round the nucleus, is a traceless tensor, of which the principal value of largest size is given. The orbital part is left out.

Orderings of polymorph F2: F2-1, P1, 48 atoms, standing for orderings with 64% of the polymorph's weight at 300 K; F2-2, P1, 48 atoms, standing for orderings with 36% of the polymorph's weight at 300 K. Taken as metals: Fe.

Spins in F2-1 are parallel (ferromagnetic), as relaxed, which need not be the lowest order; in F2-2 are parallel (ferromagnetic), as relaxed, which need not be the lowest order; in Fe are parallel (ferromagnetic), as relaxed, which need not be the lowest order. U − J is 1.5 eV on Fe (set by HSE06's moment), in r²SCAN and LAK alike. The orbitals' filling isn't controlled, so a shell that can be filled in several ways need not be in the lowest, or in the same one in every run. There is no Hubbard U in Cs5Fe2H15 and Fe, since metals and phases without spin get none, so a comparison between a phase with it and one without mixes two methods, which ± leaves out.

For reference, CsH, Cs3CoH6, Cs5Fe2H15, CsGaH4, ScH3 and Fe are relaxed in the same way and put through the same calculation, but for the U. They made up the lowest mixture of competing phases at 0 K in the learned potential of the structure search. DFT may favour another mixture, so a sample that split could hold other phases, with other spectra.

### Cs16ScGaFeCoH28, polymorph F2, ordering F2-1

Within 0.02 Å its space group is P1, and its cell of 48 atoms has these vectors in Å, which fix x, y and z: a₁ = (9.9016, 0.0368, 0.0005); a₂ = (3.8264, 10.8669, 0.0070); a₃ = (2.4877, 4.9704, 10.4911). Each atom's number in VASP's tables for this cell (a supercell has its own), its site and its fractional coordinates are:

```
  1 H1    0.05074 0.86702 0.05986
  2 H2    0.03963 0.49027 0.06707
  3 H3    0.53273 0.98080 0.19922
  4 H4    0.58046 0.48249 0.43976
  5 H5    0.23233 0.85462 0.61879
  6 H6    0.13061 0.05088 0.90236
  7 H7    0.40940 0.56234 0.09121
  8 H8    0.55964 0.27630 0.41627
  9 H9    0.57463 0.91414 0.84951
 10 H10   0.90148 0.18744 0.90967
 11 H11   0.90566 0.41285 0.90672
 12 H12   0.83131 0.00985 0.05528
 13 H13   0.87641 0.07860 0.38413
 14 H14   0.77105 0.73151 0.59497
 15 H15   0.01670 0.29452 0.08886
 16 H16   0.02879 0.06623 0.08036
 17 H17   0.42206 0.32867 0.60582
 18 H18   0.24601 0.73792 0.37472
 19 H19   0.12056 0.31273 0.74320
 20 H20   0.12519 0.41577 0.91636
 21 H21   0.27688 0.15839 0.98338
 22 H22   0.49727 0.47028 0.79611
 23 H23   0.70063 0.23907 0.59779
 24 H24   0.94430 0.59872 0.89099
 25 H25   0.93529 0.98341 0.89044
 26 H26   0.83334 0.48169 0.05994
 27 H27   0.88391 0.58685 0.36490
 28 H28   0.21593 0.23722 0.38293
 29 Sc1   0.07947 0.23737 0.93078
 30 Fe1   0.98068 0.02686 0.98294
 31 Co1   0.97813 0.44785 0.98798
 32 Ga1   0.56449 0.33151 0.51479
 33 Cs1   0.23493 0.50447 0.33667
 34 Cs2   0.33389 0.31842 0.09809
 35 Cs3   0.18251 0.71795 0.90122
 36 Cs4   0.30547 0.08563 0.65742
 37 Cs5   0.62900 0.63680 0.85967
 38 Cs6   0.82672 0.42989 0.65389
 39 Cs7   0.91219 0.84592 0.32856
 40 Cs8   0.72208 0.23491 0.15212
 41 Cs9   0.18600 0.02618 0.32090
 42 Cs10  0.35673 0.85472 0.09136
 43 Cs11  0.21029 0.56599 0.65970
 44 Cs12  0.59079 0.15029 0.88611
 45 Cs13  0.85251 0.92736 0.65931
 46 Cs14  0.52353 0.74392 0.47117
 47 Cs15  0.90282 0.34703 0.33066
 48 Cs16  0.79316 0.75092 0.08420
```

| Site | Atoms in the cell | Neighbours (within 1.2 times either atom's nearest, as they are or scaled by covalent radii, with no atom but hydrogen between; a cation among anions lists only those) |
| --- | --- | --- |
| H1 | 1 | 1 Fe at 1.60 Å; 4 Cs at 2.94–3.16 Å |
| H2 | 1 | 1 Co at 1.54 Å; 4 Cs at 2.91–3.23 Å |
| H3 | 1 | 6 Cs at 3.12–3.58 Å; 2 H at 3.13–3.40 Å |
| H4 | 1 | 1 Ga at 1.59 Å; 2 Cs at 3.06–3.33 Å; 1 H at 3.40 Å |
| H5 | 1 | 6 Cs at 2.98–3.55 Å |
| H6 | 1 | 1 Fe at 1.62 Å; 1 Sc at 2.20 Å; 2 Cs at 2.98–3.03 Å |
| H7 | 1 | 5 Cs at 2.96–3.23 Å |
| H8 | 1 | 1 Ga at 1.58 Å; 1 H at 3.27 Å; 2 Cs at 3.38–3.38 Å |
| H9 | 1 | 6 Cs at 3.00–3.32 Å |
| H10 | 1 | 1 Fe at 1.62 Å; 1 Sc at 2.12 Å; 3 Cs at 3.04–3.33 Å |
| H11 | 1 | 1 Co at 1.57 Å; 1 Sc at 2.11 Å; 3 Cs at 3.01–3.27 Å |
| H12 | 1 | 1 Fe at 1.57 Å; 4 Cs at 2.96–3.10 Å; 1 H at 3.13 Å |
| H13 | 1 | 5 Cs at 2.90–2.95 Å; 1 H at 3.27 Å |
| H14 | 1 | 5 Cs at 3.00–3.08 Å |
| H15 | 1 | 1 Co at 1.57 Å; 1 Sc at 2.17 Å; 4 Cs at 3.08–3.27 Å |
| H16 | 1 | 1 Fe at 1.62 Å; 1 Sc at 2.08 Å; 4 Cs at 3.17–3.33 Å |
| H17 | 1 | 1 Ga at 1.59 Å; 4 Cs at 3.08–3.43 Å; 1 H at 3.64 Å |
| H18 | 1 | 6 Cs at 2.94–3.22 Å |
| H19 | 1 | 1 Sc at 1.98 Å; 3 Cs at 2.96–3.12 Å |
| H20 | 1 | 1 Co at 1.55 Å; 1 Sc at 2.17 Å; 2 Cs at 2.82–2.87 Å |
| H21 | 1 | 1 Sc at 1.96 Å; 3 Cs at 2.98–3.06 Å; 1 H at 3.40 Å |
| H22 | 1 | 5 Cs at 3.06–3.49 Å; 1 H at 3.64 Å |
| H23 | 1 | 1 Ga at 1.59 Å; 4 Cs at 3.14–3.31 Å |
| H24 | 1 | 1 Co at 1.54 Å; 4 Cs at 3.08–3.43 Å |
| H25 | 1 | 1 Fe at 1.59 Å; 4 Cs at 3.14–3.40 Å |
| H26 | 1 | 1 Co at 1.53 Å; 4 Cs at 2.93–3.13 Å |
| H27 | 1 | 5 Cs at 2.91–3.27 Å; 1 H at 3.40 Å |
| H28 | 1 | 5 Cs at 2.93–3.13 Å |
| Sc1 | 1 | 8 H at 1.96–2.20 Å |
| Fe1 | 1 | 6 H at 1.57–1.62 Å |
| Co1 | 1 | 6 H at 1.53–1.57 Å |
| Ga1 | 1 | 4 H at 1.58–1.59 Å |
| Cs1 | 1 | 6 H at 2.93–3.42 Å |
| Cs2 | 1 | 8 H at 2.87–3.49 Å |
| Cs3 | 1 | 6 H at 2.94–3.18 Å |
| Cs4 | 1 | 6 H at 2.98–3.32 Å |
| Cs5 | 1 | 7 H at 2.93–3.09 Å |
| Cs6 | 1 | 7 H at 2.96–3.33 Å |
| Cs7 | 1 | 7 H at 2.91–3.18 Å |
| Cs8 | 1 | 8 H at 2.91–3.38 Å |
| Cs9 | 1 | 7 H at 2.92–3.40 Å |
| Cs10 | 1 | 8 H at 2.98–3.34 Å |
| Cs11 | 1 | 6 H at 2.82–3.21 Å |
| Cs12 | 1 | 9 H at 2.96–3.43 Å |
| Cs13 | 1 | 7 H at 2.90–3.55 Å |
| Cs14 | 1 | 5 H at 3.05–3.24 Å |
| Cs15 | 1 | 8 H at 2.92–3.33 Å |
| Cs16 | 1 | 9 H at 2.98–3.58 Å |

The main run is in r²SCAN+U, on a 3×3×2 mesh of k-points. Its settings, its last cycles and its gradients are:

```
ENCUT = 600
LASPH = True
EDIFF = 9.6e-06
ISMEAR = 0
SIGMA = 0.03
ISPIN = 2
LDAU = True
LDAUL = -1 -1 2 -1 -1 -1
LDAUU = 0.0 0.0 1.5 0.0 0.0 0.0
METAGGA = R2SCAN
LEFG = True
LHYPERFINE = True
NGYROMAG = 1 1 1 1 1 1

       N       E                     dE             d eps       ncg     rms          rms(c)
DAV:  30    -0.590442730601E+03   -0.17291E-04   -0.11996E-05  6615   0.241E-02    0.165E-02
DAV:  31    -0.590442719141E+03    0.11460E-04   -0.15800E-04  7200   0.617E-02    0.165E-02
DAV:  32    -0.590442712762E+03    0.63797E-05   -0.65180E-05  6705   0.413E-02
   1 F= -.59044271E+03 E0= -.59044271E+03  d E =-.958056E-74  mag=     1.0000

Electric field gradients (V/A^2)
---------------------------------------------------------------------
 ion       V_xx      V_yy      V_zz      V_xy      V_xz      V_yz
---------------------------------------------------------------------
   1      -4.499     5.688    -1.189    -2.229     0.725    -5.588
   2       1.285    -0.420    -0.866     5.590     5.453     4.789
   3      -0.225    -0.068     0.293     0.029    -0.099    -0.181
   4      -3.255     4.845    -1.590     4.105    -2.503    -5.653
   5      -0.365    -0.090     0.455     0.145    -0.176     0.043
   6       4.595    -3.157    -1.439    -0.682    -5.827     0.499
   7      -0.143    -0.140     0.283     0.085    -0.302     0.050
   8      -3.414     1.878     1.536     3.206     3.047     6.764
   9      -0.184     0.383    -0.200     0.147    -0.129     0.115
  10      -2.251     4.681    -2.430    -1.230     1.256    -5.593
  11       1.290     0.735    -2.024     3.253     5.848     4.032
  12       6.437    -5.176    -1.261    -1.480    -5.776     0.343
  13      -0.304     0.078     0.226     0.157     0.172    -0.162
  14      -0.143    -0.137     0.280     0.458    -0.197     0.116
  15      -5.893     3.676     2.217    -0.405     0.257    -5.611
  16      -1.130    -0.153     1.283     5.589     2.831     2.663
  17       3.429    -3.667     0.239    -2.978    -6.588     2.237
  18      -0.347     0.302     0.045     0.343    -0.033    -0.155
  19      -1.660    -1.870     3.530    -0.120    -0.532     0.177
  20       3.121    -0.966    -2.155    -4.213    -5.884     3.496
  21       3.220    -1.363    -1.857    -1.645     1.565    -0.522
  22       0.200     0.098    -0.298     0.183     0.079    -0.070
  23       3.250    -2.868    -0.381    -3.933     5.844    -2.915
  24      -5.124     3.796     1.328     0.078    -0.061    -8.104
  25      -0.689     0.494     0.195     4.885     4.513     5.057
  26       3.248    -1.958    -1.290    -5.552    -5.686     3.668
  27      -0.499     0.526    -0.027     0.429     0.003    -0.130
  28      -0.212     0.267    -0.055     0.377     0.230     0.014
  29       5.854   -23.674    17.820   -11.262    -0.681     2.736
  30     -32.867   -57.790    90.657   -29.047   -12.310   -27.796
  31     -10.258    11.349    -1.090     6.413     9.257    -0.737
  32       0.822     0.198    -1.020    -9.527     5.015   -10.066
  33      -4.887   -75.636    80.523   -44.455    48.255    -1.049
  34      -4.489     5.155    -0.666   -34.536   -39.550    -6.886
  35      51.898    -7.676   -44.222     5.209    -8.255     3.652
  36      30.069     5.128   -35.198   -21.885   -34.042   -32.401
  37     -13.745    19.922    -6.177   -24.305    31.067    -5.086
  38       1.004    28.579   -29.583    -6.770    -7.133    40.520
  39      78.732   -27.572   -51.161   -46.376    48.764    -4.900
  40      16.904    -9.214    -7.690    -5.472    38.288    -5.809
  41       3.536   -27.045    23.509   -14.766     4.247    -7.710
  42      18.567    -9.500    -9.067    -3.164    19.590    28.785
  43      37.407    15.212   -52.619   -33.522    50.075    65.789
  44     -28.721     0.244    28.477     6.295   -20.438    32.692
  45      15.992    22.389   -38.380   -26.771    28.418   -15.486
  46     -37.324    44.704    -7.379   -17.745   -14.773   -11.617
  47      27.947   -49.919    21.973   -36.679    25.599    -4.731
  48      62.446   -68.276     5.830   -33.371   -31.206     3.927
```

For an error bar it is repeated in LAK+U, on a 3×3×2 mesh of k-points. Its settings, its last cycles and its gradients are:

```
ENCUT = 600
LASPH = True
EDIFF = 9.6e-06
ISMEAR = 0
SIGMA = 0.03
ISPIN = 2
LDAU = True
LDAUL = -1 -1 2 -1 -1 -1
LDAUU = 0.0 0.0 1.5 0.0 0.0 0.0
METAGGA = LAK
LEFG = True
LHYPERFINE = True
NGYROMAG = 1 1 1 1 1 1

       N       E                     dE             d eps       ncg     rms          rms(c)
DAV:  35     0.467236124269E+03   -0.10849E-04   -0.44829E-05  7650   0.348E-02    0.145E-02
DAV:  36     0.467236135225E+03    0.10956E-04   -0.11036E-04  6930   0.525E-02    0.125E-02
DAV:  37     0.467236143374E+03    0.81485E-05   -0.80924E-05  7590   0.439E-02
   1 F= 0.46723614E+03 E0= 0.46723614E+03  d E =-.474420E-85  mag=     1.0000

Electric field gradients (V/A^2)
---------------------------------------------------------------------
 ion       V_xx      V_yy      V_zz      V_xy      V_xz      V_yz
---------------------------------------------------------------------
   1      -4.687     5.927    -1.240    -2.325     0.766    -5.897
   2       1.335    -0.429    -0.905     5.862     5.703     5.026
   3      -0.215    -0.093     0.307     0.017    -0.114    -0.194
   4      -3.362     5.016    -1.654     4.265    -2.613    -5.878
   5      -0.392    -0.082     0.474     0.146    -0.184     0.045
   6       4.853    -3.363    -1.489    -0.716    -6.154     0.499
   7      -0.150    -0.140     0.289     0.091    -0.305     0.057
   8      -3.550     1.970     1.580     3.322     3.173     7.044
   9      -0.172     0.382    -0.211     0.143    -0.136     0.116
  10      -2.432     4.966    -2.535    -1.352     1.334    -5.898
  11       1.374     0.680    -2.054     3.522     6.140     4.252
  12       6.730    -5.391    -1.339    -1.543    -6.105     0.371
  13      -0.322     0.089     0.233     0.160     0.161    -0.166
  14      -0.148    -0.138     0.286     0.473    -0.191     0.116
  15      -6.146     3.831     2.315    -0.423     0.265    -6.026
  16      -1.177    -0.193     1.370     5.791     3.090     2.934
  17       3.593    -3.850     0.257    -3.102    -6.872     2.332
  18      -0.362     0.316     0.047     0.353    -0.022    -0.166
  19      -1.720    -1.929     3.648    -0.118    -0.568     0.194
  20       3.307    -1.088    -2.219    -4.488    -6.177     3.672
  21       3.327    -1.412    -1.915    -1.699     1.622    -0.533
  22       0.197     0.093    -0.290     0.186     0.080    -0.068
  23       3.378    -3.002    -0.376    -4.089     6.066    -3.014
  24      -5.354     3.969     1.385     0.078    -0.060    -8.484
  25      -0.729     0.510     0.219     5.111     4.773     5.341
  26       3.384    -2.040    -1.344    -5.812    -5.946     3.835
  27      -0.516     0.539    -0.023     0.442    -0.005    -0.126
  28      -0.219     0.269    -0.050     0.391     0.242     0.014
  29       5.660   -23.663    18.003   -11.357    -0.541     3.160
  30     -27.313   -49.166    76.479   -28.377   -10.431   -25.781
  31      -8.793     9.176    -0.384     5.876     9.126    -1.121
  32       0.052     0.597    -0.649    -9.632     4.951   -10.034
  33      -3.401   -80.567    83.969   -47.405    50.207    -1.324
  34      -3.974     2.849     1.126   -34.871   -40.381    -7.878
  35      53.757    -3.913   -49.844     6.510   -10.312     3.799
  36      33.365     4.338   -37.703   -23.067   -36.322   -33.372
  37     -12.248    19.999    -7.750   -26.687    32.784    -6.671
  38       1.872    31.011   -32.882    -5.798    -8.833    42.021
  39      83.385   -30.760   -52.625   -49.414    49.834    -5.860
  40      15.278    -9.271    -6.008    -6.054    37.050    -5.053
  41       3.909   -30.775    26.866   -15.037     5.449    -7.044
  42      20.419    -9.785   -10.634    -5.363    21.976    29.156
  43      42.492    14.772   -57.265   -36.353    52.165    68.361
  44     -27.550    -2.026    29.576     7.080   -20.175    33.433
  45      18.835    24.646   -43.481   -28.980    28.997   -16.471
  46     -40.046    46.986    -6.939   -17.564   -17.474   -11.216
  47      28.977   -54.324    25.348   -39.046    26.182    -4.374
  48      65.495   -69.756     4.261   -34.509   -33.443     5.106
```

In r²SCAN, every nucleus was given a gyromagnetic ratio of 1 MHz/T, so a coupling in MHz, times half of the cell's moment of 1.000 μB, is a field in tesla.

```
Fermi contact (isotropic) hyperfine coupling parameter (MHz)
 -------------------------------------------------------------
  ion      A_pw      A_1PS     A_1AE     A_1c      A_tot
 -------------------------------------------------------------
   1      -0.840    -0.847    -1.393     0.000    -1.386
   2       0.001     0.001     0.001     0.000     0.001
   3      -0.026    -0.026    -0.043     0.000    -0.043
   4      -0.000    -0.000    -0.000     0.000    -0.000
   5      -0.003    -0.003    -0.005     0.000    -0.005
   6      -0.454    -0.458    -0.753     0.000    -0.749
   7       0.000     0.000     0.000     0.000     0.000
   8      -0.000    -0.000    -0.000     0.000    -0.000
   9      -0.000    -0.000    -0.001     0.000    -0.001
  10      -0.462    -0.466    -0.766     0.000    -0.762
  11       0.009     0.009     0.014     0.000     0.014
  12      -0.893    -0.901    -1.482     0.000    -1.474
  13      -0.006    -0.006    -0.009     0.000    -0.009
  14       0.022     0.022     0.037     0.000     0.037
  15       0.006     0.006     0.009     0.000     0.009
  16      -0.425    -0.429    -0.706     0.000    -0.702
  17      -0.001    -0.001    -0.001     0.000    -0.001
  18      -0.004    -0.004    -0.006     0.000    -0.006
  19       0.035     0.036     0.059     0.000     0.058
  20       0.001     0.001     0.002     0.000     0.002
  21       0.019     0.019     0.032     0.000     0.032
  22      -0.001    -0.001    -0.002     0.000    -0.002
  23       0.000     0.000     0.000     0.000     0.000
  24       0.002     0.002     0.003     0.000     0.003
  25      -0.957    -0.965    -1.588     0.000    -1.579
  26      -0.002    -0.002    -0.003     0.000    -0.003
  27      -0.004    -0.004    -0.007     0.000    -0.007
  28      -0.002    -0.002    -0.004     0.000    -0.004
  29      -0.298    -0.296    -1.873     0.463    -1.875
  30      32.434    32.437    43.907   -54.589    43.904
  31      -0.051    -0.051    -0.172     0.078    -0.172
  32       0.000     0.000    -0.018    -0.000    -0.018
  33       0.001     0.000    -0.140    -0.001    -0.140
  34       0.000     0.000    -0.049    -0.001    -0.049
  35       0.007     0.006    -3.034    -0.025    -3.034
  36       0.001     0.001    -0.629    -0.005    -0.628
  37      -0.000    -0.000     0.016     0.000     0.016
  38       0.001     0.001    -0.251    -0.002    -0.251
  39      -0.011    -0.011     2.108     0.024     2.108
  40       0.003     0.003    -0.967    -0.010    -0.967
  41       0.001     0.001    -0.216    -0.002    -0.216
  42       0.003     0.002    -1.101    -0.010    -1.100
  43      -0.000    -0.000     0.037     0.000     0.037
  44       0.004     0.004    -1.794    -0.016    -1.794
  45       0.003     0.003    -0.517    -0.006    -0.516
  46      -0.000    -0.000    -0.057    -0.000    -0.057
  47       0.000     0.000    -0.023    -0.000    -0.023
  48       0.005     0.004    -1.363    -0.015    -1.362

Dipolar hyperfine coupling parameters (MHz)
 ---------------------------------------------------------------------
  ion      A_xx      A_yy      A_zz      A_xy      A_xz      A_yz
 ---------------------------------------------------------------------
   1      -0.520     0.658    -0.138    -0.256     0.062    -0.624
   2      -0.010     0.025    -0.014     0.011    -0.001    -0.003
   3       0.032    -0.023    -0.010    -0.004    -0.014     0.004
   4      -0.001    -0.004     0.004    -0.002     0.003    -0.006
   5      -0.011     0.003     0.008    -0.003    -0.001     0.017
   6       0.654    -0.591    -0.063    -0.146    -0.622     0.003
   7      -0.003     0.017    -0.014    -0.014     0.002    -0.005
   8      -0.002    -0.002     0.004    -0.003    -0.001     0.004
   9       0.028    -0.012    -0.016     0.002     0.001     0.006
  10      -0.491     0.629    -0.138    -0.327     0.079    -0.584
  11      -0.029     0.052    -0.023     0.017    -0.004    -0.016
  12       0.775    -0.617    -0.159    -0.186    -0.634     0.030
  13      -0.019    -0.004     0.022     0.003     0.004     0.025
  14      -0.008    -0.001     0.009     0.001    -0.003    -0.002
  15      -0.010     0.037    -0.028     0.032     0.009     0.015
  16      -0.029     0.008     0.022     0.511     0.451     0.514
  17       0.007    -0.009     0.002     0.000    -0.002    -0.005
  18      -0.003    -0.014     0.017    -0.006     0.017    -0.010
  19      -0.001    -0.002     0.003     0.035    -0.039    -0.045
  20      -0.001     0.015    -0.014     0.016    -0.001    -0.005
  21       0.056    -0.020    -0.037     0.040    -0.004     0.003
  22       0.002     0.007    -0.009    -0.011     0.004    -0.006
  23       0.002    -0.016     0.014    -0.001     0.018    -0.001
  24      -0.009     0.023    -0.014     0.013     0.001     0.002
  25      -0.065     0.043     0.022     0.549     0.462     0.530
  26      -0.011     0.026    -0.015     0.008     0.001     0.001
  27      -0.013    -0.000     0.013     0.007    -0.008    -0.020
  28      -0.006    -0.003     0.009     0.001    -0.002     0.004
  29      -0.041    -0.012     0.054     0.199     0.077     0.048
  30      -4.478   -13.788    18.266    -6.997    -4.896    -4.717
  31      -0.070     0.028     0.041     0.002     0.005    -0.025
  32       0.002    -0.007     0.005    -0.003     0.003    -0.003
  33       0.005     0.006    -0.012     0.011    -0.021     0.016
  34       0.006     0.006    -0.012     0.006    -0.008     0.008
  35       0.061     0.004    -0.065     0.101    -0.022    -0.226
  36       0.088     0.028    -0.116     0.005     0.021    -0.047
  37      -0.013     0.013    -0.000    -0.009    -0.008    -0.002
  38       0.011     0.073    -0.084    -0.000    -0.007    -0.018
  39      -0.503    -0.585     1.088     0.045    -0.361    -0.209
  40       0.005     0.036    -0.040    -0.074     0.025    -0.064
  41       0.004     0.023    -0.026    -0.003    -0.024    -0.015
  42       0.084    -0.119     0.035    -0.167     0.024     0.009
  43      -0.004     0.012    -0.008     0.016    -0.006    -0.010
  44       0.035    -0.048     0.014     0.089    -0.132     0.025
  45       0.053     0.028    -0.081    -0.064    -0.104    -0.121
  46       0.005    -0.003    -0.002     0.001    -0.001     0.005
  47      -0.011     0.002     0.009     0.000     0.003     0.006
  48       0.093    -0.033    -0.060     0.076     0.020     0.065
```

In LAK, every nucleus was given a gyromagnetic ratio of 1 MHz/T, so a coupling in MHz, times half of the cell's moment of 1.000 μB, is a field in tesla.

```
Fermi contact (isotropic) hyperfine coupling parameter (MHz)
 -------------------------------------------------------------
  ion      A_pw      A_1PS     A_1AE     A_1c      A_tot
 -------------------------------------------------------------
   1      -0.750    -0.758    -1.246     0.000    -1.239
   2       0.002     0.002     0.003     0.000     0.003
   3      -0.025    -0.025    -0.040     0.000    -0.040
   4      -0.000    -0.000    -0.000     0.000    -0.000
   5      -0.002    -0.002    -0.003     0.000    -0.003
   6      -0.398    -0.403    -0.662     0.000    -0.657
   7       0.001     0.001     0.001     0.000     0.001
   8      -0.000    -0.001    -0.001     0.000    -0.001
   9       0.002     0.002     0.003     0.000     0.003
  10      -0.385    -0.390    -0.642     0.000    -0.637
  11       0.006     0.006     0.010     0.000     0.010
  12      -0.854    -0.862    -1.417     0.000    -1.409
  13      -0.005    -0.005    -0.008     0.000    -0.008
  14       0.019     0.019     0.031     0.000     0.031
  15       0.005     0.004     0.007     0.000     0.007
  16      -0.346    -0.350    -0.575     0.000    -0.571
  17      -0.001    -0.001    -0.001     0.000    -0.001
  18      -0.003    -0.003    -0.004     0.000    -0.004
  19       0.030     0.031     0.050     0.000     0.050
  20      -0.003    -0.003    -0.005     0.000    -0.005
  21       0.014     0.014     0.023     0.000     0.023
  22      -0.001    -0.001    -0.001     0.000    -0.001
  23       0.000     0.000     0.000     0.000     0.000
  24       0.003     0.003     0.005     0.000     0.005
  25      -0.849    -0.857    -1.410     0.000    -1.401
  26      -0.001    -0.001    -0.001     0.000    -0.001
  27      -0.004    -0.004    -0.006     0.000    -0.006
  28      -0.003    -0.003    -0.004     0.000    -0.004
  29      -0.279    -0.275    -2.131     0.423    -2.135
  30      33.470    33.429    45.504   -56.190    45.545
  31      -0.054    -0.054    -0.159     0.084    -0.159
  32       0.000     0.000    -0.020    -0.000    -0.020
  33       0.001     0.001    -0.184    -0.002    -0.184
  34       0.000     0.000    -0.058    -0.001    -0.058
  35       0.009     0.008    -3.127    -0.030    -3.126
  36       0.002     0.002    -0.714    -0.007    -0.714
  37      -0.000    -0.000     0.029     0.000     0.028
  38       0.001     0.001    -0.306    -0.003    -0.306
  39      -0.012    -0.011     2.040     0.025     2.039
  40       0.004     0.004    -1.181    -0.013    -1.180
  41       0.001     0.001    -0.219    -0.002    -0.219
  42       0.004     0.003    -1.183    -0.013    -1.182
  43      -0.000    -0.000     0.053     0.000     0.053
  44       0.006     0.005    -1.901    -0.019    -1.900
  45       0.004     0.004    -0.635    -0.008    -0.635
  46       0.000     0.000    -0.063    -0.000    -0.062
  47       0.000     0.000    -0.026    -0.000    -0.026
  48       0.007     0.006    -1.670    -0.020    -1.669

Dipolar hyperfine coupling parameters (MHz)
 ---------------------------------------------------------------------
  ion      A_xx      A_yy      A_zz      A_xy      A_xz      A_yz
 ---------------------------------------------------------------------
   1      -0.523     0.655    -0.133    -0.262     0.058    -0.632
   2      -0.010     0.025    -0.014     0.011    -0.001    -0.003
   3       0.033    -0.023    -0.010    -0.004    -0.015     0.004
   4      -0.001    -0.004     0.004    -0.002     0.003    -0.006
   5      -0.011     0.003     0.008    -0.003    -0.001     0.017
   6       0.649    -0.591    -0.058    -0.147    -0.623    -0.003
   7      -0.003     0.017    -0.014    -0.014     0.002    -0.005
   8      -0.002    -0.002     0.004    -0.003    -0.001     0.004
   9       0.028    -0.012    -0.016     0.002     0.001     0.006
  10      -0.491     0.626    -0.135    -0.328     0.075    -0.588
  11      -0.029     0.053    -0.024     0.017    -0.004    -0.016
  12       0.777    -0.623    -0.154    -0.193    -0.643     0.026
  13      -0.018    -0.004     0.022     0.003     0.004     0.025
  14      -0.008    -0.001     0.009     0.001    -0.003    -0.002
  15      -0.010     0.038    -0.027     0.032     0.009     0.016
  16      -0.030     0.004     0.026     0.512     0.452     0.514
  17       0.007    -0.009     0.002     0.000    -0.002    -0.005
  18      -0.003    -0.014     0.017    -0.006     0.017    -0.010
  19      -0.002    -0.002     0.004     0.035    -0.039    -0.045
  20      -0.001     0.016    -0.015     0.017    -0.001    -0.005
  21       0.057    -0.020    -0.037     0.040    -0.004     0.003
  22       0.002     0.007    -0.010    -0.011     0.004    -0.006
  23       0.002    -0.016     0.014    -0.001     0.018    -0.001
  24      -0.009     0.023    -0.014     0.013     0.001     0.002
  25      -0.069     0.039     0.030     0.553     0.469     0.537
  26      -0.011     0.026    -0.015     0.008     0.001     0.001
  27      -0.013    -0.000     0.013     0.007    -0.008    -0.020
  28      -0.006    -0.003     0.009     0.001    -0.002     0.004
  29      -0.038    -0.027     0.065     0.158     0.081     0.056
  30      -4.247   -13.647    17.895    -7.567    -4.974    -5.031
  31      -0.055     0.024     0.031     0.008     0.005    -0.027
  32       0.002    -0.007     0.005    -0.003     0.003    -0.003
  33       0.012     0.005    -0.018     0.017    -0.030     0.031
  34       0.006     0.007    -0.013     0.007    -0.010     0.009
  35       0.104    -0.033    -0.071     0.122    -0.023    -0.236
  36       0.095     0.043    -0.138     0.004     0.035    -0.046
  37      -0.013     0.013     0.001    -0.008    -0.009    -0.002
  38       0.017     0.078    -0.094    -0.001    -0.002    -0.010
  39      -0.501    -0.585     1.086     0.061    -0.358    -0.219
  40       0.035    -0.005    -0.030    -0.052     0.032    -0.099
  41      -0.001     0.024    -0.023    -0.004    -0.024    -0.016
  42       0.040    -0.094     0.054    -0.167     0.049     0.002
  43      -0.003     0.013    -0.011     0.018    -0.006    -0.015
  44      -0.005    -0.027     0.032     0.118    -0.140     0.027
  45       0.065     0.036    -0.101    -0.095    -0.141    -0.161
  46       0.005    -0.004    -0.001     0.000    -0.001     0.005
  47      -0.011     0.002     0.009     0.000     0.003     0.006
  48       0.084    -0.034    -0.051     0.041     0.041     0.093
```

At Co1, atom 31 of the table, the tensor's principal values are 3.83, 13.38 and -17.21 V/Å². As 1 V/Å² is 10²⁰ V/m², Vzz = -1.721×10²¹ V/m², and η = |0.383 − (1.338)|/1.721 = 0.55. Its coupling is C_Q = eQVzz/h = 0.02418 × (420) × (-1.721) = -17.479 MHz. At Fe1 the Mössbauer line splits by (e|QVzz|/2)√(1 + η²/3) c/Eγ = (160×10⁻³¹ × 9.608×10²¹/2) × 1.081 × c/(14.41×10³) = 1.73 mm/s.

| Site | Atoms | Vzz (10²¹ V/m²) | η |
| --- | --- | --- | --- |
| H1 | 1 | +0.920 ± 0.045 | 0.12 ± <0.01 |
| H2 | 1 | +1.066 ± 0.051 | 0.02 ± <0.01 |
| H3 | 1 | +0.039 ± 0.002 | 0.26 ± 0.06 |
| H4 | 1 | +0.989 ± 0.038 | 0.02 ± <0.01 |
| H5 | 1 | +0.049 ± 0.002 | 0.88 ± 0.02 |
| H6 | 1 | +0.820 ± 0.047 | 0.22 ± 0.01 |
| H7 | 1 | +0.044 ± 0.001 | 0.58 ± 0.03 |
| H8 | 1 | +0.994 ± 0.040 | 0.02 ± <0.01 |
| H9 | 1 | +0.043 ± <0.001 | 0.70 ± 0.04 |
| H10 | 1 | +0.803 ± 0.048 | 0.39 ± 0.01 |
| H11 | 1 | +0.886 ± 0.053 | 0.52 ± 0.03 |
| H12 | 1 | +0.967 ± 0.049 | 0.13 ± 0.01 |
| H13 | 1 | -0.043 ± 0.001 | 0.56 ± 0.01 |
| H14 | 1 | -0.065 ± 0.001 | 0.17 ± 0.02 |
| H15 | 1 | +0.862 ± 0.054 | 0.37 ± 0.03 |
| H16 | 1 | +0.742 ± 0.048 | 0.69 ± 0.04 |
| H17 | 1 | +0.965 ± 0.042 | 0.03 ± <0.01 |
| H18 | 1 | +0.050 ± 0.002 | 0.98 ± 0.01 |
| H19 | 1 | +0.359 ± 0.012 | 0.07 ± 0.01 |
| H20 | 1 | +0.971 ± 0.054 | 0.26 ± 0.02 |
| H21 | 1 | +0.420 ± 0.014 | 0.10 ± <0.01 |
| H22 | 1 | +0.034 ± <0.001 | 0.97 ± 0.04 |
| H23 | 1 | +0.949 ± 0.036 | 0.01 ± <0.01 |
| H24 | 1 | +1.076 ± 0.050 | 0.05 ± <0.01 |
| H25 | 1 | +0.967 ± 0.052 | 0.04 ± 0.01 |
| H26 | 1 | +1.062 ± 0.049 | 0.03 ± <0.01 |
| H27 | 1 | +0.070 ± 0.002 | 0.88 ± 0.01 |
| H28 | 1 | -0.051 ± 0.002 | 0.99 ± 0.02 |
| Sc1 | 1 | -2.760 ± 0.012 | 0.32 ± 0.01 |
| Fe1 | 1 | +9.608 ± 1.430 | 0.71 ± 0.09 |
| Co1 | 1 | -1.721 ± 0.133 | 0.55 ± 0.14 |
| Ga1 | 1 | +1.662 ± 0.006 | 0.40 ± 0.02 |
| Cs1 | 1 | +10.446 ± 0.484 | 0.91 ± 0.03 |
| Cs2 | 1 | -5.727 ± 0.105 | 0.67 ± 0.01 |
| Cs3 | 1 | +5.300 ± 0.241 | 0.71 ± 0.14 |
| Cs4 | 1 | -6.958 ± 0.383 | 0.34 ± 0.04 |
| Cs5 | 1 | -4.499 ± 0.166 | 0.86 ± 0.10 |
| Cs6 | 1 | +5.110 ± 0.314 | 0.98 ± 0.01 |
| Cs7 | 1 | +11.013 ± 0.584 | 0.28 ± 0.04 |
| Cs8 | 1 | +4.594 ± 0.160 | 0.55 ± 0.02 |
| Cs9 | 1 | -3.356 ± 0.318 | 0.59 ± 0.04 |
| Cs10 | 1 | -4.245 ± 0.285 | 0.54 ± 0.02 |
| Cs11 | 1 | -11.631 ± 0.657 | 0.06 ± 0.04 |
| Cs12 | 1 | +5.237 ± 0.067 | 0.65 ± 0.01 |
| Cs13 | 1 | +5.616 ± 0.449 | 0.81 ± 0.01 |
| Cs14 | 1 | +4.968 ± 0.217 | 0.94 ± 0.05 |
| Cs15 | 1 | -6.479 ± 0.532 | 0.85 ± 0.06 |
| Cs16 | 1 | +8.313 ± 0.433 | 0.84 ± 0.05 |

| Site | Nucleus | C_Q (MHz) | Lines with no applied or hyperfine field (MHz) |
| --- | --- | --- | --- |
| H1 | ²H | +0.064 ± 0.003 | 0.046, 0.050 |
| H2 | ²H | +0.074 ± 0.004 | 0.055, 0.056 |
| H3 | ²H | +0.003 ± <0.001 | 0.002, 0.002 |
| H4 | ²H | +0.068 ± 0.003 | 0.051, 0.052 |
| H5 | ²H | +0.003 ± <0.001 | 0.002, 0.003 |
| H6 | ²H | +0.057 ± 0.003 | 0.039, 0.046 |
| H7 | ²H | +0.003 ± <0.001 | 0.002, 0.003 |
| H8 | ²H | +0.069 ± 0.003 | 0.051, 0.052 |
| H9 | ²H | +0.003 ± <0.001 | 0.002, 0.003 |
| H10 | ²H | +0.055 ± 0.003 | 0.036, 0.047 |
| H11 | ²H | +0.061 ± 0.004 | 0.038, 0.054 |
| H12 | ²H | +0.067 ± 0.003 | 0.048, 0.052 |
| H13 | ²H | -0.003 ± <0.001 | 0.002, 0.003 |
| H14 | ²H | -0.004 ± <0.001 | 0.003, 0.004 |
| H15 | ²H | +0.060 ± 0.004 | 0.039, 0.050 |
| H16 | ²H | +0.051 ± 0.003 | 0.030, 0.047 |
| H17 | ²H | +0.067 ± 0.003 | 0.050, 0.051 |
| H18 | ²H | +0.003 ± <0.001 | 0.002, 0.003 |
| H19 | ²H | +0.025 ± 0.001 | 0.018, 0.019 |
| H20 | ²H | +0.067 ± 0.004 | 0.046, 0.055 |
| H21 | ²H | +0.029 ± 0.001 | 0.021, 0.022 |
| H22 | ²H | +0.002 ± <0.001 | 0.001, 0.002 |
| H23 | ²H | +0.066 ± 0.003 | 0.049, 0.049 |
| H24 | ²H | +0.074 ± 0.003 | 0.055, 0.057 |
| H25 | ²H | +0.067 ± 0.004 | 0.049, 0.051 |
| H26 | ²H | +0.073 ± 0.003 | 0.054, 0.056 |
| H27 | ²H | +0.005 ± <0.001 | 0.003, 0.005 |
| H28 | ²H | -0.003 ± <0.001 | 0.002, 0.003 |
| Sc1 | ⁴⁵Sc | +14.68 ± 0.06 | 1.38, 2.01, 3.11 |
| Co1 | ⁵⁹Co | -17.48 ± 1.35 | 2.20, 2.29, 3.63 |
| Ga1 | ⁶⁹Ga | +6.87 ± 0.02 | 3.53 |
| Cs1 | ¹³³Cs | -0.866 ± 0.040 | 0.154, 0.114, 0.169 |
| Cs2 | ¹³³Cs | +0.475 ± 0.009 | 0.068, 0.062, 0.097 |
| Cs3 | ¹³³Cs | -0.440 ± 0.020 | 0.066, 0.057, 0.089 |
| Cs4 | ¹³³Cs | +0.577 ± 0.032 | 0.056, 0.078, 0.122 |
| Cs5 | ¹³³Cs | +0.373 ± 0.014 | 0.064, 0.049, 0.074 |
| Cs6 | ¹³³Cs | -0.424 ± 0.026 | 0.080, 0.057, 0.081 |
| Cs7 | ¹³³Cs | -0.913 ± 0.048 | 0.082, 0.126, 0.194 |
| Cs8 | ¹³³Cs | -0.381 ± 0.013 | 0.048, 0.050, 0.079 |
| Cs9 | ¹³³Cs | +0.278 ± 0.026 | 0.037, 0.036, 0.057 |
| Cs10 | ¹³³Cs | +0.352 ± 0.024 | 0.043, 0.046, 0.073 |
| Cs11 | ¹³³Cs | +0.965 ± 0.054 | 0.070, 0.137, 0.207 |
| Cs12 | ¹³³Cs | -0.434 ± 0.006 | 0.061, 0.056, 0.089 |
| Cs13 | ¹³³Cs | -0.466 ± 0.037 | 0.076, 0.061, 0.093 |
| Cs14 | ¹³³Cs | -0.412 ± 0.018 | 0.075, 0.055, 0.080 |
| Cs15 | ¹³³Cs | +0.537 ± 0.044 | 0.091, 0.070, 0.106 |
| Cs16 | ¹³³Cs | -0.689 ± 0.036 | 0.116, 0.090, 0.137 |

| Site | Nucleus | Quadrupole splitting (mm/s) |
| --- | --- | --- |
| Fe1 | ⁵⁷Fe | 1.73 ± 0.23 |

A contact field is the valence coupling A_tot and the core's A_1c together. The table's values are r²SCAN's, but for its last column. At Fe1 the field is (43.904 + (-54.589)) × 0.500 = -5.34 T. A negative field opposes the cell's net magnetic moment. Moments are those inside a sphere round each atom.

| Site | Moment (μB) | Valence part (T) | Core part (T) | Contact field (T) | Largest dipolar part (T) | Contact field in LAK (T) |
| --- | --- | --- | --- | --- | --- | --- |
| H1 | -0.016 | -0.69 | +0.00 | -0.69 ± 0.07 | +0.52 | -0.62 |
| H2 | +0.000 | +0.00 | +0.00 | +0.00 ± <0.01 | +0.01 | +0.00 |
| H3 | -0.001 | -0.02 | +0.00 | -0.02 ± <0.01 | +0.02 | -0.02 |
| H4 | +0.000 | +0.00 | +0.00 | +0.00 ± <0.01 | +0.00 | +0.00 |
| H5 | +0.000 | +0.00 | +0.00 | +0.00 ± <0.01 | +0.01 | +0.00 |
| H6 | -0.007 | -0.37 | +0.00 | -0.37 ± 0.05 | +0.51 | -0.33 |
| H7 | +0.000 | +0.00 | +0.00 | +0.00 ± <0.01 | +0.01 | +0.00 |
| H8 | +0.000 | +0.00 | +0.00 | +0.00 ± <0.01 | +0.00 | +0.00 |
| H9 | +0.000 | +0.00 | +0.00 | +0.00 ± <0.01 | +0.01 | +0.00 |
| H10 | -0.008 | -0.38 | +0.00 | -0.38 ± 0.06 | +0.51 | -0.32 |
| H11 | +0.000 | +0.01 | +0.00 | +0.01 ± <0.01 | +0.03 | +0.01 |
| H12 | -0.016 | -0.74 | +0.00 | -0.74 ± 0.03 | +0.56 | -0.70 |
| H13 | +0.000 | +0.00 | +0.00 | +0.00 ± <0.01 | +0.02 | +0.00 |
| H14 | +0.001 | +0.02 | +0.00 | +0.02 ± <0.01 | +0.00 | +0.02 |
| H15 | +0.000 | +0.00 | +0.00 | +0.00 ± <0.01 | +0.03 | +0.00 |
| H16 | -0.008 | -0.35 | +0.00 | -0.35 ± 0.07 | +0.49 | -0.29 |
| H17 | +0.000 | +0.00 | +0.00 | +0.00 ± <0.01 | -0.01 | +0.00 |
| H18 | +0.000 | +0.00 | +0.00 | +0.00 ± <0.01 | +0.01 | +0.00 |
| H19 | +0.001 | +0.03 | +0.00 | +0.03 ± <0.01 | +0.04 | +0.03 |
| H20 | +0.000 | +0.00 | +0.00 | +0.00 ± <0.01 | +0.01 | +0.00 |
| H21 | +0.000 | +0.02 | +0.00 | +0.02 ± <0.01 | +0.04 | +0.01 |
| H22 | +0.000 | +0.00 | +0.00 | +0.00 ± <0.01 | +0.01 | +0.00 |
| H23 | +0.000 | +0.00 | +0.00 | +0.00 ± <0.01 | +0.01 | +0.00 |
| H24 | +0.000 | +0.00 | +0.00 | +0.00 ± <0.01 | +0.01 | +0.00 |
| H25 | -0.019 | -0.79 | +0.00 | -0.79 ± 0.09 | +0.52 | -0.70 |
| H26 | +0.000 | +0.00 | +0.00 | +0.00 ± <0.01 | +0.01 | +0.00 |
| H27 | +0.000 | +0.00 | +0.00 | +0.00 ± <0.01 | +0.02 | +0.00 |
| H28 | +0.000 | +0.00 | +0.00 | +0.00 ± <0.01 | +0.01 | +0.00 |
| Sc1 | -0.016 | -0.94 | +0.23 | -0.71 ± 0.15 | -0.11 | -0.86 |
| Fe1 | +0.894 | +21.95 | -27.29 | -5.34 ± 0.02 | +9.80 | -5.32 |
| Co1 | -0.001 | -0.09 | +0.04 | -0.05 ± 0.01 | -0.04 | -0.04 |
| Ga1 | +0.000 | -0.01 | +0.00 | -0.01 ± <0.01 | +0.00 | -0.01 |
| Cs1 | +0.000 | -0.07 | +0.00 | -0.07 ± 0.02 | -0.02 | -0.09 |
| Cs2 | +0.000 | -0.02 | +0.00 | -0.03 ± <0.01 | -0.01 | -0.03 |
| Cs3 | -0.002 | -1.52 | -0.01 | -1.53 ± 0.05 | -0.13 | -1.58 |
| Cs4 | +0.000 | -0.31 | +0.00 | -0.32 ± 0.04 | -0.07 | -0.36 |
| Cs5 | +0.000 | +0.01 | +0.00 | +0.01 ± 0.01 | -0.01 | +0.01 |
| Cs6 | +0.000 | -0.13 | +0.00 | -0.13 ± 0.03 | -0.04 | -0.15 |
| Cs7 | +0.002 | +1.05 | +0.01 | +1.07 ± 0.03 | +0.60 | +1.03 |
| Cs8 | -0.001 | -0.48 | -0.01 | -0.49 ± 0.11 | +0.06 | -0.60 |
| Cs9 | +0.000 | -0.11 | +0.00 | -0.11 ± <0.01 | -0.02 | -0.11 |
| Cs10 | -0.001 | -0.55 | -0.01 | -0.56 ± 0.04 | -0.11 | -0.60 |
| Cs11 | +0.000 | +0.02 | +0.00 | +0.02 ± 0.01 | +0.01 | +0.03 |
| Cs12 | -0.001 | -0.90 | -0.01 | -0.91 ± 0.05 | +0.08 | -0.96 |
| Cs13 | -0.001 | -0.26 | +0.00 | -0.26 ± 0.06 | -0.11 | -0.32 |
| Cs14 | +0.000 | -0.03 | +0.00 | -0.03 ± <0.01 | +0.00 | -0.03 |
| Cs15 | +0.000 | -0.01 | +0.00 | -0.01 ± <0.01 | +0.01 | -0.01 |
| Cs16 | -0.001 | -0.68 | -0.01 | -0.69 ± 0.16 | +0.07 | -0.84 |

### Cs16ScGaFeCoH28, polymorph F2, ordering F2-2

Within 0.02 Å its space group is P1, and its cell of 48 atoms has these vectors in Å, which fix x, y and z: a₁ = (9.8713, 0.0082, 0.0044); a₂ = (3.7839, 10.8593, -0.0010); a₃ = (2.5056, 4.9635, 10.4569). Each atom's number in VASP's tables for this cell (a supercell has its own), its site and its fractional coordinates are:

```
  1 H1    0.04618 0.87484 0.05969
  2 H2    0.03359 0.49835 0.06645
  3 H3    0.53222 0.98633 0.19546
  4 H4    0.58314 0.48156 0.44561
  5 H5    0.23755 0.85417 0.61786
  6 H6    0.12374 0.05027 0.90059
  7 H7    0.39975 0.57060 0.08844
  8 H8    0.56162 0.27970 0.41445
  9 H9    0.57336 0.91394 0.85016
 10 H10   0.89936 0.18212 0.90790
 11 H11   0.90405 0.40529 0.90532
 12 H12   0.83927 0.00612 0.06113
 13 H13   0.87966 0.07555 0.38618
 14 H14   0.76801 0.73307 0.59577
 15 H15   0.01442 0.29009 0.08803
 16 H16   0.02392 0.06022 0.08300
 17 H17   0.42328 0.32541 0.60784
 18 H18   0.25171 0.73714 0.37444
 19 H19   0.12086 0.31309 0.74055
 20 H20   0.12196 0.41297 0.91273
 21 H21   0.27383 0.15983 0.98133
 22 H22   0.50042 0.46485 0.80007
 23 H23   0.70238 0.23620 0.59939
 24 H24   0.94712 0.60663 0.88650
 25 H25   0.93415 0.99195 0.88825
 26 H26   0.82511 0.48149 0.06937
 27 H27   0.88357 0.58720 0.36516
 28 H28   0.22164 0.23693 0.38037
 29 Sc1   0.07625 0.23480 0.92840
 30 Fe1   0.97136 0.45069 0.98714
 31 Co1   0.97928 0.02854 0.98238
 32 Ga1   0.56642 0.33043 0.51681
 33 Cs1   0.23683 0.50286 0.33850
 34 Cs2   0.33273 0.32518 0.09161
 35 Cs3   0.17621 0.72765 0.90016
 36 Cs4   0.30513 0.08622 0.65741
 37 Cs5   0.62525 0.63618 0.86129
 38 Cs6   0.82529 0.43080 0.65456
 39 Cs7   0.92273 0.84073 0.33170
 40 Cs8   0.72143 0.22466 0.15816
 41 Cs9   0.18963 0.02722 0.31969
 42 Cs10  0.35314 0.85810 0.08896
 43 Cs11  0.21899 0.56363 0.66079
 44 Cs12  0.59452 0.14778 0.88846
 45 Cs13  0.85089 0.92586 0.66067
 46 Cs14  0.52778 0.74793 0.46641
 47 Cs15  0.90588 0.34454 0.33405
 48 Cs16  0.79081 0.75303 0.08649
```

| Site | Atoms in the cell | Neighbours (within 1.2 times either atom's nearest, as they are or scaled by covalent radii, with no atom but hydrogen between; a cation among anions lists only those) |
| --- | --- | --- |
| H1 | 1 | 1 Co at 1.54 Å; 4 Cs at 2.93–3.16 Å |
| H2 | 1 | 1 Fe at 1.58 Å; 4 Cs at 2.95–3.19 Å |
| H3 | 1 | 7 Cs at 3.11–3.62 Å; 2 H at 3.14–3.41 Å |
| H4 | 1 | 1 Ga at 1.59 Å; 3 Cs at 3.05–3.52 Å; 1 H at 3.36 Å |
| H5 | 1 | 5 Cs at 2.98–3.24 Å |
| H6 | 1 | 1 Co at 1.57 Å; 1 Sc at 2.18 Å; 2 Cs at 2.98–3.04 Å |
| H7 | 1 | 5 Cs at 2.94–3.19 Å |
| H8 | 1 | 1 Ga at 1.59 Å; 1 H at 3.30 Å; 2 Cs at 3.35–3.36 Å |
| H9 | 1 | 6 Cs at 3.00–3.32 Å |
| H10 | 1 | 1 Co at 1.56 Å; 1 Sc at 2.12 Å; 3 Cs at 3.05–3.27 Å |
| H11 | 1 | 1 Fe at 1.62 Å; 1 Sc at 2.08 Å; 3 Cs at 3.07–3.30 Å |
| H12 | 1 | 1 Co at 1.52 Å; 4 Cs at 2.97–3.03 Å; 1 H at 3.14 Å |
| H13 | 1 | 5 Cs at 2.89–2.95 Å; 1 H at 3.30 Å |
| H14 | 1 | 5 Cs at 3.00–3.08 Å |
| H15 | 1 | 1 Fe at 1.63 Å; 1 Sc at 2.17 Å; 4 Cs at 3.07–3.31 Å |
| H16 | 1 | 1 Co at 1.57 Å; 1 Sc at 2.12 Å; 4 Cs at 3.09–3.35 Å |
| H17 | 1 | 1 Ga at 1.58 Å; 4 Cs at 3.06–3.44 Å; 1 H at 3.64 Å |
| H18 | 1 | 6 Cs at 2.95–3.20 Å |
| H19 | 1 | 1 Sc at 1.98 Å; 3 Cs at 2.96–3.10 Å |
| H20 | 1 | 1 Fe at 1.60 Å; 1 Sc at 2.16 Å; 2 Cs at 2.81–2.89 Å |
| H21 | 1 | 1 Sc at 1.96 Å; 3 Cs at 2.97–3.10 Å; 1 H at 3.41 Å |
| H22 | 1 | 5 Cs at 3.04–3.38 Å; 1 H at 3.64 Å |
| H23 | 1 | 1 Ga at 1.59 Å; 4 Cs at 3.13–3.28 Å |
| H24 | 1 | 1 Fe at 1.59 Å; 4 Cs at 3.09–3.36 Å |
| H25 | 1 | 1 Co at 1.55 Å; 4 Cs at 3.15–3.43 Å |
| H26 | 1 | 1 Fe at 1.60 Å; 4 Cs at 2.93–3.13 Å |
| H27 | 1 | 5 Cs at 2.90–3.28 Å; 1 H at 3.36 Å |
| H28 | 1 | 5 Cs at 2.91–3.14 Å |
| Sc1 | 1 | 8 H at 1.96–2.18 Å |
| Fe1 | 1 | 6 H at 1.58–1.63 Å |
| Co1 | 1 | 6 H at 1.52–1.57 Å |
| Ga1 | 1 | 4 H at 1.58–1.59 Å |
| Cs1 | 1 | 6 H at 2.91–3.42 Å |
| Cs2 | 1 | 8 H at 2.89–3.48 Å |
| Cs3 | 1 | 6 H at 2.93–3.15 Å |
| Cs4 | 1 | 6 H at 2.98–3.32 Å |
| Cs5 | 1 | 7 H at 2.97–3.15 Å |
| Cs6 | 1 | 8 H at 2.96–3.52 Å |
| Cs7 | 1 | 7 H at 2.90–3.13 Å |
| Cs8 | 1 | 9 H at 2.90–3.62 Å |
| Cs9 | 1 | 7 H at 2.92–3.36 Å |
| Cs10 | 1 | 8 H at 2.97–3.36 Å |
| Cs11 | 1 | 6 H at 2.81–3.20 Å |
| Cs12 | 1 | 9 H at 3.00–3.44 Å |
| Cs13 | 1 | 6 H at 2.89–3.43 Å |
| Cs14 | 1 | 5 H at 3.01–3.24 Å |
| Cs15 | 1 | 8 H at 2.91–3.35 Å |
| Cs16 | 1 | 9 H at 2.97–3.56 Å |

The main run is in r²SCAN+U, on a 3×3×3 mesh of k-points. Its settings, its last cycles and its gradients are:

```
ENCUT = 600
LASPH = True
EDIFF = 9.6e-06
ISMEAR = 0
SIGMA = 0.03
ISPIN = 2
LDAU = True
LDAUL = -1 -1 2 -1 -1 -1
LDAUU = 0.0 0.0 1.5 0.0 0.0 0.0
METAGGA = R2SCAN
LEFG = True
LHYPERFINE = True
NGYROMAG = 1 1 1 1 1 1

       N       E                     dE             d eps       ncg     rms          rms(c)
DAV:  31    -0.590417126416E+03   -0.43779E-04   -0.36763E-04 12510   0.827E-02    0.104E-02
DAV:  32    -0.590417136747E+03   -0.10331E-04   -0.36166E-04 11790   0.851E-02    0.809E-03
DAV:  33    -0.590417146180E+03   -0.94328E-05   -0.26938E-05  9615   0.355E-02
   1 F= -.59041715E+03 E0= -.59041715E+03  d E =-.655483E-16  mag=     1.0000

Electric field gradients (V/A^2)
---------------------------------------------------------------------
 ion       V_xx      V_yy      V_zz      V_xy      V_xz      V_yz
---------------------------------------------------------------------
   1      -4.808     5.885    -1.076    -2.324     1.417    -6.727
   2       0.979     0.239    -1.218     5.084     4.661     4.362
   3      -0.248    -0.095     0.342     0.044    -0.134    -0.200
   4      -3.217     5.180    -1.963     4.268    -2.402    -5.471
   5      -0.401    -0.060     0.461     0.158    -0.191     0.072
   6       4.609    -3.065    -1.544    -0.766    -6.982     1.119
   7      -0.191    -0.133     0.324     0.090    -0.288     0.044
   8      -3.459     1.497     1.963     3.025     3.094     6.809
   9      -0.165     0.360    -0.195     0.143    -0.158     0.133
  10      -2.179     4.715    -2.536    -1.682     2.119    -6.483
  11       0.210     2.366    -2.576     2.525     4.917     3.982
  12       5.967    -5.287    -0.680    -1.211    -7.447     0.847
  13      -0.308     0.058     0.250     0.140     0.180    -0.153
  14      -0.100    -0.147     0.247     0.481    -0.158     0.150
  15      -4.790     3.552     1.238    -0.619     0.094    -4.762
  16      -1.561    -0.679     2.240     5.003     3.834     3.607
  17       3.554    -3.729     0.175    -2.823    -6.618     2.114
  18      -0.282     0.244     0.038     0.323    -0.001    -0.165
  19      -1.628    -1.870     3.499    -0.139    -0.656     0.110
  20       2.004    -0.400    -1.605    -4.039    -5.035     3.135
  21       3.214    -1.373    -1.841    -1.523     1.591    -0.513
  22       0.214     0.089    -0.303     0.192     0.065    -0.060
  23       3.121    -2.683    -0.438    -4.075     5.743    -3.013
  24      -3.952     3.226     0.727     0.682    -0.968    -7.349
  25      -0.724    -0.004     0.728     4.754     5.393     5.647
  26       1.740    -1.962     0.222    -4.889    -4.922     3.211
  27      -0.503     0.529    -0.026     0.442     0.013    -0.143
  28      -0.253     0.331    -0.078     0.418     0.225     0.026
  29       3.459   -23.313    19.854   -13.848     0.625     4.688
  30      38.445   -41.620     3.175   -64.945    15.719   -50.582
  31      -9.280     9.047     0.233     7.119    14.255    -2.887
  32      -0.043     0.898    -0.856    -9.054     5.135    -9.676
  33       0.979   -75.190    74.211   -48.657    45.922    -1.266
  34       4.126     1.760    -5.886   -38.819   -29.376   -11.259
  35      53.753    -6.183   -47.570     2.457   -10.099     2.781
  36      30.997    -2.265   -28.731   -21.944   -32.445   -34.870
  37      -0.963    13.018   -12.055   -32.961    37.888   -10.039
  38      -0.875    29.732   -28.857    -5.975    -7.972    36.115
  39      81.835   -21.401   -60.434   -49.916    54.974    -2.391
  40      17.429   -10.238    -7.191   -13.119    37.027   -12.481
  41       0.551   -24.505    23.954   -13.655     6.909    -7.362
  42      21.313   -13.088    -8.225     1.594    20.342    31.132
  43      35.960    10.160   -46.121   -33.474    47.124    64.800
  44     -31.621     5.168    26.453     4.751   -19.629    30.527
  45      23.277    17.207   -40.484   -26.318    32.047    -9.068
  46     -42.952    44.684    -1.732   -18.000   -23.265   -13.919
  47      27.334   -51.493    24.160   -36.810    21.990     3.343
  48      61.232   -71.703    10.471   -35.315   -33.147     6.195
```

For an error bar it is repeated in LAK+U, on a 3×3×3 mesh of k-points. Its settings, its last cycles and its gradients are:

```
ENCUT = 600
LASPH = True
EDIFF = 9.6e-06
ISMEAR = 0
SIGMA = 0.03
ISPIN = 2
LDAU = True
LDAUL = -1 -1 2 -1 -1 -1
LDAUU = 0.0 0.0 1.5 0.0 0.0 0.0
METAGGA = LAK
LEFG = True
LHYPERFINE = True
NGYROMAG = 1 1 1 1 1 1

       N       E                     dE             d eps       ncg     rms          rms(c)
DAV:  35     0.467260654332E+03    0.81116E-05   -0.32518E-04 11100   0.770E-02    0.862E-03
DAV:  36     0.467260654730E+03    0.39815E-06   -0.15096E-04  9210   0.544E-02    0.616E-03
DAV:  37     0.467260657330E+03    0.25998E-05   -0.63982E-06  7020   0.224E-02
   1 F= 0.46726066E+03 E0= 0.46726066E+03  d E =-.143929E-13  mag=     1.0000

Electric field gradients (V/A^2)
---------------------------------------------------------------------
 ion       V_xx      V_yy      V_zz      V_xy      V_xz      V_yz
---------------------------------------------------------------------
   1      -5.052     6.167    -1.116    -2.432     1.476    -7.045
   2       1.043     0.215    -1.258     5.373     4.912     4.604
   3      -0.232    -0.112     0.344     0.039    -0.149    -0.217
   4      -3.314     5.362    -2.048     4.438    -2.509    -5.690
   5      -0.425    -0.053     0.479     0.157    -0.198     0.076
   6       4.911    -3.333    -1.578    -0.829    -7.336     1.148
   7      -0.199    -0.128     0.327     0.093    -0.290     0.049
   8      -3.595     1.572     2.023     3.137     3.224     7.089
   9      -0.155     0.359    -0.205     0.139    -0.166     0.137
  10      -2.392     5.015    -2.624    -1.847     2.225    -6.801
  11       0.281     2.317    -2.597     2.791     5.178     4.196
  12       6.285    -5.568    -0.717    -1.277    -7.803     0.893
  13      -0.324     0.067     0.258     0.142     0.170    -0.156
  14      -0.106    -0.148     0.254     0.496    -0.151     0.151
  15      -5.036     3.718     1.319    -0.677     0.098    -5.100
  16      -1.614    -0.731     2.344     5.221     4.111     3.903
  17       3.729    -3.916     0.187    -2.944    -6.905     2.204
  18      -0.295     0.257     0.038     0.333     0.011    -0.177
  19      -1.687    -1.930     3.617    -0.135    -0.693     0.127
  20       2.143    -0.447    -1.695    -4.290    -5.294     3.281
  21       3.320    -1.425    -1.895    -1.576     1.647    -0.525
  22       0.210     0.088    -0.298     0.190     0.067    -0.054
  23       3.247    -2.812    -0.435    -4.237     5.965    -3.118
  24      -4.185     3.391     0.795     0.671    -1.006    -7.682
  25      -0.749    -0.000     0.749     4.985     5.645     5.915
  26       1.832    -1.996     0.164    -5.114    -5.180     3.343
  27      -0.519     0.543    -0.025     0.454     0.002    -0.138
  28      -0.261     0.335    -0.074     0.432     0.236     0.026
  29       3.135   -23.636    20.502   -13.586     0.441     4.790
  30      29.538   -35.653     6.115   -58.527     7.252   -46.632
  31      -9.749     8.272     1.477     5.741    14.757    -2.479
  32      -0.848     1.237    -0.389    -9.123     5.061    -9.632
  33       2.762   -80.293    77.531   -51.769    47.745    -1.374
  34       4.562    -0.384    -4.178   -39.140   -29.930   -12.493
  35      55.616    -2.109   -53.507     3.443   -12.010     2.825
  36      34.643    -3.269   -31.374   -23.426   -34.424   -35.837
  37      -0.139    13.010   -12.871   -34.637    39.369   -11.543
  38       0.177    32.644   -32.820    -4.978    -9.930    37.784
  39      85.376   -25.135   -60.241   -52.877    55.931    -3.426
  40      15.930   -10.545    -5.385   -13.444    35.619   -12.299
  41       0.653   -28.326    27.673   -14.033     8.183    -7.184
  42      23.136   -13.445    -9.691    -0.934    23.047    31.456
  43      40.827     9.715   -50.542   -36.214    49.203    67.433
  44     -30.198     2.850    27.348     5.253   -18.997    31.190
  45      26.377    19.217   -45.594   -28.607    32.665    -9.965
  46     -45.861    46.892    -1.031   -17.852   -26.242   -13.559
  47      28.254   -55.667    27.413   -39.089    22.868     4.124
  48      63.995   -73.480     9.484   -36.037   -35.738     7.366
```

In r²SCAN, every nucleus was given a gyromagnetic ratio of 1 MHz/T, so a coupling in MHz, times half of the cell's moment of 1.000 μB, is a field in tesla.

```
Fermi contact (isotropic) hyperfine coupling parameter (MHz)
 -------------------------------------------------------------
  ion      A_pw      A_1PS     A_1AE     A_1c      A_tot
 -------------------------------------------------------------
   1       0.001     0.001     0.001     0.000     0.001
   2      -0.969    -0.978    -1.609     0.000    -1.600
   3      -0.001    -0.001    -0.001     0.000    -0.001
   4      -0.000    -0.000    -0.000     0.000    -0.000
   5      -0.003    -0.003    -0.004     0.000    -0.004
   6       0.001     0.001     0.002     0.000     0.002
   7      -0.004    -0.004    -0.007     0.000    -0.007
   8       0.000     0.000     0.000     0.000     0.000
   9       0.001     0.001     0.002     0.000     0.001
  10       0.005     0.005     0.008     0.000     0.008
  11      -0.449    -0.453    -0.746     0.000    -0.741
  12       0.000     0.000     0.000     0.000     0.000
  13      -0.005    -0.005    -0.008     0.000    -0.008
  14      -0.004    -0.004    -0.007     0.000    -0.007
  15      -0.417    -0.421    -0.692     0.000    -0.688
  16       0.011     0.011     0.018     0.000     0.018
  17      -0.001    -0.001    -0.001     0.000    -0.001
  18      -0.003    -0.003    -0.005     0.000    -0.005
  19       0.024     0.024     0.039     0.000     0.039
  20      -0.477    -0.482    -0.793     0.000    -0.788
  21       0.019     0.019     0.031     0.000     0.031
  22       0.004     0.004     0.007     0.000     0.007
  23      -0.000    -0.000    -0.001     0.000    -0.001
  24      -0.868    -0.875    -1.439     0.000    -1.431
  25       0.003     0.003     0.005     0.000     0.005
  26      -0.807    -0.814    -1.338     0.000    -1.331
  27      -0.001    -0.001    -0.002     0.000    -0.002
  28      -0.005    -0.005    -0.007     0.000    -0.007
  29      -0.293    -0.291    -1.665     0.463    -1.668
  30      32.278    32.277    43.918   -54.315    43.918
  31      -0.060    -0.060    -0.177     0.093    -0.177
  32      -0.000    -0.000    -0.013     0.000    -0.013
  33       0.000     0.000    -0.105    -0.001    -0.105
  34      -0.002    -0.002     0.258     0.003     0.258
  35       0.006     0.006    -2.662    -0.023    -2.661
  36       0.000     0.000    -0.037    -0.000    -0.037
  37      -0.013    -0.012     4.254     0.039     4.254
  38       0.001     0.001    -0.320    -0.003    -0.320
  39       0.000     0.000    -0.027    -0.000    -0.027
  40       0.002     0.002    -0.943    -0.009    -0.943
  41       0.001     0.001    -0.289    -0.003    -0.289
  42       0.000     0.000    -0.007    -0.000    -0.007
  43       0.003     0.003    -1.275    -0.011    -1.275
  44      -0.000    -0.000     0.044     0.000     0.044
  45       0.003     0.002    -0.532    -0.006    -0.532
  46       0.000     0.000    -0.005    -0.000    -0.005
  47       0.004     0.004    -2.054    -0.018    -2.053
  48       0.004     0.004    -1.152    -0.012    -1.151

Dipolar hyperfine coupling parameters (MHz)
 ---------------------------------------------------------------------
  ion      A_xx      A_yy      A_zz      A_xy      A_xz      A_yz
 ---------------------------------------------------------------------
   1      -0.007     0.023    -0.015     0.012     0.001     0.002
   2       0.061     0.073    -0.135     0.547     0.496     0.488
   3       0.002     0.006    -0.008    -0.006     0.002    -0.004
   4      -0.003    -0.007     0.010    -0.003    -0.006     0.010
   5      -0.001    -0.005     0.006     0.005    -0.006    -0.012
   6      -0.012     0.026    -0.013     0.002     0.002     0.006
   7       0.032    -0.013    -0.020    -0.001    -0.002     0.005
   8       0.002    -0.011     0.009    -0.002    -0.009     0.002
   9      -0.005     0.020    -0.015    -0.015     0.004    -0.008
  10      -0.016     0.040    -0.024     0.033     0.007     0.017
  11       0.055     0.060    -0.115     0.520     0.468     0.461
  12      -0.007     0.024    -0.016     0.014     0.000    -0.003
  13      -0.015    -0.008     0.023     0.006    -0.010    -0.022
  14      -0.011    -0.018     0.029    -0.005     0.017    -0.013
  15      -0.403     0.353     0.050    -0.053    -0.013    -0.779
  16      -0.023     0.053    -0.030     0.011    -0.001    -0.016
  17      -0.001    -0.003     0.005    -0.006    -0.006     0.010
  18      -0.006    -0.001     0.007    -0.001    -0.003    -0.001
  19      -0.027     0.024     0.003    -0.007    -0.004     0.052
  20       0.251    -0.205    -0.046    -0.627    -0.540     0.358
  21      -0.017     0.055    -0.038    -0.045    -0.006     0.006
  22       0.035    -0.021    -0.013     0.000    -0.002     0.004
  23      -0.005    -0.002     0.008     0.000    -0.002     0.003
  24      -0.431     0.354     0.077     0.088    -0.135    -0.806
  25      -0.010     0.025    -0.015     0.010    -0.001    -0.002
  26       0.169    -0.218     0.049    -0.566    -0.582     0.383
  27      -0.014     0.000     0.014     0.004     0.006     0.019
  28      -0.002    -0.017     0.019    -0.001     0.018    -0.001
  29       0.004     0.079    -0.082     0.001     0.140     0.135
  30       9.357   -10.338     0.981   -13.786     1.828    -9.585
  31      -0.010     0.033    -0.023    -0.014     0.034    -0.031
  32      -0.003    -0.006     0.009    -0.002    -0.007     0.006
  33       0.001     0.008    -0.009    -0.004    -0.021     0.002
  34       0.454    -0.310    -0.144    -0.058     0.109    -0.101
  35      -0.100     0.181    -0.081    -0.146    -0.006     0.011
  36      -0.000     0.004    -0.003    -0.003     0.005    -0.002
  37       0.828    -0.397    -0.431    -0.613     0.541    -0.261
  38       0.026     0.021    -0.047    -0.020    -0.037    -0.034
  39      -0.006     0.002     0.004     0.007    -0.002    -0.013
  40       0.091    -0.097     0.005     0.038    -0.013    -0.103
  41       0.028     0.018    -0.046     0.022    -0.038     0.046
  42      -0.000     0.017    -0.017    -0.002    -0.004    -0.003
  43       0.088    -0.024    -0.064    -0.035     0.048     0.073
  44       0.016     0.003    -0.018     0.001    -0.003     0.001
  45       0.083    -0.007    -0.077     0.034    -0.037     0.129
  46      -0.001    -0.004     0.005    -0.002     0.003    -0.001
  47      -0.089     0.020     0.069    -0.067    -0.106     0.212
  48      -0.047    -0.005     0.052     0.033     0.044     0.100
```

In LAK, every nucleus was given a gyromagnetic ratio of 1 MHz/T, so a coupling in MHz, times half of the cell's moment of 1.000 μB, is a field in tesla.

```
Fermi contact (isotropic) hyperfine coupling parameter (MHz)
 -------------------------------------------------------------
  ion      A_pw      A_1PS     A_1AE     A_1c      A_tot
 -------------------------------------------------------------
   1       0.001     0.001     0.002     0.000     0.002
   2      -0.841    -0.850    -1.398     0.000    -1.389
   3      -0.002    -0.002    -0.004     0.000    -0.004
   4      -0.000    -0.000    -0.000     0.000    -0.000
   5      -0.002    -0.002    -0.003     0.000    -0.003
   6      -0.003    -0.003    -0.005     0.000    -0.005
   7      -0.006    -0.006    -0.010     0.000    -0.010
   8       0.000     0.000     0.001     0.000     0.001
   9       0.001     0.001     0.002     0.000     0.002
  10       0.004     0.004     0.006     0.000     0.006
  11      -0.362    -0.366    -0.602     0.000    -0.598
  12       0.000     0.000     0.001     0.000     0.001
  13      -0.005    -0.005    -0.008     0.000    -0.008
  14      -0.005    -0.005    -0.009     0.000    -0.009
  15      -0.344    -0.348    -0.573     0.000    -0.568
  16       0.009     0.009     0.014     0.000     0.014
  17      -0.001    -0.001    -0.001     0.000    -0.001
  18      -0.003    -0.003    -0.005     0.000    -0.005
  19       0.019     0.018     0.030     0.000     0.030
  20      -0.413    -0.419    -0.689     0.000    -0.683
  21       0.014     0.015     0.024     0.000     0.024
  22       0.004     0.004     0.007     0.000     0.007
  23      -0.001    -0.001    -0.002     0.000    -0.002
  24      -0.791    -0.799    -1.314     0.000    -1.306
  25       0.004     0.004     0.006     0.000     0.006
  26      -0.741    -0.748    -1.230     0.000    -1.223
  27      -0.000    -0.000    -0.000     0.000    -0.000
  28      -0.005    -0.005    -0.008     0.000    -0.008
  29      -0.274    -0.270    -1.934     0.422    -1.938
  30      33.245    33.206    45.257   -55.813    45.296
  31      -0.059    -0.059    -0.176     0.092    -0.176
  32      -0.000    -0.000    -0.014    -0.000    -0.014
  33       0.001     0.001    -0.134    -0.002    -0.134
  34      -0.001    -0.001     0.069     0.001     0.069
  35       0.009     0.008    -2.797    -0.027    -2.795
  36       0.000     0.000    -0.032    -0.000    -0.032
  37      -0.014    -0.013     4.082     0.040     4.081
  38       0.001     0.001    -0.297    -0.003    -0.297
  39       0.000     0.000    -0.029    -0.000    -0.029
  40       0.003     0.003    -1.074    -0.011    -1.074
  41       0.002     0.002    -0.318    -0.004    -0.318
  42       0.000     0.000    -0.008    -0.000    -0.008
  43       0.004     0.003    -1.223    -0.012    -1.222
  44      -0.000    -0.000     0.044     0.000     0.044
  45       0.004     0.003    -0.623    -0.008    -0.623
  46       0.000     0.000    -0.016    -0.000    -0.016
  47       0.006     0.005    -2.194    -0.021    -2.193
  48       0.007     0.006    -1.416    -0.017    -1.415

Dipolar hyperfine coupling parameters (MHz)
 ---------------------------------------------------------------------
  ion      A_xx      A_yy      A_zz      A_xy      A_xz      A_yz
 ---------------------------------------------------------------------
   1      -0.007     0.023    -0.015     0.012     0.001     0.002
   2       0.068     0.067    -0.135     0.550     0.502     0.490
   3       0.002     0.006    -0.008    -0.006     0.002    -0.004
   4      -0.003    -0.007     0.010    -0.003    -0.006     0.010
   5      -0.001    -0.005     0.006     0.005    -0.006    -0.012
   6      -0.013     0.027    -0.014     0.003     0.002     0.006
   7       0.033    -0.013    -0.020    -0.001    -0.002     0.005
   8       0.002    -0.011     0.009    -0.002    -0.009     0.002
   9      -0.005     0.020    -0.015    -0.015     0.003    -0.008
  10      -0.015     0.040    -0.025     0.034     0.008     0.017
  11       0.059     0.056    -0.116     0.517     0.470     0.460
  12      -0.007     0.023    -0.016     0.014     0.000    -0.003
  13      -0.015    -0.008     0.023     0.006    -0.010    -0.022
  14      -0.011    -0.018     0.029    -0.005     0.017    -0.013
  15      -0.400     0.351     0.049    -0.061    -0.016    -0.777
  16      -0.024     0.054    -0.030     0.012    -0.001    -0.017
  17      -0.001    -0.003     0.005    -0.006    -0.006     0.010
  18      -0.006    -0.001     0.007    -0.001    -0.003    -0.001
  19      -0.027     0.023     0.004    -0.007    -0.004     0.052
  20       0.250    -0.203    -0.047    -0.632    -0.538     0.350
  21      -0.016     0.055    -0.039    -0.046    -0.006     0.005
  22       0.035    -0.021    -0.013     0.000    -0.002     0.004
  23      -0.005    -0.002     0.008     0.000    -0.002     0.003
  24      -0.433     0.354     0.079     0.078    -0.138    -0.813
  25      -0.010     0.025    -0.015     0.010    -0.001    -0.002
  26       0.174    -0.220     0.046    -0.574    -0.584     0.376
  27      -0.014     0.000     0.014     0.004     0.006     0.019
  28      -0.002    -0.017     0.019    -0.001     0.018    -0.001
  29       0.021     0.037    -0.058     0.005     0.130     0.112
  30       8.985   -10.658     1.674   -14.060     0.867    -9.948
  31      -0.016     0.037    -0.020    -0.013     0.029    -0.021
  32      -0.003    -0.006     0.009    -0.002    -0.007     0.007
  33      -0.000     0.013    -0.013    -0.008    -0.032    -0.002
  34       0.458    -0.315    -0.143    -0.015     0.094    -0.092
  35      -0.109     0.195    -0.085    -0.185     0.003     0.036
  36       0.001     0.004    -0.005    -0.003     0.008    -0.001
  37       0.837    -0.395    -0.442    -0.592     0.532    -0.245
  38       0.023     0.020    -0.044    -0.022    -0.040    -0.037
  39      -0.006     0.003     0.003     0.008    -0.001    -0.013
  40       0.121    -0.118    -0.003     0.017     0.010    -0.073
  41       0.030     0.017    -0.047     0.028    -0.043     0.056
  42      -0.002     0.021    -0.019    -0.007    -0.005    -0.005
  43       0.083    -0.029    -0.054    -0.017     0.042     0.073
  44       0.017     0.003    -0.019     0.000    -0.002     0.001
  45       0.111    -0.016    -0.095     0.044    -0.045     0.171
  46      -0.003    -0.004     0.006    -0.003     0.002    -0.000
  47      -0.102     0.054     0.048    -0.047    -0.083     0.228
  48      -0.027    -0.073     0.100     0.044     0.052     0.095
```

At Co1, atom 31 of the table, the tensor's principal values are 8.92, 12.47 and -21.39 V/Å². As 1 V/Å² is 10²⁰ V/m², Vzz = -2.139×10²¹ V/m², and η = |0.892 − (1.247)|/2.139 = 0.17. Its coupling is C_Q = eQVzz/h = 0.02418 × (420) × (-2.139) = -21.720 MHz. At Fe1 the Mössbauer line splits by (e|QVzz|/2)√(1 + η²/3) c/Eγ = (160×10⁻³¹ × 9.311×10²¹/2) × 1.152 × c/(14.41×10³) = 1.79 mm/s.

| Site | Atoms | Vzz (10²¹ V/m²) | η |
| --- | --- | --- | --- |
| H1 | 1 | +1.046 ± 0.050 | 0.01 ± <0.01 |
| H2 | 1 | +0.951 ± 0.053 | 0.06 ± <0.01 |
| H3 | 1 | +0.045 ± 0.002 | 0.23 ± 0.07 |
| H4 | 1 | +0.996 ± 0.039 | 0.02 ± <0.01 |
| H5 | 1 | -0.051 ± 0.002 | 0.99 ± 0.01 |
| H6 | 1 | +0.929 ± 0.053 | 0.33 ± 0.02 |
| H7 | 1 | +0.045 ± <0.001 | 0.60 ± 0.03 |
| H8 | 1 | +0.994 ± 0.040 | 0.02 ± <0.01 |
| H9 | 1 | +0.041 ± <0.001 | 0.89 ± 0.05 |
| H10 | 1 | +0.909 ± 0.053 | 0.45 ± 0.02 |
| H11 | 1 | +0.771 ± 0.048 | 0.73 ± 0.04 |
| H12 | 1 | +1.093 ± 0.055 | 0.01 ± <0.01 |
| H13 | 1 | -0.043 ± 0.001 | 0.63 ± <0.01 |
| H14 | 1 | -0.066 ± 0.002 | 0.10 ± <0.01 |
| H15 | 1 | +0.732 ± 0.046 | 0.33 ± 0.01 |
| H16 | 1 | +0.839 ± 0.054 | 0.47 ± 0.03 |
| H17 | 1 | +0.963 ± 0.043 | 0.03 ± <0.01 |
| H18 | 1 | +0.045 ± 0.002 | 0.97 ± 0.01 |
| H19 | 1 | +0.358 ± 0.013 | 0.08 ± 0.01 |
| H20 | 1 | +0.849 ± 0.047 | 0.22 ± 0.01 |
| H21 | 1 | +0.414 ± 0.014 | 0.12 ± <0.01 |
| H22 | 1 | +0.035 ± <0.001 | 0.87 ± 0.01 |
| H23 | 1 | +0.947 ± 0.037 | 0.01 ± <0.01 |
| H24 | 1 | +0.953 ± 0.045 | 0.16 ± 0.01 |
| H25 | 1 | +1.059 ± 0.050 | 0.03 ± <0.01 |
| H26 | 1 | +0.903 ± 0.043 | 0.18 ± 0.01 |
| H27 | 1 | +0.072 ± 0.002 | 0.88 ± <0.01 |
| H28 | 1 | +0.057 ± 0.001 | 0.91 ± 0.02 |
| Sc1 | 1 | -2.961 ± 0.013 | 0.38 ± 0.04 |
| Fe1 | 1 | -9.311 ± 0.750 | 0.99 ± 0.17 |
| Co1 | 1 | -2.139 ± 0.018 | 0.17 ± 0.02 |
| Ga1 | 1 | +1.617 ± 0.004 | 0.32 ± 0.02 |
| Cs1 | 1 | -10.113 ± 0.621 | 0.97 ± 0.03 |
| Cs2 | 1 | -5.363 ± 0.137 | 0.71 ± 0.05 |
| Cs3 | 1 | +5.483 ± 0.226 | 0.78 ± 0.15 |
| Cs4 | 1 | -6.825 ± 0.381 | 0.36 ± 0.05 |
| Cs5 | 1 | +5.597 ± 0.321 | 0.74 ± 0.05 |
| Cs6 | 1 | +4.852 ± 0.286 | 0.92 ± 0.07 |
| Cs7 | 1 | +11.734 ± 0.492 | 0.42 ± 0.05 |
| Cs8 | 1 | +4.953 ± 0.147 | 0.38 ± 0.05 |
| Cs9 | 1 | -3.081 ± 0.342 | 0.83 ± 0.04 |
| Cs10 | 1 | -4.447 ± 0.270 | 0.71 ± 0.03 |
| Cs11 | 1 | -11.129 ± 0.645 | 0.06 ± 0.04 |
| Cs12 | 1 | +5.038 ± 0.032 | 0.69 ± 0.04 |
| Cs13 | 1 | +5.634 ± 0.462 | 0.91 ± <0.01 |
| Cs14 | 1 | -5.820 ± 0.416 | 0.72 ± 0.06 |
| Cs15 | 1 | -6.743 ± 0.517 | 0.62 ± 0.04 |
| Cs16 | 1 | +8.520 ± 0.429 | 0.89 ± 0.05 |

| Site | Nucleus | C_Q (MHz) | Lines with no applied or hyperfine field (MHz) |
| --- | --- | --- | --- |
| H1 | ²H | +0.072 ± 0.003 | 0.054, 0.054 |
| H2 | ²H | +0.066 ± 0.004 | 0.048, 0.050 |
| H3 | ²H | +0.003 ± <0.001 | 0.002, 0.003 |
| H4 | ²H | +0.069 ± 0.003 | 0.051, 0.052 |
| H5 | ²H | -0.003 ± <0.001 | 0.002, 0.003 |
| H6 | ²H | +0.064 ± 0.004 | 0.043, 0.053 |
| H7 | ²H | +0.003 ± <0.001 | 0.002, 0.003 |
| H8 | ²H | +0.069 ± 0.003 | 0.051, 0.052 |
| H9 | ²H | +0.003 ± <0.001 | 0.001, 0.003 |
| H10 | ²H | +0.063 ± 0.004 | 0.040, 0.054 |
| H11 | ²H | +0.053 ± 0.003 | 0.030, 0.050 |
| H12 | ²H | +0.076 ± 0.004 | 0.056, 0.057 |
| H13 | ²H | -0.003 ± <0.001 | 0.002, 0.003 |
| H14 | ²H | -0.005 ± <0.001 | 0.003, 0.004 |
| H15 | ²H | +0.051 ± 0.003 | 0.034, 0.042 |
| H16 | ²H | +0.058 ± 0.004 | 0.037, 0.050 |
| H17 | ²H | +0.067 ± 0.003 | 0.049, 0.050 |
| H18 | ²H | +0.003 ± <0.001 | 0.002, 0.003 |
| H19 | ²H | +0.025 ± 0.001 | 0.018, 0.019 |
| H20 | ²H | +0.059 ± 0.003 | 0.041, 0.047 |
| H21 | ²H | +0.029 ± 0.001 | 0.021, 0.022 |
| H22 | ²H | +0.002 ± <0.001 | 0.001, 0.002 |
| H23 | ²H | +0.065 ± 0.003 | 0.049, 0.049 |
| H24 | ²H | +0.066 ± 0.003 | 0.047, 0.052 |
| H25 | ²H | +0.073 ± 0.003 | 0.054, 0.056 |
| H26 | ²H | +0.062 ± 0.003 | 0.044, 0.050 |
| H27 | ²H | +0.005 ± <0.001 | 0.003, 0.005 |
| H28 | ²H | +0.004 ± <0.001 | 0.002, 0.004 |
| Sc1 | ⁴⁵Sc | +15.75 ± 0.07 | 1.60, 2.13, 3.33 |
| Co1 | ⁵⁹Co | -21.72 ± 0.19 | 1.70, 3.06, 4.64 |
| Ga1 | ⁶⁹Ga | +6.69 ± 0.01 | 3.40 |
| Cs1 | ¹³³Cs | +0.839 ± 0.052 | 0.156, 0.112, 0.162 |
| Cs2 | ¹³³Cs | +0.445 ± 0.011 | 0.067, 0.058, 0.090 |
| Cs3 | ¹³³Cs | -0.455 ± 0.019 | 0.072, 0.059, 0.091 |
| Cs4 | ¹³³Cs | +0.566 ± 0.032 | 0.056, 0.077, 0.120 |
| Cs5 | ¹³³Cs | -0.464 ± 0.027 | 0.071, 0.060, 0.094 |
| Cs6 | ¹³³Cs | -0.402 ± 0.024 | 0.072, 0.053, 0.078 |
| Cs7 | ¹³³Cs | -0.973 ± 0.041 | 0.104, 0.130, 0.205 |
| Cs8 | ¹³³Cs | -0.411 ± 0.012 | 0.042, 0.055, 0.087 |
| Cs9 | ¹³³Cs | +0.256 ± 0.028 | 0.043, 0.033, 0.051 |
| Cs10 | ¹³³Cs | +0.369 ± 0.022 | 0.055, 0.048, 0.075 |
| Cs11 | ¹³³Cs | +0.923 ± 0.053 | 0.067, 0.132, 0.198 |
| Cs12 | ¹³³Cs | -0.418 ± 0.003 | 0.061, 0.054, 0.085 |
| Cs13 | ¹³³Cs | -0.467 ± 0.038 | 0.083, 0.062, 0.091 |
| Cs14 | ¹³³Cs | +0.483 ± 0.034 | 0.073, 0.063, 0.098 |
| Cs15 | ¹³³Cs | +0.559 ± 0.043 | 0.076, 0.073, 0.115 |
| Cs16 | ¹³³Cs | -0.707 ± 0.036 | 0.124, 0.093, 0.139 |

| Site | Nucleus | Quadrupole splitting (mm/s) |
| --- | --- | --- |
| Fe1 | ⁵⁷Fe | 1.79 ± 0.21 |

A contact field is the valence coupling A_tot and the core's A_1c together. The table's values are r²SCAN's, but for its last column. At Fe1 the field is (43.918 + (-54.315)) × 0.500 = -5.20 T. A negative field opposes the cell's net magnetic moment. Moments are those inside a sphere round each atom.

| Site | Moment (μB) | Valence part (T) | Core part (T) | Contact field (T) | Largest dipolar part (T) | Contact field in LAK (T) |
| --- | --- | --- | --- | --- | --- | --- |
| H1 | +0.000 | +0.00 | +0.00 | +0.00 ± <0.01 | +0.01 | +0.00 |
| H2 | -0.020 | -0.80 | +0.00 | -0.80 ± 0.11 | +0.51 | -0.69 |
| H3 | +0.000 | +0.00 | +0.00 | +0.00 ± <0.01 | +0.01 | +0.00 |
| H4 | +0.000 | +0.00 | +0.00 | +0.00 ± <0.01 | +0.01 | +0.00 |
| H5 | +0.000 | +0.00 | +0.00 | +0.00 ± <0.01 | +0.01 | +0.00 |
| H6 | +0.000 | +0.00 | +0.00 | +0.00 ± <0.01 | +0.01 | +0.00 |
| H7 | +0.000 | +0.00 | +0.00 | +0.00 ± <0.01 | +0.02 | -0.01 |
| H8 | +0.000 | +0.00 | +0.00 | +0.00 ± <0.01 | +0.01 | +0.00 |
| H9 | +0.000 | +0.00 | +0.00 | +0.00 ± <0.01 | +0.01 | +0.00 |
| H10 | +0.000 | +0.00 | +0.00 | +0.00 ± <0.01 | +0.03 | +0.00 |
| H11 | -0.009 | -0.37 | +0.00 | -0.37 ± 0.07 | +0.49 | -0.30 |
| H12 | +0.000 | +0.00 | +0.00 | +0.00 ± <0.01 | +0.01 | +0.00 |
| H13 | +0.000 | +0.00 | +0.00 | +0.00 ± <0.01 | +0.02 | +0.00 |
| H14 | +0.000 | +0.00 | +0.00 | +0.00 ± <0.01 | +0.02 | +0.00 |
| H15 | -0.007 | -0.34 | +0.00 | -0.34 ± 0.06 | +0.50 | -0.28 |
| H16 | +0.000 | +0.01 | +0.00 | +0.01 ± <0.01 | +0.03 | +0.01 |
| H17 | +0.000 | +0.00 | +0.00 | +0.00 ± <0.01 | +0.01 | +0.00 |
| H18 | +0.000 | +0.00 | +0.00 | +0.00 ± <0.01 | +0.00 | +0.00 |
| H19 | +0.000 | +0.02 | +0.00 | +0.02 ± <0.01 | +0.03 | +0.02 |
| H20 | -0.008 | -0.39 | +0.00 | -0.39 ± 0.05 | +0.53 | -0.34 |
| H21 | +0.000 | +0.02 | +0.00 | +0.02 ± <0.01 | +0.04 | +0.01 |
| H22 | +0.000 | +0.00 | +0.00 | +0.00 ± <0.01 | +0.02 | +0.00 |
| H23 | +0.000 | +0.00 | +0.00 | +0.00 ± <0.01 | +0.00 | +0.00 |
| H24 | -0.016 | -0.72 | +0.00 | -0.72 ± 0.06 | +0.52 | -0.65 |
| H25 | +0.000 | +0.00 | +0.00 | +0.00 ± <0.01 | +0.01 | +0.00 |
| H26 | -0.014 | -0.67 | +0.00 | -0.67 ± 0.05 | +0.53 | -0.61 |
| H27 | +0.000 | +0.00 | +0.00 | +0.00 ± <0.01 | +0.01 | +0.00 |
| H28 | +0.000 | +0.00 | +0.00 | +0.00 ± <0.01 | +0.01 | +0.00 |
| Sc1 | -0.017 | -0.83 | +0.23 | -0.60 ± 0.16 | -0.11 | -0.76 |
| Fe1 | +0.896 | +21.96 | -27.16 | -5.20 ± 0.06 | -10.17 | -5.26 |
| Co1 | -0.001 | -0.09 | +0.05 | -0.04 ± <0.01 | +0.03 | -0.04 |
| Ga1 | +0.000 | -0.01 | +0.00 | -0.01 ± <0.01 | +0.01 | -0.01 |
| Cs1 | +0.000 | -0.05 | +0.00 | -0.05 ± 0.02 | -0.01 | -0.07 |
| Cs2 | +0.000 | +0.13 | +0.00 | +0.13 ± 0.10 | +0.24 | +0.04 |
| Cs3 | -0.002 | -1.33 | -0.01 | -1.34 ± 0.07 | +0.12 | -1.41 |
| Cs4 | +0.000 | -0.02 | +0.00 | -0.02 ± <0.01 | +0.00 | -0.02 |
| Cs5 | +0.003 | +2.13 | +0.02 | +2.15 ± 0.09 | +0.65 | +2.06 |
| Cs6 | +0.000 | -0.16 | +0.00 | -0.16 ± 0.01 | -0.04 | -0.15 |
| Cs7 | +0.000 | -0.01 | +0.00 | -0.01 ± <0.01 | +0.01 | -0.01 |
| Cs8 | -0.001 | -0.47 | +0.00 | -0.48 ± 0.07 | -0.08 | -0.54 |
| Cs9 | +0.000 | -0.14 | +0.00 | -0.15 ± 0.02 | -0.04 | -0.16 |
| Cs10 | +0.000 | +0.00 | +0.00 | +0.00 ± <0.01 | -0.01 | +0.00 |
| Cs11 | -0.001 | -0.64 | -0.01 | -0.64 ± 0.03 | -0.07 | -0.62 |
| Cs12 | +0.000 | +0.02 | +0.00 | +0.02 ± <0.01 | -0.01 | +0.02 |
| Cs13 | -0.001 | -0.27 | +0.00 | -0.27 ± 0.05 | -0.09 | -0.32 |
| Cs14 | +0.000 | +0.00 | +0.00 | +0.00 ± 0.01 | +0.00 | -0.01 |
| Cs15 | -0.001 | -1.03 | -0.01 | -1.04 ± 0.07 | +0.15 | -1.11 |
| Cs16 | -0.001 | -0.58 | -0.01 | -0.58 ± 0.13 | +0.07 | -0.72 |

### CsH, a competing phase

Within 0.02 Å its space group is Fm-3m, and its cell of 2 atoms has these vectors in Å, which fix x, y and z: a₁ = (0.0000, 3.1474, 3.1474); a₂ = (3.1474, 0.0000, 3.1474); a₃ = (3.1474, 3.1474, 0.0000). Each atom's number in VASP's tables for this cell (a supercell has its own), its site and its fractional coordinates are:

```
  1 H1    0.50000 0.50000 0.50000
  2 Cs1   0.00000 0.00000 0.00000
```

| Site | Atoms in the cell | Neighbours (within 1.2 times either atom's nearest, as they are or scaled by covalent radii, with no atom but hydrogen between; a cation among anions lists only those) |
| --- | --- | --- |
| H1 | 1 | 6 Cs at 3.15 Å |
| Cs1 | 1 | 6 H at 3.15 Å |

The main run is in r²SCAN, on a 6×6×6 mesh of k-points. Its settings, its last cycles and its gradients are:

```
ENCUT = 600
LASPH = True
EDIFF = 4e-07
ISMEAR = 0
SIGMA = 0.03
METAGGA = R2SCAN
LEFG = True

       N       E                     dE             d eps       ncg     rms          rms(c)
DAV:   5    -0.306702558349E+02   -0.80665E-05   -0.55856E-06   688   0.125E-02    0.133E-02
DAV:   6    -0.306702567125E+02   -0.87757E-06   -0.38482E-07   864   0.384E-03    0.974E-04
DAV:   7    -0.306702564333E+02    0.27917E-06   -0.66204E-08   656   0.141E-03
   1 F= -.30670256E+02 E0= -.30670256E+02  d E =-.504702E-19

Electric field gradients (V/A^2)
---------------------------------------------------------------------
 ion       V_xx      V_yy      V_zz      V_xy      V_xz      V_yz
---------------------------------------------------------------------
   1       0.000     0.000    -0.000    -0.001    -0.001    -0.001
   2       0.000     0.000    -0.000     0.000     0.000     0.000
```

For an error bar it is repeated in LAK, on a 6×6×6 mesh of k-points. Its settings, its last cycles and its gradients are:

```
ENCUT = 600
LASPH = True
EDIFF = 4e-07
ISMEAR = 0
SIGMA = 0.03
METAGGA = LAK
LEFG = True

       N       E                     dE             d eps       ncg     rms          rms(c)
DAV:   6     0.309783336448E+02   -0.18076E-04   -0.15317E-05   768   0.272E-02    0.474E-02
DAV:   7     0.309783327301E+02   -0.91472E-06   -0.55641E-07   736   0.395E-03    0.489E-03
DAV:   8     0.309783323396E+02   -0.39055E-06   -0.82102E-08   672   0.193E-03
   1 F= 0.30978332E+02 E0= 0.30978332E+02  d E =-.396618E-17

Electric field gradients (V/A^2)
---------------------------------------------------------------------
 ion       V_xx      V_yy      V_zz      V_xy      V_xz      V_yz
---------------------------------------------------------------------
   1       0.000     0.000    -0.000    -0.001    -0.001    -0.001
   2       0.000     0.000    -0.000     0.000     0.000     0.000
```

Every gradient is under 0.005×10²¹ V/m², which is the numerical noise.

| Site | Atoms | Vzz (10²¹ V/m²) | η |
| --- | --- | --- | --- |
| H1 | 1 | +0.000 ± <0.001 | none |
| Cs1 | 1 | +0.000 ± <0.001 | none |

### Cs3CoH6, a competing phase

Within 0.02 Å its space group is Fm-3m, and its cell of 10 atoms has these vectors in Å, which fix x, y and z: a₁ = (0.0000, 4.4216, 4.4216); a₂ = (4.4216, 0.0000, 4.4216); a₃ = (4.4216, 4.4216, 0.0000). Each atom's number in VASP's tables for this cell (a supercell has its own), its site and its fractional coordinates are:

```
  1 H1    0.67667 0.32333 0.67667
  2 H1    0.67667 0.67667 0.32333
  3 H1    0.32333 0.32333 0.67667
  4 H1    0.67667 0.32333 0.32333
  5 H1    0.32333 0.67667 0.67667
  6 H1    0.32333 0.67667 0.32333
  7 Co1   0.50000 0.50000 0.50000
  8 Cs1   0.25000 0.25000 0.25000
  9 Cs1   0.75000 0.75000 0.75000
 10 Cs2   0.00000 0.00000 0.00000
```

| Site | Atoms in the cell | Neighbours (within 1.2 times either atom's nearest, as they are or scaled by covalent radii, with no atom but hydrogen between; a cation among anions lists only those) |
| --- | --- | --- |
| H1 | 6 | 1 Co at 1.56 Å; 5 Cs at 2.86–3.19 Å |
| Co1 | 1 | 6 H at 1.56 Å |
| Cs1 | 2 | 12 H at 3.19 Å |
| Cs2 | 1 | 6 H at 2.86 Å |

The main run is in r²SCAN, on a 5×5×5 mesh of k-points. Its settings, its last cycles and its gradients are:

```
ENCUT = 600
LASPH = True
EDIFF = 2e-06
ISMEAR = 0
SIGMA = 0.03
METAGGA = R2SCAN
LEFG = True

       N       E                     dE             d eps       ncg     rms          rms(c)
DAV:  11    -0.117880268120E+03   -0.20705E-04   -0.56675E-04  1272   0.217E-01    0.767E-02
DAV:  12    -0.117880262461E+03    0.56590E-05   -0.34683E-05  1120   0.302E-02    0.325E-02
DAV:  13    -0.117880263140E+03   -0.67896E-06   -0.97016E-06   920   0.615E-02
   1 F= -.11788026E+03 E0= -.11788026E+03  d E =-.274386E-11

Electric field gradients (V/A^2)
---------------------------------------------------------------------
 ion       V_xx      V_yy      V_zz      V_xy      V_xz      V_yz
---------------------------------------------------------------------
   1      -5.376    10.752    -5.376    -0.001    -0.001    -0.001
   2      -5.376    -5.376    10.752    -0.001    -0.001    -0.001
   3      -5.376    -5.376    10.752    -0.001    -0.001    -0.001
   4      10.752    -5.376    -5.376    -0.001    -0.001    -0.001
   5      10.752    -5.376    -5.376    -0.001    -0.001    -0.001
   6      -5.376    10.752    -5.376    -0.001    -0.001    -0.001
   7       0.000     0.000    -0.000    -0.006    -0.006    -0.006
   8       0.000     0.000    -0.000    -0.000    -0.000    -0.000
   9       0.000     0.000    -0.000    -0.000    -0.000    -0.000
  10       0.000     0.000    -0.000     0.000     0.000     0.000
```

For an error bar it is repeated in LAK, on a 5×5×5 mesh of k-points. Its settings, its last cycles and its gradients are:

```
ENCUT = 600
LASPH = True
EDIFF = 2e-06
ISMEAR = 0
SIGMA = 0.03
METAGGA = LAK
LEFG = True

       N       E                     dE             d eps       ncg     rms          rms(c)
DAV:  13     0.861353249146E+02   -0.20711E-04   -0.45115E-05  1116   0.127E-01    0.259E-02
DAV:  14     0.861353303836E+02    0.54690E-05   -0.10825E-05   912   0.840E-02    0.112E-02
DAV:  15     0.861353314102E+02    0.10266E-05   -0.21000E-06   592   0.461E-02
   1 F= 0.86135331E+02 E0= 0.86135331E+02  d E =-.636267E-20

Electric field gradients (V/A^2)
---------------------------------------------------------------------
 ion       V_xx      V_yy      V_zz      V_xy      V_xz      V_yz
---------------------------------------------------------------------
   1      -5.629    11.258    -5.629    -0.001    -0.001    -0.001
   2      -5.629    -5.629    11.258    -0.001    -0.001    -0.001
   3      -5.629    -5.629    11.258    -0.001    -0.001    -0.001
   4      11.258    -5.629    -5.629    -0.001    -0.001    -0.001
   5      11.258    -5.629    -5.629    -0.001    -0.001    -0.001
   6      -5.629    11.258    -5.629    -0.001    -0.001    -0.001
   7      -0.000    -0.000     0.000    -0.007    -0.007    -0.007
   8       0.000     0.000    -0.000    -0.000    -0.000    -0.000
   9       0.000     0.000    -0.000    -0.000    -0.000    -0.000
  10       0.000     0.000    -0.000    -0.000    -0.000    -0.000
```

At H1, atom 1 of the table, the tensor's principal values are -5.38, -5.38 and 10.75 V/Å². As 1 V/Å² is 10²⁰ V/m², Vzz = 1.075×10²¹ V/m², and η = |-0.537 − (-0.538)|/1.075 = 0.00. Its coupling is C_Q = eQVzz/h = 0.02418 × (2.858) × (1.075) = 0.074 MHz.

| Site | Atoms | Vzz (10²¹ V/m²) | η |
| --- | --- | --- | --- |
| H1 | 6 | +1.075 ± 0.051 | 0.00 ± <0.01 |
| Co1 | 1 | -0.001 ± <0.001 | none |
| Cs1 | 2 | +0.000 ± <0.001 | none |
| Cs2 | 1 | +0.000 ± <0.001 | none |

| Site | Nucleus | C_Q (MHz) | Lines with no applied or hyperfine field (MHz) |
| --- | --- | --- | --- |
| H1 | ²H | +0.074 ± 0.003 | 0.056, 0.056 |

### Cs5Fe2H15, a competing phase

Within 0.02 Å its space group is P1, and its cell of 22 atoms has these vectors in Å, which fix x, y and z: a₁ = (6.0783, 0.0075, 0.0023); a₂ = (3.0330, 5.7342, -0.0101); a₃ = (3.0315, 1.4788, 10.2495). Each atom's number in VASP's tables for this cell (a supercell has its own), its site and its fractional coordinates are:

```
  1 H1    0.64237 0.51585 0.68158
  2 H2    0.56409 0.19629 0.68717
  3 H3    0.31501 0.51131 0.34536
  4 H4    0.42765 0.81626 0.29018
  5 H5    0.82592 0.32079 0.82301
  6 H6    0.88224 0.10888 0.60806
  7 H7    0.17891 0.66516 0.15464
  8 H8    0.11055 0.89417 0.37371
  9 H9    0.95200 0.81682 0.29087
 10 H10   0.15822 0.01349 0.15615
 11 H11   0.03652 0.19444 0.68664
 12 H12   0.83522 0.00507 0.80779
 13 H13   0.48710 0.66460 0.15444
 14 H14   0.72421 0.43679 0.60033
 15 H15   0.51503 0.32071 0.82375
 16 Fe1   0.75756 0.24759 0.72079
 17 Fe2   0.23318 0.76755 0.25241
 18 Cs1   0.11825 0.61641 0.63043
 19 Cs2   0.35833 0.87211 0.89568
 20 Cs3   0.61934 0.14726 0.10017
 21 Cs4   0.49669 0.01988 0.47521
 22 Cs5   0.89066 0.39758 0.30792
```

| Site | Atoms in the cell | Neighbours (within 1.2 times either atom's nearest, as they are or scaled by covalent radii, with no atom but hydrogen between; a cation among anions lists only those) |
| --- | --- | --- |
| H1 | 1 | 1 H at 1.01 Å; 1 Fe at 1.53 Å; 4 Cs at 3.12–3.34 Å |
| H2 | 1 | 1 Fe at 1.51 Å; 2 H at 1.74–1.75 Å; 3 Cs at 2.88–3.09 Å |
| H3 | 1 | 1 Fe at 1.64 Å; 4 Cs at 2.95–3.14 Å; 1 Cs at 3.51 Å |
| H4 | 1 | 1 Fe at 1.53 Å; 2 H at 1.77–1.83 Å; 3 Cs at 2.87–2.99 Å |
| H5 | 1 | 1 Fe at 1.52 Å; 1 H at 1.74 Å; 4 Cs at 3.05–3.48 Å |
| H6 | 1 | 1 Fe at 1.50 Å; 2 H at 1.75 Å; 1 Cs at 2.80 Å; 3 Cs at 3.31–3.42 Å |
| H7 | 1 | 1 Fe at 1.55 Å; 1 H at 1.83 Å; 4 Cs at 2.93–3.45 Å |
| H8 | 1 | 1 Fe at 1.54 Å; 2 H at 1.77–1.77 Å; 2 Cs at 2.87–2.90 Å; 2 Cs at 3.33 Å |
| H9 | 1 | 1 Fe at 1.53 Å; 2 H at 1.77–1.83 Å; 3 Cs at 2.85–3.00 Å |
| H10 | 1 | 1 Fe at 1.61 Å; 4 Cs at 2.88–3.17 Å |
| H11 | 1 | 1 Fe at 1.51 Å; 2 H at 1.74–1.75 Å; 3 Cs at 2.89–3.09 Å |
| H12 | 1 | 1 Fe at 1.55 Å; 4 Cs at 3.08–3.24 Å |
| H13 | 1 | 1 Fe at 1.55 Å; 1 H at 1.83 Å; 4 Cs at 2.93–3.46 Å |
| H14 | 1 | 1 H at 1.01 Å; 1 Fe at 1.53 Å; 4 Cs at 3.07–3.41 Å |
| H15 | 1 | 1 Fe at 1.52 Å; 1 H at 1.74 Å; 4 Cs at 3.05–3.48 Å |
| Fe1 | 1 | 8 H at 1.50–1.55 Å |
| Fe2 | 1 | 7 H at 1.53–1.64 Å |
| Cs1 | 1 | 12 H at 2.80–3.24 Å |
| Cs2 | 1 | 12 H at 2.92–3.48 Å |
| Cs3 | 1 | 12 H at 2.99–3.51 Å |
| Cs4 | 1 | 11 H at 2.85–3.42 Å |
| Cs5 | 1 | 10 H at 2.87–3.31 Å |

The main run is in r²SCAN, on a 5×4×3 mesh of k-points. Its settings, its last cycles and its gradients are:

```
ENCUT = 600
LASPH = True
EDIFF = 4.4e-06
ISMEAR = 0
SIGMA = 0.03
METAGGA = R2SCAN
LEFG = True

       N       E                     dE             d eps       ncg     rms          rms(c)
DAV:  11    -0.220467456866E+03   -0.80288E-04   -0.44603E-04  7608   0.161E-01    0.429E-02
DAV:  12    -0.220467443923E+03    0.12943E-04   -0.62725E-05  6368   0.139E-01    0.273E-02
DAV:  13    -0.220467444762E+03   -0.83861E-06   -0.14080E-05  5256   0.598E-02
   1 F= -.22046744E+03 E0= -.22046744E+03  d E =-.463007E-21

Electric field gradients (V/A^2)
---------------------------------------------------------------------
 ion       V_xx      V_yy      V_zz      V_xy      V_xz      V_yz
---------------------------------------------------------------------
   1      -8.427    11.743    -3.317    -0.135    -0.050     0.069
   2      10.888    -5.228    -5.660     4.220     4.296     0.646
   3      -4.373     4.388    -0.014    -0.015     0.009    -6.269
   4      10.458    -5.124    -5.334     3.897     4.522     1.022
   5       0.616    -3.718     3.102     4.127     7.881     4.401
   6      -7.144     2.741     4.403     0.048     0.061     9.728
   7       0.326    -2.054     1.728     5.077     6.145     4.876
   8      -6.539     0.622     5.917     0.032     0.048     8.254
   9      10.402    -5.118    -5.284    -3.909    -4.591     1.062
  10      -4.854     4.036     0.817    -0.011     0.009    -6.194
  11      10.814    -5.187    -5.627    -4.318    -4.319     0.676
  12      -5.713     5.665     0.048    -0.008    -0.004    -7.641
  13       0.284    -2.035     1.751    -5.068    -6.136     4.901
  14      -8.560    -1.369     9.929    -0.001    -0.149    -4.834
  15       0.506    -3.747     3.240    -4.086    -7.879     4.424
  16     -29.546     4.656    24.889    -0.718    -0.632    28.367
  17      32.228   -37.738     5.510     0.090     0.015    56.459
  18      71.288   -46.521   -24.767    -0.401     0.952    25.149
  19      31.065    31.014   -62.079    -0.367    -0.381    41.948
  20      -2.496    -7.373     9.869    -0.249    -0.486    34.730
  21     -33.867    16.078    17.790    -0.510    -0.501   -66.841
  22     -14.437   -94.968   109.404    -0.018     0.061    21.306
```

For an error bar it is repeated in LAK, on a 5×4×3 mesh of k-points. Its settings, its last cycles and its gradients are:

```
ENCUT = 600
LASPH = True
EDIFF = 4.4e-06
ISMEAR = 0
SIGMA = 0.03
METAGGA = LAK
LEFG = True

       N       E                     dE             d eps       ncg     rms          rms(c)
DAV:  10     0.123167027534E+03    0.11501E-03   -0.15551E-03  7368   0.466E-01    0.563E-02
DAV:  11     0.123167032417E+03    0.48826E-05   -0.28711E-04  7320   0.169E-01    0.414E-02
DAV:  12     0.123167034973E+03    0.25565E-05   -0.36158E-05  5880   0.740E-02
   1 F= 0.12316703E+03 E0= 0.12316703E+03  d E =-.141904E-36

Electric field gradients (V/A^2)
---------------------------------------------------------------------
 ion       V_xx      V_yy      V_zz      V_xy      V_xz      V_yz
---------------------------------------------------------------------
   1      -8.486    12.397    -3.911    -0.135    -0.045    -0.083
   2      11.327    -5.374    -5.953     4.419     4.513     0.547
   3      -4.623     4.645    -0.023    -0.017     0.010    -6.631
   4      10.885    -5.277    -5.608     4.088     4.758     0.918
   5       0.599    -3.839     3.240     4.338     8.248     4.521
   6      -7.551     2.873     4.678     0.048     0.065    10.108
   7       0.260    -2.067     1.807     5.353     6.472     5.004
   8      -6.996     0.760     6.236     0.034     0.051     8.538
   9      10.826    -5.277    -5.549    -4.101    -4.828     0.961
  10      -5.125     4.263     0.862    -0.012     0.011    -6.552
  11      11.251    -5.337    -5.914    -4.522    -4.535     0.580
  12      -5.958     5.924     0.034    -0.011    -0.004    -8.025
  13       0.215    -2.043     1.828    -5.337    -6.462     5.028
  14      -8.602    -1.728    10.330     0.007    -0.150    -5.362
  15       0.485    -3.863     3.378    -4.292    -8.243     4.544
  16     -31.750     5.374    26.376    -0.805    -0.585    27.746
  17      36.957   -42.251     5.295     0.068     0.028    62.962
  18      78.477   -55.018   -23.459    -0.278     0.934    26.219
  19      31.975    32.408   -64.383    -0.393    -0.373    43.608
  20      -2.810    -5.440     8.250    -0.267    -0.529    37.691
  21     -31.739    16.460    15.279    -0.450    -0.529   -72.318
  22     -11.502  -100.014   111.517    -0.031     0.067    22.982
```

At Cs5, atom 22 of the table, the tensor's principal values are -14.44, -97.17 and 111.60 V/Å². As 1 V/Å² is 10²⁰ V/m², Vzz = 11.160×10²¹ V/m², and η = |-1.444 − (-9.717)|/11.160 = 0.74. Its coupling is C_Q = eQVzz/h = 0.02418 × (-3.43) × (11.160) = -0.926 MHz. At Fe1 the Mössbauer line splits by (e|QVzz|/2)√(1 + η²/3) c/Eγ = (160×10⁻³¹ × 4.490×10²¹/2) × 1.017 × c/(14.41×10³) = 0.76 mm/s.

| Site | Atoms | Vzz (10²¹ V/m²) | η |
| --- | --- | --- | --- |
| H1 | 1 | +1.174 ± 0.065 | 0.44 ± 0.07 |
| H2 | 1 | +1.293 ± 0.054 | 0.07 ± 0.02 |
| H3 | 1 | +0.883 ± 0.051 | 0.01 ± <0.01 |
| H4 | 1 | +1.258 ± 0.053 | 0.04 ± 0.02 |
| H5 | 1 | +1.213 ± 0.052 | 0.04 ± 0.01 |
| H6 | 1 | +1.334 ± 0.059 | 0.07 ± 0.01 |
| H7 | 1 | +1.099 ± 0.049 | 0.11 ± 0.01 |
| H8 | 1 | +1.194 ± 0.053 | 0.10 ± 0.03 |
| H9 | 1 | +1.257 ± 0.053 | 0.04 ± 0.01 |
| H10 | 1 | +0.883 ± 0.051 | 0.10 ± <0.01 |
| H11 | 1 | +1.293 ± 0.054 | 0.07 ± 0.02 |
| H12 | 1 | +1.100 ± 0.053 | 0.04 ± 0.01 |
| H13 | 1 | +1.099 ± 0.049 | 0.10 ± 0.01 |
| H14 | 1 | +1.172 ± 0.065 | 0.46 ± 0.07 |
| H15 | 1 | +1.215 ± 0.051 | 0.04 ± 0.01 |
| Fe1 | 1 | +4.490 ± 0.065 | 0.32 ± 0.08 |
| Fe2 | 1 | -7.657 ± 0.921 | 0.16 ± 0.02 |
| Cs1 | 1 | +7.130 ± 0.719 | 0.77 ± 0.01 |
| Cs2 | 1 | -7.819 ± 0.294 | 0.21 ± 0.01 |
| Cs3 | 1 | +3.704 ± 0.268 | 0.86 ± 0.01 |
| Cs4 | 1 | +8.378 ± 0.441 | 0.19 ± 0.09 |
| Cs5 | 1 | +11.160 ± 0.238 | 0.74 ± 0.06 |

| Site | Nucleus | C_Q (MHz) | Lines with no applied or hyperfine field (MHz) |
| --- | --- | --- | --- |
| H1 | ²H | +0.081 ± 0.005 | 0.052, 0.070 |
| H2 | ²H | +0.089 ± 0.004 | 0.066, 0.069 |
| H3 | ²H | +0.061 ± 0.004 | 0.046, 0.046 |
| H4 | ²H | +0.087 ± 0.004 | 0.064, 0.066 |
| H5 | ²H | +0.084 ± 0.004 | 0.062, 0.064 |
| H6 | ²H | +0.092 ± 0.004 | 0.067, 0.071 |
| H7 | ²H | +0.076 ± 0.003 | 0.055, 0.059 |
| H8 | ²H | +0.082 ± 0.004 | 0.060, 0.064 |
| H9 | ²H | +0.087 ± 0.004 | 0.064, 0.066 |
| H10 | ²H | +0.061 ± 0.003 | 0.044, 0.047 |
| H11 | ²H | +0.089 ± 0.004 | 0.066, 0.068 |
| H12 | ²H | +0.076 ± 0.004 | 0.056, 0.058 |
| H13 | ²H | +0.076 ± 0.003 | 0.055, 0.059 |
| H14 | ²H | +0.081 ± 0.005 | 0.051, 0.070 |
| H15 | ²H | +0.084 ± 0.004 | 0.062, 0.064 |
| Cs1 | ¹³³Cs | -0.591 ± 0.060 | 0.093, 0.077, 0.119 |
| Cs2 | ¹³³Cs | +0.649 ± 0.024 | 0.053, 0.091, 0.138 |
| Cs3 | ¹³³Cs | -0.307 ± 0.022 | 0.053, 0.040, 0.061 |
| Cs4 | ¹³³Cs | -0.695 ± 0.037 | 0.056, 0.097, 0.148 |
| Cs5 | ¹³³Cs | -0.926 ± 0.020 | 0.142, 0.120, 0.187 |

| Site | Nucleus | Quadrupole splitting (mm/s) |
| --- | --- | --- |
| Fe1 | ⁵⁷Fe | 0.76 ± 0.02 |
| Fe2 | ⁵⁷Fe | 1.28 ± 0.15 |

### CsGaH4, a competing phase

Within 0.02 Å its space group is Pnma, and its cell of 24 atoms has these vectors in Å, which fix x, y and z: a₁ = (0.0000, 5.7423, 0.0000); a₂ = (0.0000, 0.0000, 7.8090); a₃ = (9.8705, 0.0000, 0.0000). Each atom's number in VASP's tables for this cell (a supercell has its own), its site and its fractional coordinates are:

```
  1 H1    0.25000 0.16878 0.37750
  2 H1    0.25000 0.33122 0.87750
  3 H1    0.75000 0.83122 0.62250
  4 H1    0.75000 0.66878 0.12250
  5 H2    0.25000 0.03636 0.62418
  6 H2    0.25000 0.46364 0.12418
  7 H2    0.75000 0.96364 0.37582
  8 H2    0.75000 0.53636 0.87582
  9 H3    0.97412 0.68289 0.42892
 10 H3    0.52588 0.81711 0.92892
 11 H3    0.47412 0.31711 0.57108
 12 H3    0.02588 0.18289 0.07109
 13 H3    0.02588 0.31711 0.57108
 14 H3    0.47412 0.18289 0.07109
 15 H3    0.52588 0.68289 0.42892
 16 H3    0.97412 0.81711 0.92892
 17 Ga1   0.25000 0.20554 0.53558
 18 Ga1   0.25000 0.29446 0.03558
 19 Ga1   0.75000 0.79446 0.46442
 20 Ga1   0.75000 0.70554 0.96442
 21 Cs1   0.25000 0.85012 0.20000
 22 Cs1   0.25000 0.64988 0.70000
 23 Cs1   0.75000 0.14988 0.80000
 24 Cs1   0.75000 0.35013 0.30000
```

| Site | Atoms in the cell | Neighbours (within 1.2 times either atom's nearest, as they are or scaled by covalent radii, with no atom but hydrogen between; a cation among anions lists only those) |
| --- | --- | --- |
| H1 | 4 | 1 Ga at 1.59 Å; 3 Cs at 3.04–3.29 Å |
| H2 | 4 | 1 Ga at 1.58 Å; 1 Cs at 3.11 Å; 2 Cs at 3.47 Å |
| H3 | 8 | 1 Ga at 1.59 Å; 3 Cs at 3.05–3.17 Å |
| Ga1 | 4 | 4 H at 1.58–1.59 Å |
| Cs1 | 4 | 12 H at 3.04–3.47 Å |

The main run is in r²SCAN, on a 4×3×3 mesh of k-points. Its settings, its last cycles and its gradients are:

```
ENCUT = 600
LASPH = True
EDIFF = 4.8e-06
ISMEAR = 0
SIGMA = 0.03
METAGGA = R2SCAN
LEFG = True

       N       E                     dE             d eps       ncg     rms          rms(c)
DAV:   9    -0.214482585643E+03   -0.12084E-04   -0.21188E-06  1800   0.101E-02    0.172E-02
DAV:  10    -0.214482577208E+03    0.84355E-05   -0.69080E-07  1752   0.510E-03    0.569E-03
DAV:  11    -0.214482579674E+03   -0.24659E-05   -0.36235E-07  1632   0.347E-03
   1 F= -.21448258E+03 E0= -.21448258E+03  d E =-.128419E-18

Electric field gradients (V/A^2)
---------------------------------------------------------------------
 ion       V_xx      V_yy      V_zz      V_xy      V_xz      V_yz
---------------------------------------------------------------------
   1       9.289    -4.914    -4.375    -0.000     2.942     0.000
   2       9.289    -4.914    -4.375    -0.000    -2.942    -0.000
   3       9.289    -4.914    -4.375     0.000     2.942     0.000
   4       9.289    -4.914    -4.375     0.000    -2.942    -0.000
   5      -0.568    -5.098     5.666    -0.000    -7.081    -0.000
   6      -0.568    -5.098     5.666     0.000     7.081    -0.000
   7      -0.568    -5.098     5.666    -0.000    -7.081    -0.000
   8      -0.568    -5.098     5.666    -0.000     7.081     0.000
   9      -3.871     4.512    -0.641    -2.577     1.717    -6.172
  10      -3.871     4.512    -0.641     2.577    -1.717    -6.172
  11      -3.871     4.512    -0.641     2.577     1.717     6.172
  12      -3.871     4.512    -0.641    -2.577    -1.717     6.172
  13      -3.871     4.512    -0.641    -2.577     1.717    -6.172
  14      -3.871     4.512    -0.641     2.577    -1.717    -6.172
  15      -3.871     4.512    -0.641     2.577     1.717     6.172
  16      -3.871     4.512    -0.641    -2.577    -1.717     6.172
  17      -8.557     7.491     1.066    -0.000     8.616    -0.000
  18      -8.557     7.491     1.066     0.000    -8.616     0.000
  19      -8.557     7.491     1.066    -0.000     8.616    -0.000
  20      -8.557     7.491     1.066    -0.000    -8.616     0.000
  21     -21.888    12.775     9.114    -0.000     8.020    -0.000
  22     -21.888    12.775     9.114    -0.000    -8.020     0.000
  23     -21.888    12.775     9.114    -0.000     8.020    -0.000
  24     -21.888    12.775     9.114     0.000    -8.020     0.000
```

For an error bar it is repeated in LAK, on a 4×3×3 mesh of k-points. Its settings, its last cycles and its gradients are:

```
ENCUT = 600
LASPH = True
EDIFF = 4.8e-06
ISMEAR = 0
SIGMA = 0.03
METAGGA = LAK
LEFG = True

       N       E                     dE             d eps       ncg     rms          rms(c)
DAV:  12     0.130568691232E+03    0.69121E-05   -0.62300E-07  1656   0.467E-03    0.125E-03
DAV:  13     0.130568709881E+03    0.18649E-04   -0.31873E-07  1592   0.284E-03    0.715E-04
DAV:  14     0.130568711005E+03    0.11236E-05   -0.25052E-07  1536   0.244E-03
   1 F= 0.13056871E+03 E0= 0.13056871E+03  d E =-.201008E-11

Electric field gradients (V/A^2)
---------------------------------------------------------------------
 ion       V_xx      V_yy      V_zz      V_xy      V_xz      V_yz
---------------------------------------------------------------------
   1       9.730    -5.143    -4.587    -0.000     3.039    -0.000
   2       9.730    -5.143    -4.587    -0.000    -3.039    -0.000
   3       9.730    -5.143    -4.587     0.000     3.039     0.000
   4       9.730    -5.143    -4.587     0.000    -3.039    -0.000
   5      -0.578    -5.315     5.894    -0.000    -7.354    -0.000
   6      -0.578    -5.315     5.894    -0.000     7.354    -0.000
   7      -0.578    -5.315     5.894    -0.000    -7.354    -0.000
   8      -0.578    -5.315     5.894    -0.000     7.354     0.000
   9      -4.023     4.691    -0.668    -2.675     1.793    -6.418
  10      -4.023     4.691    -0.668     2.675    -1.793    -6.418
  11      -4.023     4.691    -0.668     2.675     1.793     6.418
  12      -4.023     4.691    -0.668    -2.675    -1.793     6.418
  13      -4.023     4.691    -0.668    -2.675     1.793    -6.418
  14      -4.023     4.691    -0.668     2.675    -1.793    -6.418
  15      -4.023     4.691    -0.668     2.675     1.793     6.418
  16      -4.023     4.691    -0.668    -2.675    -1.793     6.418
  17      -8.522     6.923     1.599     0.000     8.283    -0.000
  18      -8.522     6.923     1.599     0.000    -8.283    -0.000
  19      -8.522     6.923     1.599    -0.000     8.283    -0.000
  20      -8.522     6.923     1.599    -0.000    -8.283    -0.000
  21     -23.070    14.932     8.138    -0.000     9.602    -0.000
  22     -23.070    14.932     8.138    -0.000    -9.602     0.000
  23     -23.070    14.932     8.138    -0.000     9.602    -0.000
  24     -23.070    14.932     8.138     0.000    -9.602     0.000
```

At Ga1, atom 17 of the table, the tensor's principal values are 6.12, 7.49 and -13.61 V/Å². As 1 V/Å² is 10²⁰ V/m², Vzz = -1.361×10²¹ V/m², and η = |0.612 − (0.749)|/1.361 = 0.10. Its coupling is C_Q = eQVzz/h = 0.02418 × (171) × (-1.361) = -5.629 MHz.

| Site | Atoms | Vzz (10²¹ V/m²) | η |
| --- | --- | --- | --- |
| H1 | 4 | +0.990 ± 0.045 | 0.01 ± <0.01 |
| H2 | 4 | +1.029 ± 0.041 | 0.01 ± <0.01 |
| H3 | 8 | +0.935 ± 0.037 | 0.02 ± <0.01 |
| Ga1 | 4 | -1.361 ± 0.045 | 0.10 ± 0.05 |
| Cs1 | 4 | -2.384 ± 0.195 | 0.07 ± 0.09 |

| Site | Nucleus | C_Q (MHz) | Lines with no applied or hyperfine field (MHz) |
| --- | --- | --- | --- |
| H1 | ²H | +0.068 ± 0.003 | 0.051, 0.051 |
| H2 | ²H | +0.071 ± 0.003 | 0.053, 0.053 |
| H3 | ²H | +0.065 ± 0.003 | 0.048, 0.049 |
| Ga1 | ⁶⁹Ga | -5.63 ± 0.18 | 2.82 |
| Cs1 | ¹³³Cs | +0.198 ± 0.016 | 0.014, 0.028, 0.042 |

### ScH3, a competing phase

Within 0.02 Å its space group is P63, and its cell of 24 atoms has these vectors in Å, which fix x, y and z: a₁ = (5.7923, 0.0000, 0.0000); a₂ = (-2.8961, 5.0163, 0.0000); a₃ = (0.0000, 0.0000, 6.0770). Each atom's number in VASP's tables for this cell (a supercell has its own), its site and its fractional coordinates are:

```
  1 H1    0.30759 0.29793 0.58748
  2 H1    0.70207 0.00966 0.58748
  3 H1    0.99034 0.69241 0.58748
  4 H1    0.69241 0.70207 0.08748
  5 H1    0.29793 0.99034 0.08748
  6 H1    0.00966 0.30759 0.08748
  7 H2    0.38026 0.34351 0.91204
  8 H2    0.65649 0.03675 0.91204
  9 H2    0.96325 0.61974 0.91204
 10 H2    0.61974 0.65649 0.41204
 11 H2    0.34351 0.96325 0.41204
 12 H2    0.03675 0.38026 0.41204
 13 H3    0.00000 0.00000 0.81082
 14 H3    0.00000 0.00000 0.31082
 15 H4    0.33333 0.66667 0.73978
 16 H5    0.66667 0.33333 0.68482
 17 H4    0.66667 0.33333 0.23978
 18 H5    0.33333 0.66667 0.18482
 19 Sc1   0.67218 0.66414 0.74913
 20 Sc1   0.33586 0.00804 0.74913
 21 Sc1   0.99196 0.32782 0.74913
 22 Sc1   0.32782 0.33586 0.24913
 23 Sc1   0.66414 0.99196 0.24913
 24 Sc1   0.00804 0.67218 0.24913
```

| Site | Atoms in the cell | Neighbours (within 1.2 times either atom's nearest, as they are or scaled by covalent radii, with no atom but hydrogen between; a cation among anions lists only those) |
| --- | --- | --- |
| H1 | 6 | 7 H at 2.01–2.31 Å; 4 Sc at 2.02–2.33 Å |
| H2 | 6 | 7 H at 2.01–2.31 Å; 4 Sc at 2.04–2.42 Å |
| H3 | 2 | 3 Sc at 1.96 Å; 6 H at 2.19–2.22 Å |
| H4 | 2 | 3 Sc at 1.97 Å; 6 H at 2.26–2.28 Å |
| H5 | 2 | 3 Sc at 1.94 Å; 6 H at 2.07–2.18 Å |
| Sc1 | 6 | 11 H at 1.94–2.42 Å |

The main run is in r²SCAN, on a 5×5×4 mesh of k-points. Its settings, its last cycles and its gradients are:

```
ENCUT = 600
LASPH = True
EDIFF = 4.8e-06
ISMEAR = 0
SIGMA = 0.03
METAGGA = R2SCAN
LEFG = True

       N       E                     dE             d eps       ncg     rms          rms(c)
DAV:   6    -0.159783783999E+03    0.11416E-03   -0.37819E-04  3160   0.242E-01    0.793E-03
DAV:   7    -0.159783788323E+03   -0.43243E-05   -0.50081E-05  2896   0.511E-02    0.470E-03
DAV:   8    -0.159783787398E+03    0.92500E-06   -0.18827E-06  2040   0.269E-02
   1 F= -.15978379E+03 E0= -.15978379E+03  d E =-.967971E-12

Electric field gradients (V/A^2)
---------------------------------------------------------------------
 ion       V_xx      V_yy      V_zz      V_xy      V_xz      V_yz
---------------------------------------------------------------------
   1      -0.811    -1.231     2.042    -1.603     0.207    -1.621
   2      -2.519     0.475     2.043     0.621     1.301     0.990
   3       0.262    -2.304     2.042     0.988    -1.508     0.632
   4      -0.810    -1.231     2.041    -1.603    -0.207     1.622
   5      -2.518     0.476     2.043     0.621    -1.301    -0.990
   6       0.263    -2.304     2.042     0.988     1.508    -0.631
   7      -3.019     1.045     1.974     0.308    -1.918    -0.293
   8       0.296    -2.270     1.974     1.607     1.213    -1.515
   9      -0.238    -1.736     1.974    -1.913     0.706     1.808
  10      -3.020     1.046     1.974     0.309     1.918     0.293
  11       0.296    -2.270     1.974     1.607    -1.213     1.515
  12      -0.238    -1.736     1.974    -1.913    -0.705    -1.807
  13       3.283     3.286    -6.569     0.003    -0.000    -0.001
  14       3.283     3.287    -6.570     0.003     0.001     0.001
  15       3.367     3.367    -6.734    -0.000     0.000     0.001
  16       3.453     3.457    -6.909     0.003     0.001     0.001
  17       3.367     3.367    -6.734    -0.000     0.000     0.000
  18       3.452     3.456    -6.908     0.004    -0.001    -0.001
  19     -13.467    -5.729    19.196    -3.411     2.166     5.547
  20     -10.625    -8.572    19.197     5.060    -5.886    -0.898
  21      -4.710   -14.488    19.198    -1.638     3.721    -4.648
  22     -13.467    -5.730    19.197    -3.410    -2.165    -5.547
  23     -10.625    -8.572    19.197     5.060     5.886     0.899
  24      -4.711   -14.487    19.199    -1.638    -3.721     4.649
```

For an error bar it is repeated in LAK, on a 5×5×4 mesh of k-points. Its settings, its last cycles and its gradients are:

```
ENCUT = 600
LASPH = True
EDIFF = 4.8e-06
ISMEAR = 0
SIGMA = 0.03
METAGGA = LAK
LEFG = True

       N       E                     dE             d eps       ncg     rms          rms(c)
DAV:   6    -0.981123192148E+02    0.58901E-03   -0.18687E-03  3312   0.533E-01    0.156E-02
DAV:   7    -0.981123704237E+02   -0.51209E-04   -0.45957E-04  3360   0.155E-01    0.167E-02
DAV:   8    -0.981123698256E+02    0.59815E-06   -0.14748E-05  2280   0.531E-02
   1 F= -.98112370E+02 E0= -.98112370E+02  d E =-.515091E-13

Electric field gradients (V/A^2)
---------------------------------------------------------------------
 ion       V_xx      V_yy      V_zz      V_xy      V_xz      V_yz
---------------------------------------------------------------------
   1      -0.842    -1.212     2.054    -1.672     0.209    -1.674
   2      -2.572     0.517     2.056     0.677     1.346     1.019
   3       0.328    -2.383     2.054     1.001    -1.555     0.656
   4      -0.841    -1.213     2.054    -1.672    -0.209     1.675
   5      -2.572     0.517     2.055     0.677    -1.345    -1.018
   6       0.328    -2.383     2.054     1.001     1.555    -0.656
   7      -3.074     1.097     1.977     0.330    -1.983    -0.315
   8       0.339    -2.316     1.978     1.642     1.265    -1.560
   9      -0.231    -1.746     1.977    -1.970     0.718     1.876
  10      -3.075     1.097     1.978     0.330     1.984     0.316
  11       0.339    -2.317     1.978     1.642    -1.265     1.560
  12      -0.232    -1.746     1.977    -1.970    -0.718    -1.875
  13       3.378     3.381    -6.759     0.003    -0.001    -0.001
  14       3.378     3.381    -6.759     0.003     0.001     0.001
  15       3.493     3.493    -6.986    -0.000     0.000     0.001
  16       3.540     3.543    -7.083     0.003     0.001     0.001
  17       3.494     3.493    -6.986    -0.001     0.000     0.000
  18       3.538     3.543    -7.082     0.004    -0.001    -0.001
  19     -14.255    -5.841    20.097    -3.716     1.942     5.609
  20     -11.172    -8.926    20.098     5.506    -5.828    -1.122
  21      -4.727   -15.372    20.099    -1.777     3.886    -4.485
  22     -14.255    -5.842    20.097    -3.716    -1.941    -5.608
  23     -11.171    -8.926    20.097     5.505     5.828     1.123
  24      -4.728   -15.371    20.099    -1.777    -3.886     4.486
```

At Sc1, atom 19 of the table, the tensor's principal values are -5.19, -15.24 and 20.44 V/Å². As 1 V/Å² is 10²⁰ V/m², Vzz = 2.044×10²¹ V/m², and η = |-0.519 − (-1.524)|/2.044 = 0.49. Its coupling is C_Q = eQVzz/h = 0.02418 × (-220) × (2.044) = -10.871 MHz.

| Site | Atoms | Vzz (10²¹ V/m²) | η |
| --- | --- | --- | --- |
| H1 | 6 | +0.290 ± 0.008 | 1.00 ± <0.01 |
| H2 | 6 | -0.368 ± 0.009 | 0.47 ± 0.01 |
| H3 | 2 | -0.657 ± 0.019 | 0.00 ± <0.01 |
| H4 | 2 | -0.673 ± 0.025 | 0.00 ± <0.01 |
| H5 | 2 | -0.691 ± 0.017 | 0.00 ± <0.01 |
| Sc1 | 6 | +2.044 ± 0.086 | 0.49 ± 0.02 |

| Site | Nucleus | C_Q (MHz) | Lines with no applied or hyperfine field (MHz) |
| --- | --- | --- | --- |
| H1 | ²H | +0.020 ± 0.001 | 0.010, 0.020 |
| H2 | ²H | -0.025 ± 0.001 | 0.016, 0.022 |
| H3 | ²H | -0.045 ± 0.001 | 0.034, 0.034 |
| H4 | ²H | -0.047 ± 0.002 | 0.035, 0.035 |
| H5 | ²H | -0.048 ± 0.001 | 0.036, 0.036 |
| Sc1 | ⁴⁵Sc | -10.87 ± 0.46 | 1.27, 1.44, 2.27 |

### Fe, a competing phase

Within 0.02 Å its space group is Im-3m, and its cell of 1 atom has these vectors in Å, which fix x, y and z: a₁ = (-1.4244, 1.4244, 1.4244); a₂ = (1.4244, -1.4244, 1.4244); a₃ = (1.4244, 1.4244, -1.4244). Each atom's number in VASP's tables for this cell (a supercell has its own), its site and its fractional coordinates are:

```
  1 Fe1   0.00000 0.00000 0.00000
```

| Site | Atoms in the cell | Neighbours (within 1.2 times either atom's nearest, as they are or scaled by covalent radii, with no atom but hydrogen between; a cation among anions lists only those) |
| --- | --- | --- |
| Fe1 | 1 | 8 Fe at 2.47 Å; 6 Fe at 2.85 Å |

The main run is in r²SCAN, on a 20×20×20 mesh of k-points. Its settings, its last cycles and its gradients are:

```
ENCUT = 600
LASPH = True
EDIFF = 2e-07
ISMEAR = 0
SIGMA = 0.1
ISPIN = 2
METAGGA = R2SCAN
LEFG = True
LHYPERFINE = True
NGYROMAG = 1

       N       E                     dE             d eps       ncg     rms          rms(c)
DAV:  18    -0.156635317839E+02    0.95857E-06   -0.10349E-07 13888   0.206E-02    0.346E-03
DAV:  19    -0.156635322626E+02   -0.47873E-06   -0.15344E-07 13040   0.295E-02    0.665E-04
DAV:  20    -0.156635322357E+02    0.26874E-07   -0.27780E-08 12224   0.380E-03
   1 F= -.15663532E+02 E0= -.15661885E+02  d E =-.329531E-02  mag=     2.6432

Electric field gradients (V/A^2)
---------------------------------------------------------------------
 ion       V_xx      V_yy      V_zz      V_xy      V_xz      V_yz
---------------------------------------------------------------------
   1       0.000     0.000    -0.000     0.002    -0.002    -0.002
```

For an error bar it is repeated in LAK, on a 20×20×20 mesh of k-points. Its settings, its last cycles and its gradients are:

```
ENCUT = 600
LASPH = True
EDIFF = 2e-07
ISMEAR = 0
SIGMA = 0.1
ISPIN = 2
METAGGA = LAK
LEFG = True
LHYPERFINE = True
NGYROMAG = 1

       N       E                     dE             d eps       ncg     rms          rms(c)
DAV:  19     0.164732718119E+01    0.68066E-06   -0.16161E-07 15880   0.138E-02    0.216E-03
DAV:  20     0.164732979218E+01    0.26110E-05   -0.16322E-07 16570   0.169E-02    0.161E-03
DAV:  21     0.164732966616E+01   -0.12602E-06   -0.68627E-08 12224   0.133E-02
   1 F= 0.16473297E+01 E0= 0.16486533E+01  d E =-.264723E-02  mag=     2.6484

Electric field gradients (V/A^2)
---------------------------------------------------------------------
 ion       V_xx      V_yy      V_zz      V_xy      V_xz      V_yz
---------------------------------------------------------------------
   1      -0.000    -0.000     0.000     0.002    -0.003    -0.003
```

In r²SCAN, every nucleus was given a gyromagnetic ratio of 1 MHz/T, so a coupling in MHz, times half of the cell's moment of 2.643 μB, is a field in tesla.

```
Fermi contact (isotropic) hyperfine coupling parameter (MHz)
 -------------------------------------------------------------
  ion      A_pw      A_1PS     A_1AE     A_1c      A_tot
 -------------------------------------------------------------
   1      32.913    32.880    28.743   -55.434    28.776

Dipolar hyperfine coupling parameters (MHz)
 ---------------------------------------------------------------------
  ion      A_xx      A_yy      A_zz      A_xy      A_xz      A_yz
 ---------------------------------------------------------------------
   1       0.000     0.000    -0.000    -0.000    -0.000    -0.000
```

In LAK, every nucleus was given a gyromagnetic ratio of 1 MHz/T, so a coupling in MHz, times half of the cell's moment of 2.648 μB, is a field in tesla.

```
Fermi contact (isotropic) hyperfine coupling parameter (MHz)
 -------------------------------------------------------------
  ion      A_pw      A_1PS     A_1AE     A_1c      A_tot
 -------------------------------------------------------------
   1      35.314    35.195    38.592   -58.618    38.711

Dipolar hyperfine coupling parameters (MHz)
 ---------------------------------------------------------------------
  ion      A_xx      A_yy      A_zz      A_xy      A_xz      A_yz
 ---------------------------------------------------------------------
   1       0.000     0.000    -0.000     0.000    -0.000    -0.000
```

Every gradient is under 0.005×10²¹ V/m², which is the numerical noise.

| Site | Atoms | Vzz (10²¹ V/m²) | η |
| --- | --- | --- | --- |
| Fe1 | 1 | +0.000 ± <0.001 | none |

| Site | Nucleus | Quadrupole splitting (mm/s) |
| --- | --- | --- |
| Fe1 | ⁵⁷Fe | 0.00 ± <0.01 |

A contact field is the valence coupling A_tot and the core's A_1c together. The table's values are r²SCAN's, but for its last column. At Fe1 the field is (28.776 + (-55.434)) × 1.322 = -35.23 T. A negative field opposes the cell's net magnetic moment. Moments are those inside a sphere round each atom.

| Site | Moment (μB) | Valence part (T) | Core part (T) | Contact field (T) | Largest dipolar part (T) | Contact field in LAK (T) |
| --- | --- | --- | --- | --- | --- | --- |
| Fe1 | +2.794 | +38.03 | -73.26 | -35.23 ± 8.87 | +0.00 | -26.36 |

### Mössbauer parameters from our DFT code

A Mössbauer spectrum senses three things at a nucleus. The electrons' density there moves the centre of the lines, which is the isomer shift. An electric field gradient splits them through the nucleus's quadrupole moment, and a magnetic field splits them through its magnetic moment.

The VASP runs don't give the electrons' total density at a nucleus, so a second plane-wave program, our DFT code, was given the same cell and atomic positions for F2-1, F2-2, Cs5Fe2H15 and Fe. It was set to use r²SCAN and HSE06, a cutoff of 500 eV, Gaussian smearing and no spin–orbit coupling, with the atoms held still. Its PAW datasets are its own defaults, not VASP's. It was given no Hubbard U, since a value found for VASP doesn't carry over to it, so for F2-1 and F2-2 the two programs also differ in that. Spins in F2-1, F2-2 and Fe were collinear and started from the same moments as in VASP's runs for the field gradients.

Our DFT code returns values at every nucleus. Those at Fe, which this study treats as a Mössbauer element, are listed below, rounded and with the atoms numbered as in VASP's tables. The column 'density' is the electrons' density at the nucleus in e/Å³. The column 'spin' is the density of spin-up minus spin-down electrons there, inner shells included, in the same unit, and 'moment' is the atom's spin moment in μB. The last six columns are the Cartesian components of the electric field gradient in 10²¹ V/m².

```
F2-1, r²SCAN, 2×2×2 k-points, smearing of 0.03 eV
warnings on these values: gradients_without_spin_orbit
atom site       density      spin  moment       xx       yy       zz       xy       xz       yz
  30 Fe1     100480.181   -0.3456   0.876   -3.745   -6.522   10.266   -3.210   -1.451   -2.964

F2-1, HSE06, 2×2×1 k-points, smearing of 0.03 eV
warnings on these values: gradients_without_spin_orbit, stability_check_not_made
atom site       density      spin  moment       xx       yy       zz       xy       xz       yz
  30 Fe1     100472.600   -0.8206   0.896   -3.959   -6.333   10.292   -2.914   -1.642   -3.134
```

```
F2-2, r²SCAN, 2×2×2 k-points, smearing of 0.03 eV
warnings on these values: gradients_without_spin_orbit, stability_check_not_made
atom site       density      spin  moment       xx       yy       zz       xy       xz       yz
  30 Fe1     100480.288   -0.3430   0.878    4.420   -4.825    0.405   -7.243    1.825   -5.519

F2-2, HSE06, 2×2×1 k-points, smearing of 0.03 eV
warnings on these values: gradients_without_spin_orbit, stability_check_not_made
atom site       density      spin  moment       xx       yy       zz       xy       xz       yz
  30 Fe1     100472.684   -0.8190   0.898    4.569   -4.393   -0.177   -7.355    1.930   -5.594
```

```
Cs5Fe2H15, r²SCAN, 4×3×2 k-points, smearing of 0.03 eV
warnings on these values: gradients_without_spin_orbit
atom site       density       xx       yy       zz       xy       xz       yz
  16 Fe1     100484.010   -2.846    0.311    2.535   -0.068   -0.066    3.079
  17 Fe2     100480.440    3.347   -3.879    0.531    0.011   -0.001    5.798

Cs5Fe2H15, HSE06, 4×3×2 k-points, smearing of 0.03 eV
warnings on these values: gradients_without_spin_orbit
atom site       density       xx       yy       zz       xy       xz       yz
  16 Fe1     100477.098   -2.357   -0.085    2.443   -0.066   -0.065    3.569
  17 Fe2     100473.367    4.175   -4.628    0.453    0.012   -0.002    7.011
```

```
Fe, r²SCAN, 15×15×15 k-points, smearing of 0.1 eV
warnings on these values: stability_check_not_made
atom site       density      spin  moment       xx       yy       zz       xy       xz       yz
   1 Fe1     100477.804   -4.3879   2.802    0.000    0.000    0.000    0.000    0.000    0.000

Fe, HSE06, 15×15×15 k-points, smearing of 0.1 eV
warnings on these values: filled_band_counts_differ_across_k_points, stability_check_not_made
atom site       density      spin  moment       xx       yy       zz       xy       xz       yz
   1 Fe1     100470.785   -7.3288   2.988    0.000    0.000    0.000    0.000    0.000    0.000
```

The warning gradients_without_spin_orbit means that spin–orbit coupling, which was left out, can change the field gradients at and near heavy atoms. The warning filled_band_counts_differ_across_k_points means that more bands are filled at some k-points than at others, as in a metal. The warning stability_check_not_made means that the run didn't test whether a lower electronic state lies close to the one that it found.

Where r²SCAN gives a and HSE06 gives b, the result is (a + b)/2 ± |a − b|/2. That ± shows how much the choice of functional matters, together with the k-mesh where the two runs' meshes differ. It leaves out any error that both runs share, such as from the structure or from the atoms' vibrations.

The isomer shift between two sites of one isotope is δ = α Δρ, where Δρ is the difference between the electrons' densities at their nuclei. The factor α depends on how the nucleus's size changes when it is excited, and can have either sign. These runs don't give α, so no shift is stated in mm/s, and whether a spectrometer would resolve two sites is left open. The ratios between one element's differences in density are still those between its differences in isomer shift. A measured line also moves with the atoms' vibrations (the second-order Doppler shift), which isn't included.

Nearly all of the density at a nucleus comes from the innermost shells, which bonding hardly changes, and its total depends on the functional. So a difference is only taken within one functional, from a calculated site that serves as the element's zero. The zero for Fe is Fe1 of Cs5Fe2H15. There r²SCAN's total minus HSE06's is 100484.010 − 100477.098 = +6.912 e/Å³.

| Phase | Site | Atoms | r²SCAN | HSE06 | Density difference Δρ (e/Å³) |
| --- | --- | --- | --- | --- | --- |
| F2-1 | Fe1 | 1 | 100480.181 − 100484.010 = -3.829 | 100472.600 − 100477.098 = -4.498 | -4.16 ± 0.33 |
| F2-2 | Fe1 | 1 | 100480.288 − 100484.010 = -3.722 | 100472.684 − 100477.098 = -4.414 | -4.07 ± 0.35 |
| Cs5Fe2H15 | Fe1 | 1 | 100484.010 − 100484.010 = +0.000 | 100477.098 − 100477.098 = +0.000 | 0 (by definition) |
| Cs5Fe2H15 | Fe2 | 1 | 100480.440 − 100484.010 = -3.570 | 100473.367 − 100477.098 = -3.731 | -3.65 ± 0.08 |
| Fe | Fe1 | 1 | 100477.804 − 100484.010 = -6.206 | 100470.785 − 100477.098 = -6.313 | -6.26 ± 0.05 |

Between F2-1 and a competing phase, the two sites of Fe in the table that an isomer shift would separate least are Fe1 of F2-1 and Fe2 of Cs5Fe2H15. Their difference is 100480.181 − 100480.440 = -0.259 e/Å³ in r²SCAN and 100472.600 − 100473.367 = -0.767 e/Å³ in HSE06, or -0.51 ± 0.25 e/Å³. Between F2-2 and a competing phase, the two sites of Fe in the table that an isomer shift would separate least are Fe1 of F2-2 and Fe2 of Cs5Fe2H15. Their difference is 100480.288 − 100480.440 = -0.152 e/Å³ in r²SCAN and 100472.684 − 100473.367 = -0.683 e/Å³ in HSE06, or -0.42 ± 0.27 e/Å³.

The field gradient sets the quadrupole splitting, and our DFT code's is a second program's value to set beside VASP's. Each atom's tensor above is diagonalised by itself, and the site's eigenvalues are named so that |Vzz| ≥ |Vyy| ≥ |Vxx|. The asymmetry is η = (Vxx − Vyy)/Vzz. It is left out where |Vzz| is under 0.05 × 10²¹ V/m², since it is then a ratio of two nearly vanishing numbers. The eigenvalues are in 10²¹ V/m².

| Phase | Site | Functional | Vxx | Vyy | Vzz | η |
| --- | --- | --- | --- | --- | --- | --- |
| F2-1 | Fe1 | r²SCAN | -1.649 | -9.183 | +10.831 | (-1.649 − (-9.183))/10.831 = 0.696 |
| F2-1 | Fe1 | HSE06 | -2.010 | -8.936 | +10.946 | (-2.010 − (-8.936))/10.946 = 0.633 |
| F2-2 | Fe1 | r²SCAN | +0.024 | +10.368 | -10.392 | (0.024 − 10.368)/(-10.392) = 0.995 |
| F2-2 | Fe1 | HSE06 | -0.416 | -10.237 | +10.652 | (-0.416 − (-10.237))/10.652 = 0.922 |
| Cs5Fe2H15 | Fe1 | r²SCAN | -1.850 | -2.847 | +4.698 | (-1.850 − (-2.847))/4.698 = 0.212 |
| Cs5Fe2H15 | Fe1 | HSE06 | -2.357 | -2.608 | +4.966 | (-2.357 − (-2.608))/4.966 = 0.051 |
| Cs5Fe2H15 | Fe2 | r²SCAN | +3.347 | +4.529 | -7.877 | (3.347 − 4.529)/(-7.877) = 0.150 |
| Cs5Fe2H15 | Fe2 | HSE06 | +4.175 | +5.370 | -9.545 | (4.175 − 5.370)/(-9.545) = 0.125 |
| Fe | Fe1 | r²SCAN | +0.000 | +0.000 | +0.000 | none |
| Fe | Fe1 | HSE06 | +0.000 | +0.000 | +0.000 | none |

At Fe1 of F2-2 the two runs give Vzz opposite signs, so both values are kept in place of a mean. In F2-2 HSE06 also had a coarser k-mesh, so these runs don't show whether the functional or the mesh turns the sign. Taken together, the runs give these gradients.

| Phase | Site | Atoms | Vzz (10²¹ V/m²) | η |
| --- | --- | --- | --- | --- |
| F2-1 | Fe1 | 1 | +10.89 ± 0.06 | 0.66 ± 0.03 |
| F2-2 | Fe1 | 1 | -10.39 (r²SCAN), +10.65 (HSE06) | 0.99 (r²SCAN), 0.92 (HSE06) |
| Cs5Fe2H15 | Fe1 | 1 | +4.83 ± 0.13 | 0.13 ± 0.08 |
| Cs5Fe2H15 | Fe2 | 1 | -8.71 ± 0.83 | 0.14 ± 0.01 |
| Fe | Fe1 | 1 | +0.00 ± <0.01 | none |

A spin density s at the nucleus makes the Fermi contact field B = (2/3) μ₀ μB s, which splits the lines magnetically while the spins are ordered. With SciPy's physical constants, 1 e/Å³ gives (2/3) × 1.25664×10⁻⁶ T m/A × 9.27401×10⁻²⁴ A m² × 10³⁰ m⁻³ = 7.769 T. Where a site's atoms have moments of at least 0.5 μB in every run, s is multiplied by the sign of the atom's moment, so that a negative field opposes that moment.

| Phase | Site | Atoms | Cell's starting spins | r²SCAN | HSE06 | Contact field (T) |
| --- | --- | --- | --- | --- | --- | --- |
| F2-1 | Fe1 | 1 | parallel | 7.769 × (-0.3456) = -2.68 | 7.769 × (-0.8206) = -6.38 | -4.5 ± 1.8 |
| F2-2 | Fe1 | 1 | parallel | 7.769 × (-0.3430) = -2.66 | 7.769 × (-0.8190) = -6.36 | -4.5 ± 1.9 |
| Fe | Fe1 | 1 | parallel | 7.769 × (-4.3879) = -34.09 | 7.769 × (-7.3288) = -56.94 | -45.5 ± 11.4 |

This is only the contact part of the hyperfine field. A measured splitting also holds the orbital and dipolar parts, which aren't included here. There is no row for Cs5Fe2H15, which ran without spin.

### Pictures

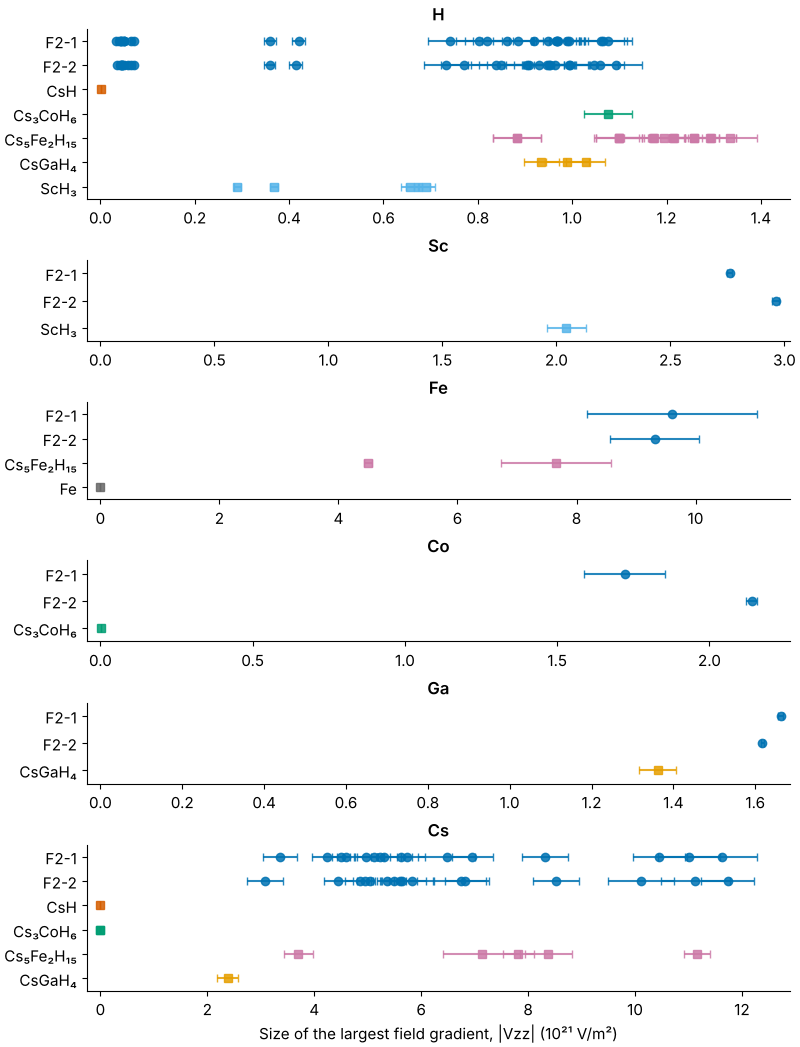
The size of the largest principal field gradient, |Vzz|, at each site of Cs16ScGaFeCoH28 (F2), as circles, and of its competing phases, as squares, in VASP's r²SCAN+U (with no U in Cs5Fe2H15 and Fe). A bar is the change to LAK. Each element has its own scale.

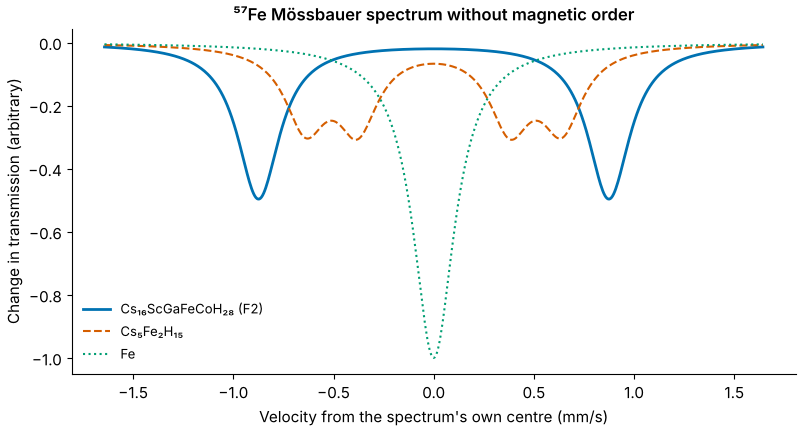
The ⁵⁷Fe Mössbauer spectrum of a powder with no static magnetic field, from VASP's gradients in r²SCAN+U (with no U in Cs5Fe2H15 and Fe). Lines are drawn 0.25 mm/s wide. Isomer shifts aren't drawn, so every site is centred on zero.

Each is the whole time from the start to the converged result. Like runs can differ several times over from one machine to another.

```
Our DFT code, r²SCAN, densities at the nuclei, Cs16ScGaFeCoH28 (F2-1), 48 atoms, 500 eV, 2×2×2 k-points: 8.6 min on 16 virtual CPU cores (Intel(R) Xeon(R) Processor @ 2.30GHz)
Our DFT code, HSE06, densities at the nuclei, Cs16ScGaFeCoH28 (F2-1), 48 atoms, 500 eV, 2×2×1 k-points: 10.3 min on 16 virtual CPU cores (Intel(R) Xeon(R) Processor)
Our DFT code, r²SCAN, densities at the nuclei, Cs16ScGaFeCoH28 (F2-2), 48 atoms, 500 eV, 2×2×2 k-points: 1.8 min on 16 virtual CPU cores (Intel(R) Xeon(R) Processor @ 2.30GHz)
Our DFT code, HSE06, densities at the nuclei, Cs16ScGaFeCoH28 (F2-2), 48 atoms, 500 eV, 2×2×1 k-points: 12.0 min on 16 virtual CPU cores (Intel(R) Xeon(R) Processor)
Our DFT code, r²SCAN, densities at the nuclei, Cs5Fe2H15, 22 atoms, 500 eV, 4×3×2 k-points: 0.48 min on 16 virtual CPU cores (Intel(R) Xeon(R) Processor @ 2.30GHz)
Our DFT code, HSE06, densities at the nuclei, Cs5Fe2H15, 22 atoms, 500 eV, 4×3×2 k-points: 1.6 min on 16 virtual CPU cores (Intel(R) Xeon(R) Processor @ 2.30GHz)
Our DFT code, r²SCAN, densities at the nuclei, Fe, 1 atoms, 500 eV, 15×15×15 k-points: 0.05 min on 16 virtual CPU cores (Intel(R) Xeon(R) Processor @ 2.30GHz)
Our DFT code, HSE06, densities at the nuclei, Fe, 1 atoms, 500 eV, 15×15×15 k-points: 0.35 min on 16 virtual CPU cores (Intel(R) Xeon(R) Processor @ 2.30GHz)
```

Further known sources of error: the PAW files or their frozen cores.

## Core-level photoemission of Cs16ScGaFeCoH28, polymorph F2

A core electron's binding energy is the cost of taking it out, and has two parts. The first is the depth of its level in the ground state, which follows the electrostatic potential at the atom. The second is the energy that the other electrons gain as they screen the hole. The second's change between crystals can outweigh the first's, so both are calculated. What the hole adds to the depth is E(hole) − E(ground) + the level in that supercell + the images' correction, or in a metal less the Fermi level in place of that correction. Softer PAW files move the zero of all levels, so a supercell's level differs from that in the crystal's own cell.

The depths come from the crystal's own cell, in r²SCAN+U at a cutoff of 500 eV, on the structure that r²SCAN+rVV10 relaxed. They are repeated in LAK, a meta-GGA of another design, for an error bar. A level includes exchange and correlation, and feels the potential over its own shell, so its shifts differ from shell to shell, and from those of the electrostatic potential at the core. The holes are made one at a time in supercells, in the same functional at 450 eV with the atoms held, and with softer PAW files for the atoms that only screen. They are made on sites that are picked to differ in depth and in neighbours, and each other site takes the screening of the one that is most like it in both.

Every energy with a hole holds a constant of that atom's PAW file, so the sums below aren't binding energies, and only their differences between crystals or sites have meaning. Each crystal's energies are counted from its own valence top, or from its Fermi level if it has no gap. A spectrometer counts from the Fermi level, whose place in a gap depends on the sample, so a measurement would shift all of one insulator's lines together, and their spacings are the safer test. Spin–orbit partners, multiplets and satellites aren't calculated.

Orderings of polymorph F2: F2-1, P1, 48 atoms, standing for orderings with 64% of the polymorph's weight at 300 K; F2-2, P1, 48 atoms, standing for orderings with 36% of the polymorph's weight at 300 K. Taken as metals: Fe.

Spins in F2-1 are parallel (ferromagnetic), as relaxed, which need not be the lowest order; in F2-2 are parallel (ferromagnetic), as relaxed, which need not be the lowest order; in Fe are parallel (ferromagnetic), as relaxed, which need not be the lowest order. U − J is 1.5 eV on Fe (set by HSE06's moment), in r²SCAN and LAK alike. The orbitals' filling isn't controlled, so a shell that can be filled in several ways need not be in the lowest, or in the same one in every run. There is no Hubbard U in Cs5Fe2H15 and Fe, since metals and phases without spin get none, so a comparison between a phase with it and one without mixes two methods, which ± leaves out.

For reference, CsH, Cs3CoH6, Cs5Fe2H15, CsGaH4, ScH3 and Fe are relaxed in the same way and put through the same calculation, but for the U. They made up the lowest mixture of competing phases at 0 K in the learned potential of the structure search. DFT may favour another mixture, so a sample that split could hold other phases, with other spectra.

### Cs16ScGaFeCoH28, polymorph F2, ordering F2-1

Within 0.02 Å its space group is P1, and its cell of 48 atoms has these vectors in Å, which fix x, y and z: a₁ = (9.9016, 0.0368, 0.0005); a₂ = (3.8264, 10.8669, 0.0070); a₃ = (2.4877, 4.9704, 10.4911). Each atom's number in VASP's tables for this cell (a supercell has its own), its site and its fractional coordinates are:

(This output is printed above, under “Field gradients and hyperfine fields at the nuclei of Cs16ScGaFeCoH28, polymorph F2”.)

(This table is printed above, under “Field gradients and hyperfine fields at the nuclei of Cs16ScGaFeCoH28, polymorph F2”.)

The ground state in r²SCAN+U, on a 3×3×2 mesh, where the highest filled level is at 1.3452 and the lowest empty one at 3.6076 eV. Its core levels, by atom, are:

```
       N       E                     dE             d eps       ncg     rms          rms(c)
DAV:  34    -0.590247466350E+03   -0.68581E-05   -0.41822E-05  5968   0.410E-02
   1 F= -.59024747E+03 E0= -.59024747E+03  d E =-.951864E-15  mag=     1.0000

the core state eigenenergies are
   1-
   2-
   3-
   4-
   5-
   6-
   7-
   8-
   9-
  10-
  11-
  12-
  13-
  14-
  15-
  16-
  17-
  18-
  19-
  20-
  21-
  22-
  23-
  24-
  25-
  26-
  27-
  28-
  29-  1s  -4432.7325  2s   -480.4977  2p   -394.8882
  30-  1s  -7043.5636  2s   -827.7428  2p   -707.4135
  31-  1s  -7639.6590  2s   -907.5116  2p   -779.4708
  32-  1s -10289.1939  2s  -1277.7917  2p  -1115.5853  3s   -150.7847  3p   -100.7234
  33-  1s -35917.6547  2s  -5657.7370  2p  -5081.3735  3s  -1183.6124  3p   -996.9633
       3d   -723.3294  4s   -223.9824  4p   -163.7113  4d    -75.4144
  34-  1s -35917.5607  2s  -5657.6441  2p  -5081.2803  3s  -1183.5229  3p   -996.8738
       3d   -723.2396  4s   -223.8989  4p   -163.6284  4d    -75.3328
  35-  1s -35917.7546  2s  -5657.8362  2p  -5081.4727  3s  -1183.7114  3p   -997.0623
       3d   -723.4285  4s   -224.0812  4p   -163.8100  4d    -75.5129
  36-  1s -35917.6229  2s  -5657.7054  2p  -5081.3420  3s  -1183.5778  3p   -996.9287
       3d   -723.2953  4s   -223.9419  4p   -163.6702  4d    -75.3721
  37-  1s -35917.1386  2s  -5657.2235  2p  -5080.8596  3s  -1183.1040  3p   -996.4549
       3d   -722.8205  4s   -223.4827  4p   -163.2125  4d    -74.9177
  38-  1s -35917.6711  2s  -5657.7530  2p  -5081.3896  3s  -1183.6274  3p   -996.9784
       3d   -723.3447  4s   -223.9955  4p   -163.7241  4d    -75.4267
  39-  1s -35917.1905  2s  -5657.2754  2p  -5080.9115  3s  -1183.1560  3p   -996.5068
       3d   -722.8724  4s   -223.5349  4p   -163.2647  4d    -74.9699
  40-  1s -35917.7168  2s  -5657.7978  2p  -5081.4344  3s  -1183.6714  3p   -997.0224
       3d   -723.3887  4s   -224.0384  4p   -163.7669  4d    -75.4692
  41-  1s -35917.3912  2s  -5657.4745  2p  -5081.1107  3s  -1183.3536  3p   -996.7045
       3d   -723.0702  4s   -223.7300  4p   -163.4595  4d    -75.1640
  42-  1s -35917.4580  2s  -5657.5409  2p  -5081.1773  3s  -1183.4173  3p   -996.7682
       3d   -723.1343  4s   -223.7889  4p   -163.5180  4d    -75.2215
  43-  1s -35917.4787  2s  -5657.5623  2p  -5081.1986  3s  -1183.4386  3p   -996.7896
       3d   -723.1557  4s   -223.8100  4p   -163.5390  4d    -75.2425
  44-  1s -35917.4506  2s  -5657.5336  2p  -5081.1701  3s  -1183.4094  3p   -996.7603
       3d   -723.1265  4s   -223.7796  4p   -163.5085  4d    -75.2117
  45-  1s -35917.6916  2s  -5657.7725  2p  -5081.4092  3s  -1183.6443  3p   -996.9952
       3d   -723.3618  4s   -224.0078  4p   -163.7360  4d    -75.4376
  46-  1s -35917.7538  2s  -5657.8355  2p  -5081.4721  3s  -1183.7088  3p   -997.0598
       3d   -723.4262  4s   -224.0749  4p   -163.8033  4d    -75.5055
  47-  1s -35917.3085  2s  -5657.3930  2p  -5081.0291  3s  -1183.2736  3p   -996.6245
       3d   -722.9901  4s   -223.6528  4p   -163.3826  4d    -75.0878
  48-  1s -35917.7958  2s  -5657.8766  2p  -5081.5133  3s  -1183.7488  3p   -997.0997
       3d   -723.4663  4s   -224.1130  4p   -163.8413  4d    -75.5430
```

The ground state in LAK+U, on a 3×3×2 mesh, where the highest filled level is at 1.2934 and the lowest empty one at 3.7752 eV. Its core levels, by atom, are:

```
       N       E                     dE             d eps       ncg     rms          rms(c)
DAV:  34     0.467499807011E+03   -0.54144E-05   -0.13455E-05  5736   0.331E-02
   1 F= 0.46749981E+03 E0= 0.46749981E+03  d E =-.929759E-17  mag=     1.0003

the core state eigenenergies are
   1-
   2-
   3-
   4-
   5-
   6-
   7-
   8-
   9-
  10-
  11-
  12-
  13-
  14-
  15-
  16-
  17-
  18-
  19-
  20-
  21-
  22-
  23-
  24-
  25-
  26-
  27-
  28-
  29-  1s  -4440.3507  2s   -484.1435  2p   -398.7794
  30-  1s  -7053.9634  2s   -832.6169  2p   -712.9057
  31-  1s  -7650.4290  2s   -912.5449  2p   -785.1702
  32-  1s -10301.2650  2s  -1283.5104  2p  -1122.0422  3s   -153.5390  3p   -103.1284
  33-  1s -35943.3586  2s  -5672.3754  2p  -5097.2286  3s  -1189.4962  3p  -1003.0618
       3d   -730.2652  4s   -227.0580  4p   -166.6707  4d    -77.8944
  34-  1s -35943.2811  2s  -5672.2992  2p  -5097.1521  3s  -1189.4234  3p  -1002.9890
       3d   -730.1920  4s   -226.9911  4p   -166.6041  4d    -77.8288
  35-  1s -35943.4629  2s  -5672.4789  2p  -5097.3321  3s  -1189.5995  3p  -1003.1651
       3d   -730.3685  4s   -227.1608  4p   -166.7733  4d    -77.9965
  36-  1s -35943.3196  2s  -5672.3359  2p  -5097.1893  3s  -1189.4531  3p  -1003.0187
       3d   -730.2226  4s   -227.0083  4p   -166.6204  4d    -77.8430
  37-  1s -35942.8414  2s  -5671.8611  2p  -5096.7139  3s  -1188.9871  3p  -1002.5527
       3d   -729.7555  4s   -226.5579  4p   -166.1714  4d    -77.3972
  38-  1s -35943.3830  2s  -5672.3994  2p  -5097.2526  3s  -1189.5190  3p  -1003.0846
       3d   -730.2881  4s   -227.0785  4p   -166.6908  4d    -77.9139
  39-  1s -35942.8924  2s  -5671.9124  2p  -5096.7650  3s  -1189.0388  3p  -1002.6044
       3d   -729.8072  4s   -226.6105  4p   -166.2240  4d    -77.4500
  40-  1s -35943.4459  2s  -5672.4613  2p  -5097.3146  3s  -1189.5802  3p  -1003.1458
       3d   -730.3494  4s   -227.1385  4p   -166.7506  4d    -77.9732
  41-  1s -35943.1047  2s  -5672.1227  2p  -5096.9756  3s  -1189.2473  3p  -1002.8129
       3d   -730.0159  4s   -226.8157  4p   -166.4288  4d    -77.6537
  42-  1s -35943.1769  2s  -5672.1943  2p  -5097.0473  3s  -1189.3159  3p  -1002.8815
       3d   -730.0848  4s   -226.8791  4p   -166.4918  4d    -77.7158
  43-  1s -35943.1940  2s  -5672.2117  2p  -5097.0648  3s  -1189.3330  3p  -1002.8986
       3d   -730.1020  4s   -226.8956  4p   -166.5083  4d    -77.7323
  44-  1s -35943.1694  2s  -5672.1867  2p  -5097.0398  3s  -1189.3073  3p  -1002.8729
       3d   -730.0764  4s   -226.8686  4p   -166.4811  4d    -77.7047
  45-  1s -35943.3752  2s  -5672.3900  2p  -5097.2435  3s  -1189.5065  3p  -1003.0721
       3d   -730.2760  4s   -227.0608  4p   -166.6728  4d    -77.8949
  46-  1s -35943.4603  2s  -5672.4762  2p  -5097.3295  3s  -1189.5943  3p  -1003.1599
       3d   -730.3636  4s   -227.1514  4p   -166.7635  4d    -77.9862
  47-  1s -35943.0179  2s  -5672.0377  2p  -5096.8903  3s  -1189.1644  3p  -1002.7300
       3d   -729.9327  4s   -226.7366  4p   -166.3501  4d    -77.5760
  48-  1s -35943.5064  2s  -5672.5213  2p  -5097.3748  3s  -1189.6384  3p  -1003.2040
       3d   -730.4078  4s   -227.1935  4p   -166.8054  4d    -78.0274
```

A level's depth is the highest filled level less its own energy:

| Site | Shell | Depth in r²SCAN (eV) | Depth in LAK (eV) |
| --- | --- | --- | --- |
| Sc1 | 2p | 396.233 | 400.073 |
| Fe1 | 2p | 708.759 | 714.199 |
| Co1 | 2p | 780.816 | 786.464 |
| Ga1 | 2p | 1116.930 | 1123.336 |
| Cs1 | 3d | 724.675 | 731.559 |
| Cs2 | 3d | 724.585 | 731.485 |
| Cs3 | 3d | 724.774 | 731.662 |
| Cs4 | 3d | 724.640 | 731.516 |
| Cs5 | 3d | 724.166 | 731.049 |
| Cs6 | 3d | 724.690 | 731.582 |
| Cs7 | 3d | 724.218 | 731.101 |
| Cs8 | 3d | 724.734 | 731.643 |
| Cs9 | 3d | 724.415 | 731.309 |
| Cs10 | 3d | 724.480 | 731.378 |
| Cs11 | 3d | 724.501 | 731.395 |
| Cs12 | 3d | 724.472 | 731.370 |
| Cs13 | 3d | 724.707 | 731.569 |
| Cs14 | 3d | 724.771 | 731.657 |
| Cs15 | 3d | 724.335 | 731.226 |
| Cs16 | 3d | 724.812 | 731.701 |

Its holes are made in a supercell of 48 atoms, in which a hole's images lie at least 9.9 Å away. The electron leaves the cell, whose charge a uniform background cancels.

The charge's images are screened by the electrons' permittivity, which r²SCAN gives, for independent particles and at zero frequency, as:

```
  frequency dependent      REAL DIELECTRIC FUNCTION (independent particle, no local field effects) density-density
     E(ev)        X           Y           Z
  ------------------------------------------------
    0.000000    3.198760    3.272448    3.194431
```

Only the diagonal is shown and used.

With it, Ewald's sum for a point charge in this supercell gives 0.615 eV, which the images have taken off the hole's energy and is added back.

A hole in Sc1's 2p shell, on a 3×2×2 mesh, with a net moment of 1 μB before it. The net moment is held, since making a hole flips no spin. The settings with the hole are below, and then the last cycles without it and with it.

```
ENCUT = 450
LREAL = Auto
NBANDS = 114
ISMEAR = 0
SIGMA = 0.03
ISPIN = 2
LDAU = True
LDAUL = -1 -1 2 -1 -1 -1
LDAUU = 0.0 0.0 1.5 0.0 0.0 0.0
METAGGA = R2SCAN
ICORELEVEL = 2
CLNT = 2
CLN = 2
CLL = 1
CLZ = 1
NELECT = 211.0
NUPDOWN = 1

       N       E                     dE             d eps       ncg     rms          rms(c)
DAV:  35    -0.562020647717E+03   -0.11336E-03   -0.48001E-04  3128   0.109E-01    0.156E-02
DAV:  36    -0.562020663746E+03   -0.16029E-04   -0.39524E-04  2712   0.104E-01
   1 F= -.56202066E+03 E0= -.56202066E+03  d E =-.311509E-72  mag=     0.9999
the core state eigenenergies are
  29-  1s  -4433.6211  2s   -481.4055  2p   -395.7938

       N       E                     dE             d eps       ncg     rms          rms(c)
DAV:  39    -0.765083588426E+03   -0.59667E-04   -0.43663E-05  2424   0.983E-02    0.382E-02
DAV:  40    -0.765083625848E+03   -0.37422E-04   -0.12520E-04  2678   0.116E-01
   1 F= -.76508363E+03 E0= -.76508363E+03  d E =-.188374E-17  mag=     1.0000
```

VASP's list of core levels for the supercell without the hole has it at -395.7938 eV. So the hole adds (-765.084) − (-562.021) + (-395.794) + 0.615 = -598.242 eV to the level's depth.

A hole in Fe1's 2p shell, on a 3×2×2 mesh, with a net moment of 1 μB before it. The atom's own moment goes from 0.89 to 0.04 μB. The net moment is held, since making a hole flips no spin. The hole pulls an empty level down to the valence top or below it, and the gap, which is negative if an empty level of one spin lies under a filled one of the other, goes from 2.27 to 0.01 eV. Electrons flow into that level, and the charge may spread. The settings with the hole are below, and then the last cycles without it and with it.

```
ENCUT = 450
LREAL = Auto
NBANDS = 114
ISMEAR = 0
SIGMA = 0.1
ISPIN = 2
LDAU = True
LDAUL = -1 -1 2 -1 -1 -1
LDAUU = 0.0 0.0 1.5 0.0 0.0 0.0
METAGGA = R2SCAN
ICORELEVEL = 2
CLNT = 3
CLN = 2
CLL = 1
CLZ = 1
NELECT = 211.0
NUPDOWN = 1

       N       E                     dE             d eps       ncg     rms          rms(c)
DAV:  31    -0.559557381755E+03   -0.76019E-04   -0.88322E-05  2624   0.800E-02    0.667E-03
DAV:  32    -0.559557395994E+03   -0.14239E-04   -0.82113E-05  2264   0.866E-02
   1 F= -.55955740E+03 E0= -.55955740E+03  d E =-.107632E-18  mag=     0.9999
the core state eigenenergies are
  30-  1s  -7044.3513  2s   -828.6101  2p   -708.2704

       N       E                     dE             d eps       ncg     rms          rms(c)
DAV:  47    -0.100451169720E+04   -0.19779E-03   -0.45154E-04  3456   0.162E-01    0.444E-01
DAV:  48    -0.100451172833E+04   -0.31127E-04   -0.32850E-04  3536   0.134E-01
   1 F= -.10045117E+04 E0= -.10044792E+04  d E =-.650709E-01  mag=     1.0000
```

VASP's list of core levels for the supercell without the hole has it at -708.2704 eV. So the hole adds (-1004.479) − (-559.557) + (-708.270) + 0.615 = -1152.578 eV to the level's depth.

A hole in Co1's 2p shell, on a 3×2×2 mesh, with a net moment of 1 μB before it. The net moment is held, since making a hole flips no spin. The settings with the hole are below, and then the last cycles without it and with it.

```
ENCUT = 450
LREAL = Auto
NBANDS = 118
ISMEAR = 0
SIGMA = 0.03
ISPIN = 2
LDAU = True
LDAUL = -1 -1 2 -1 -1 -1
LDAUU = 0.0 0.0 1.5 0.0 0.0 0.0
NELECT = 219.0
METAGGA = R2SCAN
ICORELEVEL = 2
CLNT = 4
CLN = 2
CLL = 1
CLZ = 1
NUPDOWN = 1

       N       E                     dE             d eps       ncg     rms          rms(c)
DAV:  23    -0.560666787395E+03   -0.73073E-04   -0.38038E-04  3316   0.139E-01    0.277E-02
DAV:  24    -0.560666812740E+03   -0.25345E-04   -0.11128E-04  2704   0.117E-01
   1 F= -.56066681E+03 E0= -.56066681E+03  d E =-.389187E-14  mag=     1.0008
the core state eigenenergies are
  31-  1s  -7640.5323  2s   -908.4254  2p   -780.3787

       N       E                     dE             d eps       ncg     rms          rms(c)
DAV:  32    -0.106465472212E+04   -0.12383E-03   -0.65239E-04  4184   0.224E-01    0.117E-01
DAV:  33    -0.106465475509E+04   -0.32976E-04   -0.26611E-04  3080   0.204E-01
   1 F= -.10646548E+04 E0= -.10646548E+04  d E =-.212195E-33  mag=     1.0000
```

VASP's list of core levels for the supercell without the hole has it at -780.3787 eV. So the hole adds (-1064.655) − (-560.667) + (-780.379) + 0.615 = -1283.752 eV to the level's depth.

A hole in Ga1's 2p shell, on a 3×2×2 mesh, with a net moment of 1 μB before it. The net moment is held, since making a hole flips no spin. The settings with the hole are below, and then the last cycles without it and with it.

```
ENCUT = 450
LREAL = Auto
NBANDS = 119
ISMEAR = 0
SIGMA = 0.03
ISPIN = 2
LDAU = True
LDAUL = -1 -1 2 -1 -1 -1
LDAUU = 0.0 0.0 1.5 0.0 0.0 0.0
NELECT = 221.0
METAGGA = R2SCAN
ICORELEVEL = 2
CLNT = 5
CLN = 2
CLL = 1
CLZ = 1
NUPDOWN = 1

       N       E                     dE             d eps       ncg     rms          rms(c)
DAV:  31    -0.559676428316E+03   -0.11706E-03   -0.12608E-04  3280   0.692E-02    0.762E-03
DAV:  32    -0.559676444919E+03   -0.16603E-04   -0.27332E-05  2472   0.567E-02
   1 F= -.55967644E+03 E0= -.55967644E+03  d E =-.628570E-15  mag=     1.0000
the core state eigenenergies are
  32-  1s -10290.1274  2s  -1278.7244  2p  -1116.5182  3s   -151.7140  3p   -101.6526

       N       E                     dE             d eps       ncg     rms          rms(c)
DAV:  13    -0.915664615586E+03   -0.41585E-04   -0.76182E-04  5264   0.166E-01    0.108E-01
DAV:  14    -0.915664572626E+03    0.42960E-04   -0.42404E-04  4480   0.129E-01
   1 F= -.91566457E+03 E0= -.91566457E+03  d E =-.413532E-48  mag=     1.0000
```

VASP's list of core levels for the supercell without the hole has it at -1116.5182 eV. So the hole adds (-915.665) − (-559.676) + (-1116.518) + 0.615 = -1471.892 eV to the level's depth.

A hole in Cs4's 3d shell, on a 3×2×2 mesh, with a net moment of 1 μB before it. The net moment is held, since making a hole flips no spin. The settings with the hole are below, and then the last cycles without it and with it.

```
ENCUT = 450
LREAL = Auto
NBANDS = 114
ISMEAR = 0
SIGMA = 0.03
ISPIN = 2
LDAU = True
LDAUL = -1 -1 2 -1 -1 -1 -1
LDAUU = 0.0 0.0 1.5 0.0 0.0 0.0 0.0
METAGGA = R2SCAN
ICORELEVEL = 2
CLNT = 6
CLN = 3
CLL = 2
CLZ = 1
NELECT = 211.0
NUPDOWN = 1

       N       E                     dE             d eps       ncg     rms          rms(c)
DAV:  32    -0.561241174764E+03   -0.19084E-03   -0.38813E-04  3368   0.117E-01    0.765E-03
DAV:  33    -0.561241178238E+03   -0.34746E-05   -0.14804E-04  2360   0.867E-02
   1 F= -.56124118E+03 E0= -.56124118E+03  d E =-.460984E-52  mag=     1.0000
the core state eigenenergies are
  33-  1s -35918.5400  2s  -5658.6224  2p  -5082.2590  3s  -1184.4946  3p   -997.8456
       3d   -724.2122  4s   -224.8586  4p   -164.5869  4d    -76.2888

       N       E                     dE             d eps       ncg     rms          rms(c)
DAV:  17    -0.571704244596E+03   -0.15541E-04   -0.75607E-04  4576   0.130E-01    0.295E-01
DAV:  18    -0.571704243165E+03    0.14311E-05   -0.14194E-04  3032   0.104E-01
   1 F= -.57170424E+03 E0= -.57170424E+03  d E =-.306241E-14  mag=     1.0000
```

VASP's list of core levels for the supercell without the hole has it at -724.2122 eV. So the hole adds (-571.704) − (-561.241) + (-724.212) + 0.615 = -734.061 eV to the level's depth.

A hole in Cs8's 3d shell, on a 3×2×2 mesh, with a net moment of 1 μB before it. The net moment is held, since making a hole flips no spin. The settings with the hole are below, and then the last cycles without it and with it.

```
ENCUT = 450
LREAL = Auto
NBANDS = 114
ISMEAR = 0
SIGMA = 0.03
ISPIN = 2
LDAU = True
LDAUL = -1 -1 2 -1 -1 -1 -1
LDAUU = 0.0 0.0 1.5 0.0 0.0 0.0 0.0
METAGGA = R2SCAN
ICORELEVEL = 2
CLNT = 6
CLN = 3
CLL = 2
CLZ = 1
NELECT = 211.0
NUPDOWN = 1

       N       E                     dE             d eps       ncg     rms          rms(c)
DAV:  29    -0.561244909415E+03   -0.24794E-03   -0.41344E-04  3616   0.123E-01    0.207E-02
DAV:  30    -0.561244956864E+03   -0.47450E-04   -0.25699E-04  2392   0.907E-02
   1 F= -.56124496E+03 E0= -.56124496E+03  d E =-.119610E-11  mag=     1.0001
the core state eigenenergies are
  33-  1s -35918.6332  2s  -5658.7141  2p  -5082.3508  3s  -1184.5877  3p   -997.9386
       3d   -724.3049  4s   -224.9544  4p   -164.6829  4d    -76.3852

       N       E                     dE             d eps       ncg     rms          rms(c)
DAV:  17    -0.571722589074E+03   -0.50362E-04   -0.41304E-04  3904   0.127E-01    0.426E-01
DAV:  18    -0.571722588966E+03    0.10724E-06   -0.39396E-05  2224   0.907E-02
   1 F= -.57172259E+03 E0= -.57172259E+03  d E =-.932651E-36  mag=     1.0000
```

VASP's list of core levels for the supercell without the hole has it at -724.3049 eV. So the hole adds (-571.723) − (-561.245) + (-724.305) + 0.615 = -734.168 eV to the level's depth.

| Site | Depth (eV) | Hole taken from | What it adds (eV) | Sum (eV) |
| --- | --- | --- | --- | --- |
| Sc1 | 396.233 | Sc1 | -598.242 | -202.009 |
| Fe1 | 708.759 | Fe1 | -1152.578 | -443.819 |
| Co1 | 780.816 | Co1 | -1283.752 | -502.936 |
| Ga1 | 1116.930 | Ga1 | -1471.892 | -354.961 |
| Cs1 | 724.675 | Cs4 | -734.061 | -9.386 |
| Cs2 | 724.585 | Cs8 | -734.168 | -9.583 |
| Cs3 | 724.774 | Cs4 | -734.061 | -9.287 |
| Cs4 | 724.640 | Cs4 | -734.061 | -9.420 |
| Cs5 | 724.166 | Cs4 | -734.061 | -9.895 |
| Cs6 | 724.690 | Cs4 | -734.061 | -9.371 |
| Cs7 | 724.218 | Cs8 | -734.168 | -9.950 |
| Cs8 | 724.734 | Cs8 | -734.168 | -9.434 |
| Cs9 | 724.415 | Cs4 | -734.061 | -9.645 |
| Cs10 | 724.480 | Cs4 | -734.061 | -9.581 |
| Cs11 | 724.501 | Cs4 | -734.061 | -9.560 |
| Cs12 | 724.472 | Cs4 | -734.061 | -9.589 |
| Cs13 | 724.707 | Cs4 | -734.061 | -9.354 |
| Cs14 | 724.771 | Cs4 | -734.061 | -9.289 |
| Cs15 | 724.335 | Cs8 | -734.168 | -9.833 |
| Cs16 | 724.812 | Cs8 | -734.168 | -9.356 |

### Cs16ScGaFeCoH28, polymorph F2, ordering F2-2

Within 0.02 Å its space group is P1, and its cell of 48 atoms has these vectors in Å, which fix x, y and z: a₁ = (9.8713, 0.0082, 0.0044); a₂ = (3.7839, 10.8593, -0.0010); a₃ = (2.5056, 4.9635, 10.4569). Each atom's number in VASP's tables for this cell (a supercell has its own), its site and its fractional coordinates are:

(This output is printed above, under “Field gradients and hyperfine fields at the nuclei of Cs16ScGaFeCoH28, polymorph F2”.)

(This table is printed above, under “Field gradients and hyperfine fields at the nuclei of Cs16ScGaFeCoH28, polymorph F2”.)

The ground state in r²SCAN+U, on a 3×3×3 mesh, where the highest filled level is at 1.2635 and the lowest empty one at 3.6191 eV. Its core levels, by atom, are:

```
       N       E                     dE             d eps       ncg     rms          rms(c)
DAV:  34    -0.590220771640E+03   -0.68922E-05   -0.15291E-05  8325   0.257E-02
   1 F= -.59022077E+03 E0= -.59022077E+03  d E =-.540790E-12  mag=     1.0000

the core state eigenenergies are
   1-
   2-
   3-
   4-
   5-
   6-
   7-
   8-
   9-
  10-
  11-
  12-
  13-
  14-
  15-
  16-
  17-
  18-
  19-
  20-
  21-
  22-
  23-
  24-
  25-
  26-
  27-
  28-
  29-  1s  -4432.6685  2s   -480.4332  2p   -394.8236
  30-  1s  -7043.6434  2s   -827.8237  2p   -707.4942
  31-  1s  -7639.5525  2s   -907.4010  2p   -779.3605
  32-  1s -10289.1717  2s  -1277.7700  2p  -1115.5636  3s   -150.7628  3p   -100.7015
  33-  1s -35917.6261  2s  -5657.7084  2p  -5081.3449  3s  -1183.5841  3p   -996.9350
       3d   -723.3012  4s   -223.9547  4p   -163.6836  4d    -75.3869
  34-  1s -35917.5540  2s  -5657.6376  2p  -5081.2738  3s  -1183.5164  3p   -996.8673
       3d   -723.2330  4s   -223.8922  4p   -163.6216  4d    -75.3260
  35-  1s -35917.7080  2s  -5657.7898  2p  -5081.4262  3s  -1183.6658  3p   -997.0167
       3d   -723.3828  4s   -224.0370  4p   -163.7660  4d    -75.4692
  36-  1s -35917.5825  2s  -5657.6650  2p  -5081.3016  3s  -1183.5377  3p   -996.8886
       3d   -723.2552  4s   -223.9024  4p   -163.6307  4d    -75.3327
  37-  1s -35917.1393  2s  -5657.2244  2p  -5080.8605  3s  -1183.1047  3p   -996.4556
       3d   -722.8212  4s   -223.4833  4p   -163.2130  4d    -74.9182
  38-  1s -35917.5915  2s  -5657.6737  2p  -5081.3102  3s  -1183.5487  3p   -996.8996
       3d   -723.2658  4s   -223.9177  4p   -163.6464  4d    -75.3492
  39-  1s -35917.1410  2s  -5657.2260  2p  -5080.8621  3s  -1183.1072  3p   -996.4581
       3d   -722.8236  4s   -223.4874  4p   -163.2174  4d    -74.9229
  40-  1s -35917.6610  2s  -5657.7421  2p  -5081.3787  3s  -1183.6159  3p   -996.9669
       3d   -723.3332  4s   -223.9831  4p   -163.7117  4d    -75.4140
  41-  1s -35917.3635  2s  -5657.4468  2p  -5081.0830  3s  -1183.3259  3p   -996.6768
       3d   -723.0425  4s   -223.7025  4p   -163.4320  4d    -75.1365
  42-  1s -35917.4023  2s  -5657.4853  2p  -5081.1217  3s  -1183.3623  3p   -996.7132
       3d   -723.0792  4s   -223.7351  4p   -163.4643  4d    -75.1681
  43-  1s -35917.4424  2s  -5657.5260  2p  -5081.1623  3s  -1183.4025  3p   -996.7534
       3d   -723.1195  4s   -223.7742  4p   -163.5032  4d    -75.2068
  44-  1s -35917.3966  2s  -5657.4798  2p  -5081.1162  3s  -1183.3560  3p   -996.7069
       3d   -723.0731  4s   -223.7271  4p   -163.4560  4d    -75.1594
  45-  1s -35917.6394  2s  -5657.7203  2p  -5081.3570  3s  -1183.5926  3p   -996.9435
       3d   -723.3100  4s   -223.9570  4p   -163.6853  4d    -75.3871
  46-  1s -35917.7039  2s  -5657.7857  2p  -5081.4223  3s  -1183.6595  3p   -997.0104
       3d   -723.3768  4s   -224.0263  4p   -163.7549  4d    -75.4572
  47-  1s -35917.2732  2s  -5657.3579  2p  -5080.9939  3s  -1183.2385  3p   -996.5894
       3d   -722.9549  4s   -223.6176  4p   -163.3474  4d    -75.0527
  48-  1s -35917.7619  2s  -5657.8429  2p  -5081.4796  3s  -1183.7154  3p   -997.0664
       3d   -723.4329  4s   -224.0802  4p   -163.8086  4d    -75.5104
```

The ground state in LAK+U, on a 3×3×3 mesh, where the highest filled level is at 1.2059 and the lowest empty one at 3.8125 eV. Its core levels, by atom, are:

```
       N       E                     dE             d eps       ncg     rms          rms(c)
DAV:  31     0.467526676472E+03   -0.95649E-05   -0.77908E-05 12165   0.375E-02
   1 F= 0.46752668E+03 E0= 0.46752668E+03  d E =-.241258E-17  mag=     1.0000

the core state eigenenergies are
   1-
   2-
   3-
   4-
   5-
   6-
   7-
   8-
   9-
  10-
  11-
  12-
  13-
  14-
  15-
  16-
  17-
  18-
  19-
  20-
  21-
  22-
  23-
  24-
  25-
  26-
  27-
  28-
  29-  1s  -4440.2821  2s   -484.0758  2p   -398.7116
  30-  1s  -7054.0422  2s   -832.6978  2p   -712.9862
  31-  1s  -7650.3189  2s   -912.4311  2p   -785.0568
  32-  1s -10301.2415  2s  -1283.4874  2p  -1122.0191  3s   -153.5156  3p   -103.1051
  33-  1s -35943.3282  2s  -5672.3451  2p  -5097.1983  3s  -1189.4662  3p  -1003.0318
       3d   -730.2351  4s   -227.0286  4p   -166.6413  4d    -77.8652
  34-  1s -35943.2707  2s  -5672.2889  2p  -5097.1418  3s  -1189.4131  3p  -1002.9787
       3d   -730.1817  4s   -226.9806  4p   -166.5937  4d    -77.8185
  35-  1s -35943.4159  2s  -5672.4320  2p  -5097.2852  3s  -1189.5531  3p  -1003.1187
       3d   -730.3220  4s   -227.1155  4p   -166.7280  4d    -77.9514
  36-  1s -35943.2787  2s  -5672.2951  2p  -5097.1485  3s  -1189.4126  3p  -1002.9782
       3d   -730.1820  4s   -226.9683  4p   -166.5804  4d    -77.8031
  37-  1s -35942.8404  2s  -5671.8603  2p  -5096.7131  3s  -1188.9865  3p  -1002.5521
       3d   -729.7549  4s   -226.5576  4p   -166.1711  4d    -77.3971
  38-  1s -35943.3041  2s  -5672.3207  2p  -5097.1739  3s  -1189.4408  3p  -1003.0064
       3d   -730.2099  4s   -227.0013  4p   -166.6137  4d    -77.8370
  39-  1s -35942.8409  2s  -5671.8611  2p  -5096.7137  3s  -1188.9883  3p  -1002.5538
       3d   -729.7565  4s   -226.5613  4p   -166.1749  4d    -77.4011
  40-  1s -35943.3899  2s  -5672.4052  2p  -5097.2585  3s  -1189.5238  3p  -1003.0895
       3d   -730.2931  4s   -227.0819  4p   -166.6940  4d    -77.9165
  41-  1s -35943.0736  2s  -5672.0918  2p  -5096.9446  3s  -1189.2168  3p  -1002.7823
       3d   -729.9853  4s   -226.7857  4p   -166.3989  4d    -77.6239
  42-  1s -35943.1164  2s  -5672.1340  2p  -5096.9870  3s  -1189.2563  3p  -1002.8219
       3d   -730.0251  4s   -226.8207  4p   -166.4335  4d    -77.6578
  43-  1s -35943.1592  2s  -5672.1770  2p  -5097.0301  3s  -1189.2985  3p  -1002.8641
       3d   -730.0675  4s   -226.8615  4p   -166.4742  4d    -77.6983
  44-  1s -35943.1133  2s  -5672.1307  2p  -5096.9838  3s  -1189.2517  3p  -1002.8173
       3d   -730.0207  4s   -226.8136  4p   -166.4262  4d    -77.6499
  45-  1s -35943.3238  2s  -5672.3388  2p  -5097.1922  3s  -1189.4558  3p  -1003.0214
       3d   -730.2252  4s   -227.0111  4p   -166.6231  4d    -77.8454
  46-  1s -35943.4082  2s  -5672.4242  2p  -5097.2775  3s  -1189.5429  3p  -1003.1085
       3d   -730.3121  4s   -227.1009  4p   -166.7131  4d    -77.9360
  47-  1s -35942.9830  2s  -5672.0029  2p  -5096.8556  3s  -1189.1298  3p  -1002.6954
       3d   -729.8981  4s   -226.7023  4p   -166.3158  4d    -77.5418
  48-  1s -35943.4738  2s  -5672.4888  2p  -5097.3422  3s  -1189.6058  3p  -1003.1715
       3d   -730.3753  4s   -227.1610  4p   -166.7729  4d    -77.9950
```

A level's depth is the highest filled level less its own energy:

| Site | Shell | Depth in r²SCAN (eV) | Depth in LAK (eV) |
| --- | --- | --- | --- |
| Sc1 | 2p | 396.087 | 399.917 |
| Fe1 | 2p | 708.758 | 714.192 |
| Co1 | 2p | 780.624 | 786.263 |
| Ga1 | 2p | 1116.827 | 1123.225 |
| Cs1 | 3d | 724.565 | 731.441 |
| Cs2 | 3d | 724.496 | 731.388 |
| Cs3 | 3d | 724.646 | 731.528 |
| Cs4 | 3d | 724.519 | 731.388 |
| Cs5 | 3d | 724.085 | 730.961 |
| Cs6 | 3d | 724.529 | 731.416 |
| Cs7 | 3d | 724.087 | 730.962 |
| Cs8 | 3d | 724.597 | 731.499 |
| Cs9 | 3d | 724.306 | 731.191 |
| Cs10 | 3d | 724.343 | 731.231 |
| Cs11 | 3d | 724.383 | 731.273 |
| Cs12 | 3d | 724.337 | 731.227 |
| Cs13 | 3d | 724.573 | 731.431 |
| Cs14 | 3d | 724.640 | 731.518 |
| Cs15 | 3d | 724.218 | 731.104 |
| Cs16 | 3d | 724.696 | 731.581 |

Its holes are made in a supercell of 48 atoms, in which a hole's images lie at least 9.9 Å away. The electron leaves the cell, whose charge a uniform background cancels.

The charge's images are screened by the electrons' permittivity, which r²SCAN gives, for independent particles and at zero frequency, as:

```
  frequency dependent      REAL DIELECTRIC FUNCTION (independent particle, no local field effects) density-density
     E(ev)        X           Y           Z
  ------------------------------------------------
    0.000000    3.204362    3.284162    3.204782
```

Only the diagonal is shown and used.

With it, Ewald's sum for a point charge in this supercell gives 0.614 eV, which the images have taken off the hole's energy and is added back.

A hole in Sc1's 2p shell, on a 3×2×2 mesh, with a net moment of 1 μB before it. The net moment is held, since making a hole flips no spin. The settings with the hole are below, and then the last cycles without it and with it.

```
ENCUT = 450
LREAL = Auto
NBANDS = 114
ISMEAR = 0
SIGMA = 0.03
ISPIN = 2
LDAU = True
LDAUL = -1 -1 2 -1 -1 -1
LDAUU = 0.0 0.0 1.5 0.0 0.0 0.0
METAGGA = R2SCAN
ICORELEVEL = 2
CLNT = 2
CLN = 2
CLL = 1
CLZ = 1
NELECT = 211.0
NUPDOWN = 1

       N       E                     dE             d eps       ncg     rms          rms(c)
DAV:  25    -0.561991320689E+03   -0.79677E-04   -0.72808E-04  3032   0.155E-01    0.229E-02
DAV:  26    -0.561991366677E+03   -0.45988E-04   -0.28995E-04  2568   0.135E-01
   1 F= -.56199137E+03 E0= -.56199137E+03  d E =-.875598E-29  mag=     1.0001
the core state eigenenergies are
  29-  1s  -4433.5619  2s   -481.3446  2p   -395.7330

       N       E                     dE             d eps       ncg     rms          rms(c)
DAV:  20    -0.765070752187E+03    0.34576E-03   -0.71580E-04  4168   0.121E-01    0.435E-01
DAV:  21    -0.765070788087E+03   -0.35901E-04   -0.28835E-05  2256   0.953E-02
   1 F= -.76507079E+03 E0= -.76507079E+03  d E =-.268636E-10  mag=     1.0000
```

VASP's list of core levels for the supercell without the hole has it at -395.7330 eV. So the hole adds (-765.071) − (-561.991) + (-395.733) + 0.614 = -598.198 eV to the level's depth.

A hole in Fe1's 2p shell, on a 3×2×2 mesh, with a net moment of 1 μB before it. The atom's own moment goes from 0.89 to 0.00 μB. The net moment is held, since making a hole flips no spin. The hole pulls an empty level down to the valence top or below it, and the gap, which is negative if an empty level of one spin lies under a filled one of the other, goes from 2.36 to 0.02 eV. Electrons flow into that level, and the charge may spread. The settings with the hole are below, and then the last cycles without it and with it.

```
ENCUT = 450
LREAL = Auto
NBANDS = 114
ISMEAR = 0
SIGMA = 0.1
ISPIN = 2
LDAU = True
LDAUL = -1 -1 2 -1 -1 -1
LDAUU = 0.0 0.0 1.5 0.0 0.0 0.0
METAGGA = R2SCAN
ICORELEVEL = 2
CLNT = 3
CLN = 2
CLL = 1
CLZ = 1
NELECT = 211.0
NUPDOWN = 1

       N       E                     dE             d eps       ncg     rms          rms(c)
DAV:  30    -0.559528044892E+03   -0.17087E-04   -0.12205E-03  3432   0.168E-01    0.158E-02
DAV:  31    -0.559528086817E+03   -0.41925E-04   -0.14461E-04  2736   0.803E-02
   1 F= -.55952809E+03 E0= -.55952809E+03  d E =-.888746E-13  mag=     1.0000
the core state eigenenergies are
  30-  1s  -7044.4377  2s   -828.6977  2p   -708.3579

       N       E                     dE             d eps       ncg     rms          rms(c)
DAV:  23    -0.100455299949E+04   -0.68771E-04   -0.73423E-04  3576   0.204E-01    0.720E-02
DAV:  24    -0.100455302546E+04   -0.25973E-04   -0.25786E-04  3240   0.150E-01
   1 F= -.10045530E+04 E0= -.10045222E+04  d E =-.616109E-01  mag=     1.0000
```

VASP's list of core levels for the supercell without the hole has it at -708.3579 eV. So the hole adds (-1004.522) − (-559.528) + (-708.358) + 0.614 = -1152.738 eV to the level's depth.

A hole in Co1's 2p shell, on a 3×2×2 mesh, with a net moment of 1 μB before it. The net moment is held, since making a hole flips no spin. The settings with the hole are below, and then the last cycles without it and with it.

```
ENCUT = 450
LREAL = Auto
NBANDS = 118
ISMEAR = 0
SIGMA = 0.03
ISPIN = 2
LDAU = True
LDAUL = -1 -1 2 -1 -1 -1
LDAUU = 0.0 0.0 1.5 0.0 0.0 0.0
NELECT = 219.0
METAGGA = R2SCAN
ICORELEVEL = 2
CLNT = 4
CLN = 2
CLL = 1
CLZ = 1
NUPDOWN = 1

       N       E                     dE             d eps       ncg     rms          rms(c)
DAV:  35    -0.560637741308E+03   -0.94693E-05   -0.51459E-04  3150   0.127E-01    0.103E-02
DAV:  36    -0.560637754806E+03   -0.13498E-04   -0.38698E-04  2580   0.139E-01
   1 F= -.56063775E+03 E0= -.56063775E+03  d E =-.883403E-24  mag=     1.0000
the core state eigenenergies are
  31-  1s  -7640.4338  2s   -908.3220  2p   -780.2757

       N       E                     dE             d eps       ncg     rms          rms(c)
DAV:  17    -0.106474039760E+04   -0.10265E-03   -0.96785E-04  5306   0.240E-01    0.422E-02
DAV:  18    -0.106474042221E+04   -0.24605E-04   -0.14881E-04  3152   0.198E-01
   1 F= -.10647404E+04 E0= -.10647404E+04  d E =-.581482E-20  mag=     1.0000
```

VASP's list of core levels for the supercell without the hole has it at -780.2757 eV. So the hole adds (-1064.740) − (-560.638) + (-780.276) + 0.614 = -1283.764 eV to the level's depth.

A hole in Ga1's 2p shell, on a 3×2×2 mesh, with a net moment of 1 μB before it. The net moment is held, since making a hole flips no spin. The settings with the hole are below, and then the last cycles without it and with it.

```
ENCUT = 450
LREAL = Auto
NBANDS = 119
ISMEAR = 0
SIGMA = 0.03
ISPIN = 2
LDAU = True
LDAUL = -1 -1 2 -1 -1 -1
LDAUU = 0.0 0.0 1.5 0.0 0.0 0.0
NELECT = 221.0
METAGGA = R2SCAN
ICORELEVEL = 2
CLNT = 5
CLN = 2
CLL = 1
CLZ = 1
NUPDOWN = 1

       N       E                     dE             d eps       ncg     rms          rms(c)
DAV:  30    -0.559646969595E+03   -0.89387E-04   -0.10497E-04  2840   0.649E-02    0.115E-02
DAV:  31    -0.559646979048E+03   -0.94536E-05   -0.32256E-04  2608   0.107E-01
   1 F= -.55964698E+03 E0= -.55964698E+03  d E =-.100899E-10  mag=     1.0001
the core state eigenenergies are
  32-  1s -10290.1104  2s  -1278.7078  2p  -1116.5016  3s   -151.6975  3p   -101.6361

       N       E                     dE             d eps       ncg     rms          rms(c)
DAV:  14    -0.915654989333E+03   -0.54636E-04   -0.81974E-04  3992   0.144E-01    0.440E-02
DAV:  15    -0.915654966551E+03    0.22781E-04   -0.19571E-04  3336   0.121E-01
   1 F= -.91565497E+03 E0= -.91565497E+03  d E =-.635315E-20  mag=     1.0000
```

VASP's list of core levels for the supercell without the hole has it at -1116.5016 eV. So the hole adds (-915.655) − (-559.647) + (-1116.502) + 0.614 = -1471.896 eV to the level's depth.

A hole in Cs2's 3d shell, on a 3×2×2 mesh, with a net moment of 1 μB before it. The net moment is held, since making a hole flips no spin. The settings with the hole are below, and then the last cycles without it and with it.

```
ENCUT = 450
LREAL = Auto
NBANDS = 114
ISMEAR = 0
SIGMA = 0.03
ISPIN = 2
LDAU = True
LDAUL = -1 -1 2 -1 -1 -1 -1
LDAUU = 0.0 0.0 1.5 0.0 0.0 0.0 0.0
METAGGA = R2SCAN
ICORELEVEL = 2
CLNT = 6
CLN = 3
CLL = 2
CLZ = 1
NELECT = 211.0
NUPDOWN = 1

       N       E                     dE             d eps       ncg     rms          rms(c)
DAV:  29    -0.561217127028E+03   -0.61113E-04   -0.71920E-04  2728   0.142E-01    0.191E-02
DAV:  30    -0.561217164537E+03   -0.37509E-04   -0.13528E-04  2736   0.703E-02
   1 F= -.56121716E+03 E0= -.56121716E+03  d E =-.331336E-13  mag=     1.0002
the core state eigenenergies are
  33-  1s -35918.4772  2s  -5658.5607  2p  -5082.1970  3s  -1184.4394  3p   -997.7903
       3d   -724.1561  4s   -224.8152  4p   -164.5446  4d    -76.2491

       N       E                     dE             d eps       ncg     rms          rms(c)
DAV:  22    -0.571943606895E+03   -0.73613E-04   -0.61013E-04  3816   0.227E-01    0.130E-01
DAV:  23    -0.571943652607E+03   -0.45712E-04   -0.26107E-04  3096   0.188E-01
   1 F= -.57194365E+03 E0= -.57194365E+03  d E =-.160704E-68  mag=     1.0000
```

VASP's list of core levels for the supercell without the hole has it at -724.1561 eV. So the hole adds (-571.944) − (-561.217) + (-724.156) + 0.614 = -734.269 eV to the level's depth.

A hole in Cs13's 3d shell, on a 3×2×2 mesh, with a net moment of 1 μB before it. The net moment is held, since making a hole flips no spin. The settings with the hole are below, and then the last cycles without it and with it.

```
ENCUT = 450
LREAL = Auto
NBANDS = 114
ISMEAR = 0
SIGMA = 0.03
ISPIN = 2
LDAU = True
LDAUL = -1 -1 2 -1 -1 -1 -1
LDAUU = 0.0 0.0 1.5 0.0 0.0 0.0 0.0
METAGGA = R2SCAN
ICORELEVEL = 2
CLNT = 6
CLN = 3
CLL = 2
CLZ = 1
NELECT = 211.0
NUPDOWN = 1

       N       E                     dE             d eps       ncg     rms          rms(c)
DAV:  30    -0.561213271077E+03   -0.17773E-06   -0.48788E-04  2544   0.134E-01    0.122E-02
DAV:  31    -0.561213287845E+03   -0.16768E-04   -0.76132E-05  2416   0.801E-02
   1 F= -.56121329E+03 E0= -.56121329E+03  d E =-.527949E-24  mag=     0.9999
the core state eigenenergies are
  33-  1s -35918.5602  2s  -5658.6410  2p  -5082.2778  3s  -1184.5132  3p   -997.8641
       3d   -724.2307  4s   -224.8775  4p   -164.6058  4d    -76.3076

       N       E                     dE             d eps       ncg     rms          rms(c)
DAV:  17    -0.571747501592E+03    0.19176E-04   -0.57037E-04  3976   0.175E-01    0.195E-01
DAV:  18    -0.571747499722E+03    0.18700E-05   -0.24596E-04  3576   0.136E-01
   1 F= -.57174750E+03 E0= -.57174750E+03  d E =-.186119E-21  mag=     1.0000
```

VASP's list of core levels for the supercell without the hole has it at -724.2307 eV. So the hole adds (-571.747) − (-561.213) + (-724.231) + 0.614 = -734.151 eV to the level's depth.

| Site | Depth (eV) | Hole taken from | What it adds (eV) | Sum (eV) |
| --- | --- | --- | --- | --- |
| Sc1 | 396.087 | Sc1 | -598.198 | -202.111 |
| Fe1 | 708.758 | Fe1 | -1152.738 | -443.980 |
| Co1 | 780.624 | Co1 | -1283.764 | -503.140 |
| Ga1 | 1116.827 | Ga1 | -1471.896 | -355.068 |
| Cs1 | 724.565 | Cs13 | -734.151 | -9.586 |
| Cs2 | 724.496 | Cs2 | -734.269 | -9.772 |
| Cs3 | 724.646 | Cs2 | -734.269 | -9.622 |
| Cs4 | 724.519 | Cs2 | -734.269 | -9.750 |
| Cs5 | 724.085 | Cs2 | -734.269 | -10.184 |
| Cs6 | 724.529 | Cs2 | -734.269 | -9.739 |
| Cs7 | 724.087 | Cs2 | -734.269 | -10.181 |
| Cs8 | 724.597 | Cs2 | -734.269 | -9.672 |
| Cs9 | 724.306 | Cs2 | -734.269 | -9.963 |
| Cs10 | 724.343 | Cs2 | -734.269 | -9.926 |
| Cs11 | 724.383 | Cs2 | -734.269 | -9.886 |
| Cs12 | 724.337 | Cs2 | -734.269 | -9.932 |
| Cs13 | 724.573 | Cs13 | -734.151 | -9.577 |
| Cs14 | 724.640 | Cs13 | -734.151 | -9.511 |
| Cs15 | 724.218 | Cs2 | -734.269 | -10.050 |
| Cs16 | 724.696 | Cs2 | -734.269 | -9.572 |

### CsH, a competing phase

Within 0.02 Å its space group is Fm-3m, and its cell of 2 atoms has these vectors in Å, which fix x, y and z: a₁ = (0.0000, 3.1474, 3.1474); a₂ = (3.1474, 0.0000, 3.1474); a₃ = (3.1474, 3.1474, 0.0000). Each atom's number in VASP's tables for this cell (a supercell has its own), its site and its fractional coordinates are:

```
  1 H1    0.50000 0.50000 0.50000
  2 Cs1   0.00000 0.00000 0.00000
```

| Site | Atoms in the cell | Neighbours (within 1.2 times either atom's nearest, as they are or scaled by covalent radii, with no atom but hydrogen between; a cation among anions lists only those) |
| --- | --- | --- |
| H1 | 1 | 6 Cs at 3.15 Å |
| Cs1 | 1 | 6 H at 3.15 Å |

The ground state in r²SCAN, on a 6×6×6 mesh, where the highest filled level is at 1.0760 and the lowest empty one at 3.7085 eV. Its core levels, by atom, are:

```
       N       E                     dE             d eps       ncg     rms          rms(c)
DAV:   7    -0.306690751466E+02    0.31058E-06   -0.55372E-08   752   0.126E-03
   1 F= -.30669075E+02 E0= -.30669075E+02  d E =-.554725E-19

the core state eigenenergies are
   1-
   2-  1s -35917.5374  2s  -5657.6211  2p  -5081.2574  3s  -1183.4973  3p   -996.8482
       3d   -723.2143  4s   -223.8686  4p   -163.5976  4d    -75.3012
```

The ground state in LAK, on a 6×6×6 mesh, where the highest filled level is at 1.0642 and the lowest empty one at 3.6733 eV. Its core levels, by atom, are:

```
       N       E                     dE             d eps       ncg     rms          rms(c)
DAV:   7     0.309808665944E+02    0.19443E-08   -0.56304E-07   752   0.407E-03
   1 F= 0.30980867E+02 E0= 0.30980867E+02  d E =-.688222E-20

the core state eigenenergies are
   1-
   2-  1s -35943.2489  2s  -5672.2672  2p  -5097.1203  3s  -1189.3888  3p  -1002.9544
       3d   -730.1577  4s   -226.9521  4p   -166.5650  4d    -77.7895
```

A level's depth is the highest filled level less its own energy:

| Site | Shell | Depth in r²SCAN (eV) | Depth in LAK (eV) |
| --- | --- | --- | --- |
| Cs1 | 3d | 724.290 | 731.222 |

Its holes are made in a supercell of 26 atoms, in which a hole's images lie at least 10.0 Å away. The electron leaves the cell, whose charge a uniform background cancels.

The charge's images are screened by the electrons' permittivity, which r²SCAN gives, for independent particles and at zero frequency, as:

```
  frequency dependent      REAL DIELECTRIC FUNCTION (independent particle, no local field effects) density-density
     E(ev)        X           Y           Z          XY          YZ          ZX
  --------------------------------------------------------------------------------------------------------------
    0.000000    3.042789    3.042789    3.042789    0.000000    0.000000   -0.000000
```

With it, Ewald's sum for a point charge in this supercell gives 0.732 eV, which the images have taken off the hole's energy and is added back.

A hole in Cs1's 3d shell, on a 2×2×2 mesh. The settings with the hole are below, and then the last cycles without it and with it.

```
ENCUT = 450
LREAL = Auto
NBANDS = 73
ISMEAR = 0
SIGMA = 0.03
METAGGA = R2SCAN
ICORELEVEL = 2
CLNT = 2
CLN = 3
CLL = 2
CLZ = 1
NELECT = 130.0

       N       E                     dE             d eps       ncg     rms          rms(c)
DAV:   6    -0.378464825738E+03    0.54739E-04   -0.58112E-05   476   0.254E-02    0.923E-03
DAV:   7    -0.378464814984E+03    0.10754E-04   -0.38175E-05   436   0.181E-02
   1 F= -.37846481E+03 E0= -.37846481E+03  d E =-.121075E-16
the core state eigenenergies are
  14-  1s -35918.4717  2s  -5658.5551  2p  -5082.1915  3s  -1184.4309  3p   -997.7819
       3d   -724.1480  4s   -224.8016  4p   -164.5306  4d    -76.2341

       N       E                     dE             d eps       ncg     rms          rms(c)
DAV:  18    -0.389209764401E+03   -0.89041E-05   -0.90507E-04   704   0.808E-02    0.726E-02
DAV:  19    -0.389209760036E+03    0.43650E-05   -0.47693E-05   512   0.207E-02
   1 F= -.38920976E+03 E0= -.38920976E+03  d E =-.368370E-18
```

VASP's list of core levels for the supercell without the hole has it at -724.1480 eV. So the hole adds (-389.210) − (-378.465) + (-724.148) + 0.732 = -734.161 eV to the level's depth.

| Site | Depth (eV) | Hole taken from | What it adds (eV) | Sum (eV) |
| --- | --- | --- | --- | --- |
| Cs1 | 724.290 | Cs1 | -734.161 | -9.871 |

### Cs3CoH6, a competing phase

Within 0.02 Å its space group is Fm-3m, and its cell of 10 atoms has these vectors in Å, which fix x, y and z: a₁ = (0.0000, 4.4216, 4.4216); a₂ = (4.4216, 0.0000, 4.4216); a₃ = (4.4216, 4.4216, 0.0000). Each atom's number in VASP's tables for this cell (a supercell has its own), its site and its fractional coordinates are:

(This output is printed above, under “Field gradients and hyperfine fields at the nuclei of Cs16ScGaFeCoH28, polymorph F2”.)

(This table is printed above, under “Field gradients and hyperfine fields at the nuclei of Cs16ScGaFeCoH28, polymorph F2”.)

The ground state in r²SCAN, on a 5×5×5 mesh, where the highest filled level is at 2.7807 and the lowest empty one at 4.9440 eV. Its core levels, by atom, are:

```
       N       E                     dE             d eps       ncg     rms          rms(c)
DAV:  14    -0.117819559020E+03   -0.13285E-05   -0.12838E-06   632   0.140E-02
   1 F= -.11781956E+03 E0= -.11781956E+03  d E =-.292078E-57

the core state eigenenergies are
   1-
   2-
   3-
   4-
   5-
   6-
   7-  1s  -7637.8972  2s   -905.6883  2p   -777.6525
   8-  1s -35916.3110  2s  -5656.3932  2p  -5080.0297  3s  -1182.2696  3p   -995.6205
       3d   -721.9865  4s   -222.6413  4p   -162.3703  4d    -74.0737
   9-  1s -35916.3110  2s  -5656.3932  2p  -5080.0297  3s  -1182.2696  3p   -995.6205
       3d   -721.9865  4s   -222.6413  4p   -162.3703  4d    -74.0737
  10-  1s -35916.8465  2s  -5656.9325  2p  -5080.5683  3s  -1182.8169  3p   -996.1678
       3d   -722.5329  4s   -223.2029  4p   -162.9334  4d    -74.6402
```

The ground state in LAK, on a 5×5×5 mesh, where the highest filled level is at 2.7493 and the lowest empty one at 5.2455 eV. Its core levels, by atom, are:

```
       N       E                     dE             d eps       ncg     rms          rms(c)
DAV:  15     0.862246703692E+02    0.16257E-05   -0.27482E-06   560   0.210E-02
   1 F= 0.86224670E+02 E0= 0.86224670E+02  d E =-.269359E-81

the core state eigenenergies are
   1-
   2-
   3-
   4-
   5-
   6-
   7-  1s  -7648.6004  2s   -910.6605  2p   -783.2887
   8-  1s -35941.9982  2s  -5671.0161  2p  -5095.8690  3s  -1188.1391  3p  -1001.7047
       3d   -728.9079  4s   -225.7047  4p   -165.3175  4d    -76.5416
   9-  1s -35941.9982  2s  -5671.0161  2p  -5095.8690  3s  -1188.1391  3p  -1001.7047
       3d   -728.9079  4s   -225.7047  4p   -165.3175  4d    -76.5416
  10-  1s -35942.4403  2s  -5671.4627  2p  -5096.3149  3s  -1188.5950  3p  -1002.1606
       3d   -729.3627  4s   -226.1769  4p   -165.7913  4d    -77.0193
```

A level's depth is the highest filled level less its own energy:

| Site | Shell | Depth in r²SCAN (eV) | Depth in LAK (eV) |
| --- | --- | --- | --- |
| Co1 | 2p | 780.433 | 786.038 |
| Cs1 | 3d | 724.767 | 731.657 |
| Cs2 | 3d | 725.314 | 732.112 |

Its holes are made in a supercell of 40 atoms, in which a hole's images lie at least 8.8 Å away. The electron leaves the cell, whose charge a uniform background cancels.

The charge's images are screened by the electrons' permittivity, which r²SCAN gives, for independent particles and at zero frequency, as:

```
  frequency dependent      REAL DIELECTRIC FUNCTION (independent particle, no local field effects) density-density
     E(ev)        X           Y           Z          XY          YZ          ZX
  --------------------------------------------------------------------------------------------------------------
    0.000000    3.942365    3.942365    3.942365   -0.000000   -0.000000   -0.000000
```

With it, Ewald's sum for a point charge in this supercell gives 0.592 eV, which the images have taken off the hole's energy and is added back.

A hole in Co1's 2p shell, on a 2×2×2 mesh. The settings with the hole are below, and then the last cycles without it and with it.

```
ENCUT = 450
LREAL = Auto
NBANDS = 96
ISMEAR = 0
SIGMA = 0.03
NELECT = 176.0
METAGGA = R2SCAN
ICORELEVEL = 2
CLNT = 2
CLN = 2
CLL = 1
CLZ = 1

       N       E                     dE             d eps       ncg     rms          rms(c)
DAV:   9    -0.447608070558E+03    0.10348E-03   -0.74116E-04   856   0.297E-01    0.216E-02
DAV:  10    -0.447608069057E+03    0.15010E-05   -0.58948E-05   584   0.104E-01
   1 F= -.44760807E+03 E0= -.44760807E+03  d E =-.857053E-80
the core state eigenenergies are
  25-  1s  -7638.8118  2s   -906.6440  2p   -778.6022

       N       E                     dE             d eps       ncg     rms          rms(c)
DAV:  13    -0.953462826695E+03    0.17486E-03   -0.18564E-03   848   0.404E-01    0.766E-02
DAV:  14    -0.953462844754E+03   -0.18059E-04   -0.15966E-04   672   0.795E-02
   1 F= -.95346284E+03 E0= -.95346284E+03  d E =-.362694E-22
```

VASP's list of core levels for the supercell without the hole has it at -778.6022 eV. So the hole adds (-953.463) − (-447.608) + (-778.602) + 0.592 = -1283.865 eV to the level's depth.

A hole in Cs1's 3d shell, on a 2×2×2 mesh. The settings with the hole are below, and then the last cycles without it and with it.

```
ENCUT = 450
LREAL = Auto
NBANDS = 92
ISMEAR = 0
SIGMA = 0.03
METAGGA = R2SCAN
ICORELEVEL = 2
CLNT = 3
CLN = 3
CLL = 2
CLZ = 1
NELECT = 168.0

       N       E                     dE             d eps       ncg     rms          rms(c)
DAV:   6    -0.448189794865E+03    0.86659E-04   -0.38374E-03   932   0.269E-01    0.477E-02
DAV:   7    -0.448189789545E+03    0.53203E-05   -0.12031E-04   616   0.388E-02
   1 F= -.44818979E+03 E0= -.44818979E+03  d E =-.334201E-16
the core state eigenenergies are
  29-  1s -35917.2214  2s  -5657.3036  2p  -5080.9400  3s  -1183.1799  3p   -996.5308
       3d   -722.8969  4s   -223.5516  4p   -163.2806  4d    -74.9840

       N       E                     dE             d eps       ncg     rms          rms(c)
DAV:  23    -0.460282150567E+03    0.15676E-03   -0.59608E-04   888   0.573E-02    0.186E-01
DAV:  24    -0.460282115311E+03    0.35255E-04   -0.62689E-05   560   0.310E-02
   1 F= -.46028212E+03 E0= -.46028212E+03  d E =-.348941E-15
```

VASP's list of core levels for the supercell without the hole has it at -722.8969 eV. So the hole adds (-460.282) − (-448.190) + (-722.897) + 0.592 = -734.397 eV to the level's depth.

A hole in Cs2's 3d shell, on a 2×2×2 mesh. The settings with the hole are below, and then the last cycles without it and with it.

```
ENCUT = 450
LREAL = Auto
NBANDS = 92
ISMEAR = 0
SIGMA = 0.03
METAGGA = R2SCAN
ICORELEVEL = 2
CLNT = 3
CLN = 3
CLL = 2
CLZ = 1
NELECT = 168.0

       N       E                     dE             d eps       ncg     rms          rms(c)
DAV:   7    -0.448196329234E+03    0.55232E-04   -0.28597E-04   696   0.859E-02    0.309E-02
DAV:   8    -0.448196319481E+03    0.97523E-05   -0.59554E-05   536   0.403E-02
   1 F= -.44819632E+03 E0= -.44819632E+03  d E =-.693053E-16
the core state eigenenergies are
  29-  1s -35917.7584  2s  -5657.8441  2p  -5081.4800  3s  -1183.7282  3p   -997.0791
       3d   -723.4442  4s   -224.1136  4p   -163.8440  4d    -75.5507

       N       E                     dE             d eps       ncg     rms          rms(c)
DAV:  20    -0.459782857516E+03   -0.11248E-04   -0.13977E-03   872   0.111E-01    0.428E-01
DAV:  21    -0.459782892912E+03   -0.35396E-04   -0.25658E-04   696   0.627E-02
   1 F= -.45978289E+03 E0= -.45978289E+03  d E =-.436982E-27
```

VASP's list of core levels for the supercell without the hole has it at -723.4442 eV. So the hole adds (-459.783) − (-448.196) + (-723.444) + 0.592 = -734.439 eV to the level's depth.

| Site | Depth (eV) | Hole taken from | What it adds (eV) | Sum (eV) |
| --- | --- | --- | --- | --- |
| Co1 | 780.433 | Co1 | -1283.865 | -503.432 |
| Cs1 | 724.767 | Cs1 | -734.397 | -9.630 |
| Cs2 | 725.314 | Cs2 | -734.439 | -9.125 |

### Cs5Fe2H15, a competing phase

Within 0.02 Å its space group is P1, and its cell of 22 atoms has these vectors in Å, which fix x, y and z: a₁ = (6.0783, 0.0075, 0.0023); a₂ = (3.0330, 5.7342, -0.0101); a₃ = (3.0315, 1.4788, 10.2495). Each atom's number in VASP's tables for this cell (a supercell has its own), its site and its fractional coordinates are:

(This output is printed above, under “Field gradients and hyperfine fields at the nuclei of Cs16ScGaFeCoH28, polymorph F2”.)

(This table is printed above, under “Field gradients and hyperfine fields at the nuclei of Cs16ScGaFeCoH28, polymorph F2”.)

The ground state in r²SCAN, on a 5×4×3 mesh, where the highest filled level is at 2.7823 and the lowest empty one at 4.1685 eV. Its core levels, by atom, are:

```
       N       E                     dE             d eps       ncg     rms          rms(c)
DAV:  18    -0.220280256400E+03   -0.59970E-06   -0.30820E-05  5480   0.314E-02
   1 F= -.22028026E+03 E0= -.22028026E+03  d E =-.110889E-69

the core state eigenenergies are
   1-
   2-
   3-
   4-
   5-
   6-
   7-
   8-
   9-
  10-
  11-
  12-
  13-
  14-
  15-
  16-  1s  -7043.6249  2s   -827.9384  2p   -707.6029
  17-  1s  -7042.2868  2s   -826.4934  2p   -706.1658
  18-  1s -35917.2258  2s  -5657.3112  2p  -5080.9473  3s  -1183.1923  3p   -996.5431
       3d   -722.9087  4s   -223.5716  4p   -163.3014  4d    -75.0067
  19-  1s -35917.2521  2s  -5657.3346  2p  -5080.9711  3s  -1183.2093  3p   -996.5602
       3d   -722.9265  4s   -223.5778  4p   -163.3065  4d    -75.0092
  20-  1s -35917.0666  2s  -5657.1485  2p  -5080.7851  3s  -1183.0222  3p   -996.3731
       3d   -722.7395  4s   -223.3889  4p   -163.1175  4d    -74.8198
  21-  1s -35917.8306  2s  -5657.9122  2p  -5081.5487  3s  -1183.7865  3p   -997.1374
       3d   -723.5037  4s   -224.1545  4p   -163.8831  4d    -75.5857
  22-  1s -35916.5496  2s  -5656.6343  2p  -5080.2703  3s  -1182.5163  3p   -995.8672
       3d   -722.2325  4s   -222.8980  4p   -162.6281  4d    -74.3338
```

The ground state in LAK, on a 5×4×3 mesh, where the highest filled level is at 2.7155 and the lowest empty one at 4.1112 eV. Its core levels, by atom, are:

```
       N       E                     dE             d eps       ncg     rms          rms(c)
DAV:  17     0.123483438330E+03   -0.39883E-06   -0.16259E-06  3856   0.181E-02
   1 F= 0.12348344E+03 E0= 0.12348344E+03  d E =-.670682E-14

the core state eigenenergies are
   1-
   2-
   3-
   4-
   5-
   6-
   7-
   8-
   9-
  10-
  11-
  12-
  13-
  14-
  15-
  16-  1s  -7054.0773  2s   -832.7861  2p   -713.0914
  17-  1s  -7052.6701  2s   -831.3154  2p   -711.6178
  18-  1s -35942.9551  2s  -5671.9743  2p  -5096.8271  3s  -1189.0993  3p  -1002.6649
       3d   -729.8679  4s   -226.6682  4p   -166.2814  4d    -77.5064
  19-  1s -35942.9423  2s  -5671.9580  2p  -5096.8113  3s  -1189.0763  3p  -1002.6419
       3d   -729.8456  4s   -226.6336  4p   -166.2456  4d    -77.4681
  20-  1s -35942.7521  2s  -5671.7698  2p  -5096.6229  3s  -1188.8908  3p  -1002.4564
       3d   -729.6598  4s   -226.4526  4p   -166.0651  4d    -77.2888
  21-  1s -35943.5290  2s  -5672.5460  2p  -5097.3991  3s  -1189.6671  3p  -1003.2327
       3d   -730.4361  4s   -227.2292  4p   -166.8417  4d    -78.0653
  22-  1s -35942.2453  2s  -5671.2670  2p  -5096.1194  3s  -1188.3979  3p  -1001.9634
       3d   -729.1658  4s   -225.9770  4p   -165.5912  4d    -76.8184
```

A level's depth is the highest filled level less its own energy:

| Site | Shell | Depth in r²SCAN (eV) | Depth in LAK (eV) |
| --- | --- | --- | --- |
| Fe1 | 2p | 710.385 | 715.807 |
| Fe2 | 2p | 708.948 | 714.333 |
| Cs1 | 3d | 725.691 | 732.583 |
| Cs2 | 3d | 725.709 | 732.561 |
| Cs3 | 3d | 725.522 | 732.375 |
| Cs4 | 3d | 726.286 | 733.152 |
| Cs5 | 3d | 725.015 | 731.881 |

Its holes are made in a supercell of 66 atoms, in which a hole's images lie at least 10.8 Å away. The electron leaves the cell, whose charge a uniform background cancels.

The charge's images are screened by the electrons' permittivity, which r²SCAN gives, for independent particles and at zero frequency, as:

```
  frequency dependent      REAL DIELECTRIC FUNCTION (independent particle, no local field effects) density-density
     E(ev)        X           Y           Z
  ------------------------------------------------
    0.000000    3.453537    3.461032    3.545476
```

Only the diagonal is shown and used.

With it, Ewald's sum for a point charge in this supercell gives 0.581 eV, which the images have taken off the hole's energy and is added back.

A hole in Fe1's 2p shell, on a 3×3×2 mesh. The hole pulls an empty level down to the valence top or below it, and the gap, which is negative if an empty level of one spin lies under a filled one of the other, goes from 1.38 to 0.07 eV. Electrons flow into that level, and the charge may spread. The settings with the hole are below, and then the last cycles without it and with it.

```
ENCUT = 450
LREAL = Auto
NBANDS = 128
ISMEAR = 0
SIGMA = 0.03
NELECT = 236.0
METAGGA = R2SCAN
ICORELEVEL = 2
CLNT = 2
CLN = 2
CLL = 1
CLZ = 1

       N       E                     dE             d eps       ncg     rms          rms(c)
DAV:  10    -0.629209128756E+03    0.13652E-03   -0.18923E-03  4152   0.458E-01    0.820E-02
DAV:  11    -0.629209108924E+03    0.19832E-04   -0.64987E-04  3032   0.210E-01
   1 F= -.62920911E+03 E0= -.62920911E+03  d E =-.132590E-49
the core state eigenenergies are
  46-  1s  -7044.4755  2s   -828.8754  2p   -708.5285

       N       E                     dE             d eps       ncg     rms          rms(c)
DAV:  47    -0.107390095840E+04    0.31184E-03   -0.40813E-04  2144   0.117E-01    0.433E-01
DAV:  48    -0.107390095789E+04    0.50681E-06   -0.11128E-04  1952   0.762E-02
   1 F= -.10739010E+04 E0= -.10738990E+04  d E =-.397585E-02
```

VASP's list of core levels for the supercell without the hole has it at -708.5285 eV. So the hole adds (-1073.899) − (-629.209) + (-708.529) + 0.581 = -1152.638 eV to the level's depth.

A hole in Fe2's 2p shell, on a 3×3×2 mesh. The settings with the hole are below, and then the last cycles without it and with it.

```
ENCUT = 450
LREAL = Auto
NBANDS = 128
ISMEAR = 0
SIGMA = 0.03
NELECT = 236.0
METAGGA = R2SCAN
ICORELEVEL = 2
CLNT = 2
CLN = 2
CLL = 1
CLZ = 1

       N       E                     dE             d eps       ncg     rms          rms(c)
DAV:  18    -0.629195753636E+03    0.15328E-03   -0.87000E-04  3192   0.254E-01    0.542E-02
DAV:  19    -0.629195748204E+03    0.54324E-05   -0.11317E-04  1800   0.103E-01
   1 F= -.62919575E+03 E0= -.62919575E+03  d E =-.417738E-66
the core state eigenenergies are
  46-  1s  -7043.1480  2s   -827.4378  2p   -707.0994

       N       E                     dE             d eps       ncg     rms          rms(c)
DAV:  28    -0.107545024435E+04    0.37081E-03   -0.18396E-03  2960   0.339E-01    0.311E-02
DAV:  29    -0.107545025826E+04   -0.13906E-04   -0.19963E-04  2200   0.874E-02
   1 F= -.10754503E+04 E0= -.10754503E+04  d E =-.406621E-20
```

VASP's list of core levels for the supercell without the hole has it at -707.0994 eV. So the hole adds (-1075.450) − (-629.196) + (-707.099) + 0.581 = -1152.773 eV to the level's depth.

A hole in Cs1's 3d shell, on a 3×3×2 mesh. The settings with the hole are below, and then the last cycles without it and with it.

```
ENCUT = 450
LREAL = Auto
NBANDS = 124
ISMEAR = 0
SIGMA = 0.03
METAGGA = R2SCAN
ICORELEVEL = 2
CLNT = 3
CLN = 3
CLL = 2
CLZ = 1
NELECT = 228.0

       N       E                     dE             d eps       ncg     rms          rms(c)
DAV:  14    -0.629655382059E+03    0.11470E-03   -0.48944E-04  2672   0.143E-01    0.507E-02
DAV:  15    -0.629655325015E+03    0.57044E-04   -0.51215E-04  2872   0.120E-01
   1 F= -.62965533E+03 E0= -.62965533E+03  d E =-.295221E-13
the core state eigenenergies are
  52-  1s -35918.2527  2s  -5658.3374  2p  -5081.9735  3s  -1184.2174  3p   -997.5683
       3d   -723.9339  4s   -224.5951  4p   -164.3247  4d    -76.0296

       N       E                     dE             d eps       ncg     rms          rms(c)
DAV:  24    -0.640551222046E+03    0.14524E-03   -0.54644E-04  2872   0.634E-02    0.103E-01
DAV:  25    -0.640551258392E+03   -0.36346E-04   -0.28218E-04  2472   0.514E-02
   1 F= -.64055126E+03 E0= -.64055126E+03  d E =-.175761E-20
```

VASP's list of core levels for the supercell without the hole has it at -723.9339 eV. So the hole adds (-640.551) − (-629.655) + (-723.934) + 0.581 = -734.249 eV to the level's depth.

A hole in Cs2's 3d shell, on a 3×3×2 mesh. The settings with the hole are below, and then the last cycles without it and with it.

```
ENCUT = 450
LREAL = Auto
NBANDS = 124
ISMEAR = 0
SIGMA = 0.03
METAGGA = R2SCAN
ICORELEVEL = 2
CLNT = 3
CLN = 3
CLL = 2
CLZ = 1
NELECT = 228.0

       N       E                     dE             d eps       ncg     rms          rms(c)
DAV:   8    -0.629653349362E+03    0.13732E-03   -0.29856E-03  2904   0.289E-01    0.725E-02
DAV:   9    -0.629653323072E+03    0.26290E-04   -0.50294E-04  2400   0.143E-01
   1 F= -.62965332E+03 E0= -.62965332E+03  d E =-.786416E-14
the core state eigenenergies are
  52-  1s -35918.2717  2s  -5658.3542  2p  -5081.9907  3s  -1184.2291  3p   -997.5800
       3d   -723.9463  4s   -224.5979  4p   -164.3266  4d    -76.0295

       N       E                     dE             d eps       ncg     rms          rms(c)
DAV:  23    -0.640435376762E+03    0.43693E-03   -0.11239E-03  2704   0.119E-01    0.334E-01
DAV:  24    -0.640435328789E+03    0.47973E-04   -0.18619E-04  2368   0.459E-02
   1 F= -.64043533E+03 E0= -.64043533E+03  d E =-.457533E-19
```

VASP's list of core levels for the supercell without the hole has it at -723.9463 eV. So the hole adds (-640.435) − (-629.653) + (-723.946) + 0.581 = -734.148 eV to the level's depth.

A hole in Cs4's 3d shell, on a 3×3×2 mesh. The settings with the hole are below, and then the last cycles without it and with it.

```
ENCUT = 450
LREAL = Auto
NBANDS = 124
ISMEAR = 0
SIGMA = 0.03
METAGGA = R2SCAN
ICORELEVEL = 2
CLNT = 3
CLN = 3
CLL = 2
CLZ = 1
NELECT = 228.0

       N       E                     dE             d eps       ncg     rms          rms(c)
DAV:  14    -0.629655828070E+03    0.33180E-03   -0.75631E-04  2912   0.163E-01    0.302E-02
DAV:  15    -0.629655807264E+03    0.20806E-04   -0.53485E-04  2808   0.768E-02
   1 F= -.62965581E+03 E0= -.62965581E+03  d E =-.529311E-15
the core state eigenenergies are
  52-  1s -35918.8466  2s  -5658.9285  2p  -5082.5650  3s  -1184.8033  3p   -998.1542
       3d   -724.5205  4s   -225.1722  4p   -164.9010  4d    -76.6038

       N       E                     dE             d eps       ncg     rms          rms(c)
DAV:  77    -0.640002483418E+03    0.15979E-04   -0.67817E-04  2648   0.114E-01    0.826E-02
DAV:  78    -0.640002508498E+03   -0.25080E-04   -0.18953E-04  2280   0.513E-02
   1 F= -.64000251E+03 E0= -.64000251E+03  d E =-.272279E-27
```

VASP's list of core levels for the supercell without the hole has it at -724.5205 eV. So the hole adds (-640.003) − (-629.656) + (-724.520) + 0.581 = -734.286 eV to the level's depth.

A hole in Cs5's 3d shell, on a 3×3×2 mesh. The settings with the hole are below, and then the last cycles without it and with it.

```
ENCUT = 450
LREAL = Auto
NBANDS = 124
ISMEAR = 0
SIGMA = 0.03
METAGGA = R2SCAN
ICORELEVEL = 2
CLNT = 3
CLN = 3
CLL = 2
CLZ = 1
NELECT = 228.0

       N       E                     dE             d eps       ncg     rms          rms(c)
DAV:  14    -0.629657756447E+03    0.12686E-03   -0.68293E-04  2904   0.123E-01    0.328E-02
DAV:  15    -0.629657759072E+03   -0.26249E-05   -0.24514E-04  2080   0.755E-02
   1 F= -.62965776E+03 E0= -.62965776E+03  d E =-.174681E-14
the core state eigenenergies are
  52-  1s -35917.5675  2s  -5657.6526  2p  -5081.2886  3s  -1183.5353  3p   -996.8862
       3d   -723.2515  4s   -223.9182  4p   -163.6484  4d    -75.3545

       N       E                     dE             d eps       ncg     rms          rms(c)
DAV:  27    -0.641304384690E+03    0.20236E-03   -0.29832E-04  2592   0.561E-02    0.223E-01
DAV:  28    -0.641304325175E+03    0.59514E-04   -0.76043E-05  1688   0.336E-02
   1 F= -.64130433E+03 E0= -.64130433E+03  d E =-.579094E-22
```

VASP's list of core levels for the supercell without the hole has it at -723.2515 eV. So the hole adds (-641.304) − (-629.658) + (-723.251) + 0.581 = -734.317 eV to the level's depth.

| Site | Depth (eV) | Hole taken from | What it adds (eV) | Sum (eV) |
| --- | --- | --- | --- | --- |
| Fe1 | 710.385 | Fe1 | -1152.638 | -442.252 |
| Fe2 | 708.948 | Fe2 | -1152.773 | -443.825 |
| Cs1 | 725.691 | Cs1 | -734.249 | -8.558 |
| Cs2 | 725.709 | Cs2 | -734.148 | -8.439 |
| Cs3 | 725.522 | Cs1 | -734.249 | -8.727 |
| Cs4 | 726.286 | Cs4 | -734.286 | -8.000 |
| Cs5 | 725.015 | Cs5 | -734.317 | -9.303 |

### CsGaH4, a competing phase

Within 0.02 Å its space group is Pnma, and its cell of 24 atoms has these vectors in Å, which fix x, y and z: a₁ = (0.0000, 5.7423, 0.0000); a₂ = (0.0000, 0.0000, 7.8090); a₃ = (9.8705, 0.0000, 0.0000). Each atom's number in VASP's tables for this cell (a supercell has its own), its site and its fractional coordinates are:

(This output is printed above, under “Field gradients and hyperfine fields at the nuclei of Cs16ScGaFeCoH28, polymorph F2”.)

(This table is printed above, under “Field gradients and hyperfine fields at the nuclei of Cs16ScGaFeCoH28, polymorph F2”.)

The ground state in r²SCAN, on a 4×3×3 mesh, where the highest filled level is at -1.8114 and the lowest empty one at 3.4349 eV. Its core levels, by atom, are:

```
       N       E                     dE             d eps       ncg     rms          rms(c)
DAV:   8    -0.214425402572E+03    0.15704E-05   -0.14590E-06  1248   0.872E-03
   1 F= -.21442540E+03 E0= -.21442540E+03  d E =-.133962E-18

the core state eigenenergies are
   1-
   2-
   3-
   4-
   5-
   6-
   7-
   8-
   9-
  10-
  11-
  12-
  13-
  14-
  15-
  16-
  17-  1s -10289.4918  2s  -1278.0841  2p  -1115.8780  3s   -151.0860  3p   -101.0250
  18-  1s -10289.4918  2s  -1278.0841  2p  -1115.8780  3s   -151.0860  3p   -101.0250
  19-  1s -10289.4918  2s  -1278.0841  2p  -1115.8780  3s   -151.0860  3p   -101.0250
  20-  1s -10289.4918  2s  -1278.0841  2p  -1115.8780  3s   -151.0860  3p   -101.0250
  21-  1s -35918.1101  2s  -5658.1950  2p  -5081.8313  3s  -1184.0702  3p   -997.4211
       3d   -723.7875  4s   -224.4384  4p   -164.1671  4d    -75.8700
  22-  1s -35918.1101  2s  -5658.1950  2p  -5081.8313  3s  -1184.0702  3p   -997.4211
       3d   -723.7875  4s   -224.4384  4p   -164.1671  4d    -75.8700
  23-  1s -35918.1101  2s  -5658.1950  2p  -5081.8313  3s  -1184.0702  3p   -997.4211
       3d   -723.7875  4s   -224.4384  4p   -164.1671  4d    -75.8700
  24-  1s -35918.1101  2s  -5658.1950  2p  -5081.8313  3s  -1184.0702  3p   -997.4211
       3d   -723.7875  4s   -224.4384  4p   -164.1671  4d    -75.8700
```

The ground state in LAK, on a 4×3×3 mesh, where the highest filled level is at -1.8013 and the lowest empty one at 3.4154 eV. Its core levels, by atom, are:

```
       N       E                     dE             d eps       ncg     rms          rms(c)
DAV:   9     0.130519238441E+03    0.19708E-05   -0.11226E-06  1228   0.971E-03
   1 F= 0.13051924E+03 E0= 0.13051924E+03  d E =-.361173E-11

the core state eigenenergies are
   1-
   2-
   3-
   4-
   5-
   6-
   7-
   8-
   9-
  10-
  11-
  12-
  13-
  14-
  15-
  16-
  17-  1s -10301.5668  2s  -1283.8071  2p  -1122.3389  3s   -153.8419  3p   -103.4315
  18-  1s -10301.5668  2s  -1283.8071  2p  -1122.3389  3s   -153.8419  3p   -103.4315
  19-  1s -10301.5668  2s  -1283.8071  2p  -1122.3389  3s   -153.8419  3p   -103.4316
  20-  1s -10301.5668  2s  -1283.8071  2p  -1122.3389  3s   -153.8419  3p   -103.4316
  21-  1s -35943.8158  2s  -5672.8344  2p  -5097.6875  3s  -1189.9539  3p  -1003.5195
       3d   -730.7232  4s   -227.5127  4p   -167.1249  4d    -78.3483
  22-  1s -35943.8158  2s  -5672.8344  2p  -5097.6875  3s  -1189.9539  3p  -1003.5195
       3d   -730.7232  4s   -227.5127  4p   -167.1249  4d    -78.3483
  23-  1s -35943.8158  2s  -5672.8344  2p  -5097.6875  3s  -1189.9539  3p  -1003.5195
       3d   -730.7232  4s   -227.5127  4p   -167.1249  4d    -78.3483
  24-  1s -35943.8158  2s  -5672.8344  2p  -5097.6875  3s  -1189.9539  3p  -1003.5195
       3d   -730.7232  4s   -227.5127  4p   -167.1249  4d    -78.3483
```

A level's depth is the highest filled level less its own energy:

| Site | Shell | Depth in r²SCAN (eV) | Depth in LAK (eV) |
| --- | --- | --- | --- |
| Ga1 | 2p | 1114.067 | 1120.538 |
| Cs1 | 3d | 721.976 | 728.922 |

Its holes are made in a supercell of 48 atoms, in which a hole's images lie at least 9.7 Å away. The electron leaves the cell, whose charge a uniform background cancels.

The charge's images are screened by the electrons' permittivity, which r²SCAN gives, for independent particles and at zero frequency, as:

```
  frequency dependent      REAL DIELECTRIC FUNCTION (independent particle, no local field effects) density-density
     E(ev)        X           Y           Z          XY          YZ          ZX
  --------------------------------------------------------------------------------------------------------------
    0.000000    2.841550    2.803198    2.801299    0.000000   -0.000000    0.000000
```

With it, Ewald's sum for a point charge in this supercell gives 0.764 eV, which the images have taken off the hole's energy and is added back.

A hole in Ga1's 2p shell, on a 2×2×2 mesh. The settings with the hole are below, and then the last cycles without it and with it.

```
ENCUT = 450
LREAL = Auto
NBANDS = 77
ISMEAR = 0
SIGMA = 0.03
NELECT = 138.0
METAGGA = R2SCAN
ICORELEVEL = 2
CLNT = 2
CLN = 2
CLL = 1
CLZ = 1

       N       E                     dE             d eps       ncg     rms          rms(c)
DAV:   6    -0.414700411256E+03   -0.73954E-04   -0.90948E-05   632   0.545E-02    0.622E-03
DAV:   7    -0.414700413480E+03   -0.22236E-05   -0.26560E-05   563   0.327E-02
   1 F= -.41470041E+03 E0= -.41470041E+03  d E =-.200958E-22
the core state eigenenergies are
  33-  1s -10290.4537  2s  -1279.0452  2p  -1116.8393  3s   -152.0453  3p   -101.9842

       N       E                     dE             d eps       ncg     rms          rms(c)
DAV:  11    -0.770385765980E+03    0.22553E-03   -0.72287E-04  1064   0.132E-01    0.328E-02
DAV:  12    -0.770385723590E+03    0.42390E-04   -0.22527E-04   888   0.707E-02
   1 F= -.77038572E+03 E0= -.77038572E+03  d E =-.498604E-13
```

VASP's list of core levels for the supercell without the hole has it at -1116.8393 eV. So the hole adds (-770.386) − (-414.700) + (-1116.839) + 0.764 = -1471.760 eV to the level's depth.

A hole in Cs1's 3d shell, on a 2×2×2 mesh. The settings with the hole are below, and then the last cycles without it and with it.

```
ENCUT = 450
LREAL = Auto
NBANDS = 72
ISMEAR = 0
SIGMA = 0.03
METAGGA = R2SCAN
ICORELEVEL = 2
CLNT = 3
CLN = 3
CLL = 2
CLZ = 1
NELECT = 128.0

       N       E                     dE             d eps       ncg     rms          rms(c)
DAV:   4    -0.416266579070E+03   -0.80778E-03   -0.75881E-03   960   0.276E-01    0.118E-01
DAV:   5    -0.416266614269E+03   -0.35198E-04   -0.13551E-04   680   0.596E-02
   1 F= -.41626661E+03 E0= -.41626661E+03  d E =-.836337E-23
the core state eigenenergies are
  41-  1s -35919.0964  2s  -5659.1769  2p  -5082.8138  3s  -1185.0458  3p   -998.3968
       3d   -724.7638  4s   -225.4037  4p   -165.1313  4d    -76.8318

       N       E                     dE             d eps       ncg     rms          rms(c)
DAV:  19    -0.426189913551E+03    0.33593E-04   -0.66243E-04   872   0.600E-02    0.334E-02
DAV:  20    -0.426189943176E+03   -0.29625E-04   -0.95363E-05   656   0.301E-02
   1 F= -.42618994E+03 E0= -.42618994E+03  d E =-.146686E-20
```

VASP's list of core levels for the supercell without the hole has it at -724.7638 eV. So the hole adds (-426.190) − (-416.267) + (-724.764) + 0.764 = -733.923 eV to the level's depth.

| Site | Depth (eV) | Hole taken from | What it adds (eV) | Sum (eV) |
| --- | --- | --- | --- | --- |
| Ga1 | 1114.067 | Ga1 | -1471.760 | -357.694 |
| Cs1 | 721.976 | Cs1 | -733.923 | -11.947 |

### ScH3, a competing phase

Within 0.02 Å its space group is P63, and its cell of 24 atoms has these vectors in Å, which fix x, y and z: a₁ = (5.7923, 0.0000, 0.0000); a₂ = (-2.8961, 5.0163, 0.0000); a₃ = (0.0000, 0.0000, 6.0770). Each atom's number in VASP's tables for this cell (a supercell has its own), its site and its fractional coordinates are:

(This output is printed above, under “Field gradients and hyperfine fields at the nuclei of Cs16ScGaFeCoH28, polymorph F2”.)

(This table is printed above, under “Field gradients and hyperfine fields at the nuclei of Cs16ScGaFeCoH28, polymorph F2”.)

The ground state in r²SCAN, on a 5×5×4 mesh, where the highest filled level is at 5.0225 and the lowest empty one at 6.2495 eV. Its core levels, by atom, are:

```
       N       E                     dE             d eps       ncg     rms          rms(c)
DAV:   7    -0.159679683575E+03    0.71487E-06   -0.28694E-05  2584   0.541E-02
   1 F= -.15967968E+03 E0= -.15967968E+03  d E =-.165409E-28

the core state eigenenergies are
   1-
   2-
   3-
   4-
   5-
   6-
   7-
   8-
   9-
  10-
  11-
  12-
  13-
  14-
  15-
  16-
  17-
  18-
  19-  1s  -4429.3338  2s   -477.0153  2p   -391.4134
  20-  1s  -4429.3338  2s   -477.0153  2p   -391.4134
  21-  1s  -4429.3338  2s   -477.0153  2p   -391.4134
  22-  1s  -4429.3338  2s   -477.0153  2p   -391.4134
  23-  1s  -4429.3338  2s   -477.0153  2p   -391.4134
  24-  1s  -4429.3338  2s   -477.0153  2p   -391.4134
```

The ground state in LAK, on a 5×5×4 mesh, where the highest filled level is at 5.1927 and the lowest empty one at 6.5369 eV. Its core levels, by atom, are:

```
       N       E                     dE             d eps       ncg     rms          rms(c)
DAV:   9    -0.979405682504E+02   -0.45826E-05   -0.70994E-06  2072   0.316E-02
   1 F= -.97940568E+02 E0= -.97940568E+02  d E =-.113826E-20

the core state eigenenergies are
   1-
   2-
   3-
   4-
   5-
   6-
   7-
   8-
   9-
  10-
  11-
  12-
  13-
  14-
  15-
  16-
  17-
  18-
  19-  1s  -4436.8598  2s   -480.5781  2p   -395.2204
  20-  1s  -4436.8598  2s   -480.5781  2p   -395.2204
  21-  1s  -4436.8598  2s   -480.5781  2p   -395.2204
  22-  1s  -4436.8598  2s   -480.5781  2p   -395.2204
  23-  1s  -4436.8598  2s   -480.5781  2p   -395.2204
  24-  1s  -4436.8598  2s   -480.5781  2p   -395.2204
```

A level's depth is the highest filled level less its own energy:

| Site | Shell | Depth in r²SCAN (eV) | Depth in LAK (eV) |
| --- | --- | --- | --- |
| Sc1 | 2p | 396.436 | 400.413 |

Its holes are made in a supercell of 72 atoms, in which a hole's images lie at least 8.4 Å away. The electron leaves the cell, whose charge a uniform background cancels.

The charge's images are screened by the electrons' permittivity, which r²SCAN gives, for independent particles and at zero frequency, as:

```
  frequency dependent      REAL DIELECTRIC FUNCTION (independent particle, no local field effects) density-density
     E(ev)        X           Y           Z
  ------------------------------------------------
    0.000000   10.714329   10.714329    9.946329
```

Only the diagonal is shown and used.

With it, Ewald's sum for a point charge in this supercell gives 0.244 eV, which the images have taken off the hole's energy and is added back.

A hole in Sc1's 2p shell, on a 3×3×3 mesh. The settings with the hole are below, and then the last cycles without it and with it.

```
ENCUT = 450
LREAL = Auto
NBANDS = 137
ISMEAR = 0
SIGMA = 0.03
METAGGA = R2SCAN
ICORELEVEL = 2
CLNT = 2
CLN = 2
CLL = 1
CLZ = 1
NELECT = 252.0

       N       E                     dE             d eps       ncg     rms          rms(c)
DAV:   5    -0.437030905721E+03   -0.10418E-03   -0.10520E-02  6079   0.521E-01    0.736E-02
DAV:   6    -0.437030868728E+03    0.36993E-04   -0.58332E-04  4069   0.178E-01
   1 F= -.43703087E+03 E0= -.43703087E+03  d E =-.199052E-40
the core state eigenenergies are
  55-  1s  -4431.1004  2s   -478.7960  2p   -393.1925

       N       E                     dE             d eps       ncg     rms          rms(c)
DAV:  10    -0.642920300994E+03    0.77078E-04   -0.20347E-03  4336   0.200E-01    0.560E-02
DAV:  11    -0.642920304238E+03   -0.32437E-05   -0.53795E-04  3831   0.112E-01
   1 F= -.64292030E+03 E0= -.64292030E+03  d E =-.119029E-27
```

VASP's list of core levels for the supercell without the hole has it at -393.1925 eV. So the hole adds (-642.920) − (-437.031) + (-393.192) + 0.244 = -598.838 eV to the level's depth.

| Site | Depth (eV) | Hole taken from | What it adds (eV) | Sum (eV) |
| --- | --- | --- | --- | --- |
| Sc1 | 396.436 | Sc1 | -598.838 | -202.402 |

### Fe, a competing phase

Within 0.02 Å its space group is Im-3m, and its cell of 1 atom has these vectors in Å, which fix x, y and z: a₁ = (-1.4244, 1.4244, 1.4244); a₂ = (1.4244, -1.4244, 1.4244); a₃ = (1.4244, 1.4244, -1.4244). Each atom's number in VASP's tables for this cell (a supercell has its own), its site and its fractional coordinates are:

```
  1 Fe1   0.00000 0.00000 0.00000
```

| Site | Atoms in the cell | Neighbours (within 1.2 times either atom's nearest, as they are or scaled by covalent radii, with no atom but hydrogen between; a cation among anions lists only those) |
| --- | --- | --- |
| Fe1 | 1 | 8 Fe at 2.47 Å; 6 Fe at 2.85 Å |

The ground state in r²SCAN, on a 16×16×16 mesh, where the Fermi level is at 8.6688 eV. Its core levels, by atom, are:

```
       N       E                     dE             d eps       ncg     rms          rms(c)
DAV:  20    -0.155977031147E+02   -0.10743E-06   -0.12579E-08  7400   0.475E-03
   1 F= -.15597703E+02 E0= -.15595805E+02  d E =-.379674E-02  mag=     2.5999

the core state eigenenergies are
   1-  1s  -7037.1245  2s   -821.1385  2p   -700.8170
```

The ground state in LAK, on a 16×16×16 mesh, where the Fermi level is at 9.3109 eV. Its core levels, by atom, are:

```
       N       E                     dE             d eps       ncg     rms          rms(c)
DAV:  23     0.175303790238E+01    0.12259E-06   -0.23572E-08  7076   0.385E-03
   1 F= 0.17530379E+01 E0= 0.17552805E+01  d E =-.448525E-02  mag=     2.6546

the core state eigenenergies are
   1-  1s  -7046.9508  2s   -825.4270  2p   -705.7210
```

A level's depth is the Fermi level less its own energy:

| Site | Shell | Depth in r²SCAN (eV) | Depth in LAK (eV) |
| --- | --- | --- | --- |
| Fe1 | 2p | 709.486 | 715.032 |

Its holes are made in a supercell of 32 atoms, in which a hole's images lie at least 8.1 Å away. It has no gap, so the electron stays in the cell, at the Fermi level.

A hole in Fe1's 2p shell, on a 5×5×5 mesh, with a net moment of 84 μB before it. The atom's own moment goes from 2.79 to 1.87 μB. The settings with the hole are below, and then the last cycles without it and with it.

```
ENCUT = 450
LREAL = Auto
NBANDS = 195
ISMEAR = 0
SIGMA = 0.1
ISPIN = 2
NELECT = 265.0
METAGGA = R2SCAN
ICORELEVEL = 2
CLNT = 1
CLN = 2
CLL = 1
CLZ = 1

       N       E                     dE             d eps       ncg     rms          rms(c)
DAV:  24    -0.460670838958E+03    0.37535E-04   -0.34946E-04 10472   0.275E-01    0.632E-02
DAV:  25    -0.460670845779E+03   -0.68207E-05   -0.10047E-04  7216   0.838E-02
   1 F= -.46067085E+03 E0= -.46061206E+03  d E =-.117570E+00  mag=    84.1967
the core state eigenenergies are
   1-  1s  -7039.8838  2s   -823.9808  2p   -703.6480

       N       E                     dE             d eps       ncg     rms          rms(c)
DAV:  28    -0.905601737863E+03   -0.66795E-04   -0.10531E-04  6632   0.246E-01    0.315E-02
DAV:  29    -0.905601743493E+03   -0.56301E-05   -0.55326E-05  5508   0.655E-02
   1 F= -.90560174E+03 E0= -.90554609E+03  d E =-.111311E+00  mag=    83.3399
```

VASP's list of core levels for the supercell without the hole has it at -703.6480 eV, and that run has its Fermi level at 5.7111 eV. So the hole adds (-905.546) − (-460.612) + (-703.648) − (5.711) = -1154.293 eV to the level's depth.

| Site | Depth (eV) | Hole taken from | What it adds (eV) | Sum (eV) |
| --- | --- | --- | --- | --- |
| Fe1 | 709.486 | Fe1 | -1154.293 | -444.807 |

### Shifts

The mean of Cs's sums in CsH, weighted by atoms, is -9.871 eV. So Cs1's line lies at -9.386 − (-9.871) = +0.48 eV from it. The column without the hole is the same difference of the depths alone, and the error bar is how much that changes in LAK.

| Element | Reference | Mean of its sums (eV) |
| --- | --- | --- |
| Sc | ScH3 | -202.402 |
| Fe | Cs5Fe2H15 | -443.039 |
| Co | Cs3CoH6 | -503.432 |
| Ga | CsGaH4 | -357.694 |
| Cs | CsH | -9.871 |

| Line | Phase | Site | Atoms | Reference | Shift (eV) | That shell's level, without the hole (eV) | Own hole |
| --- | --- | --- | --- | --- | --- | --- | --- |
| Sc 2p | F2-1 | Sc1 | 1 | ScH3 | +0.39 ± 0.14 | -0.20 | yes |
| Sc 2p | F2-2 | Sc1 | 1 | ScH3 | +0.29 ± 0.15 | -0.35 | yes |
| Fe 2p | F2-1 | Fe1 | 1 | Cs5Fe2H15 | -0.78 ± 0.07 | -0.91 | yes |
| Fe 2p | F2-2 | Fe1 | 1 | Cs5Fe2H15 | -0.94 ± 0.06 | -0.91 | yes |
| Fe 2p | Cs5Fe2H15 | Fe1 | 1 | Cs5Fe2H15 | +0.79 ± 0.02 | +0.72 | yes |
| Fe 2p | Cs5Fe2H15 | Fe2 | 1 | Cs5Fe2H15 | -0.79 ± 0.02 | -0.72 | yes |
| Fe 2p | Fe | Fe1 | 1 | Cs5Fe2H15 | -1.77 ± 0.72 | -0.18 | yes |
| Co 2p | F2-1 | Co1 | 1 | Cs3CoH6 | +0.50 ± 0.04 | +0.38 | yes |
| Co 2p | F2-2 | Co1 | 1 | Cs3CoH6 | +0.29 ± 0.03 | +0.19 | yes |
| Ga 2p | F2-1 | Ga1 | 1 | CsGaH4 | +2.73 ± 0.07 | +2.86 | yes |
| Ga 2p | F2-2 | Ga1 | 1 | CsGaH4 | +2.63 ± 0.07 | +2.76 | yes |
| Cs 3d | F2-1 | Cs1 | 1 | CsH | +0.48 ± 0.05 | +0.38 | no |
| Cs 3d | F2-1 | Cs2 | 1 | CsH | +0.29 ± 0.03 | +0.29 | no |
| Cs 3d | F2-1 | Cs3 | 1 | CsH | +0.58 ± 0.04 | +0.48 | no |
| Cs 3d | F2-1 | Cs4 | 1 | CsH | +0.45 ± 0.06 | +0.35 | yes |
| Cs 3d | F2-1 | Cs5 | 1 | CsH | -0.02 ± 0.05 | -0.12 | no |
| Cs 3d | F2-1 | Cs6 | 1 | CsH | +0.50 ± 0.04 | +0.40 | no |
| Cs 3d | F2-1 | Cs7 | 1 | CsH | -0.08 ± 0.05 | -0.07 | no |
| Cs 3d | F2-1 | Cs8 | 1 | CsH | +0.44 ± 0.02 | +0.44 | yes |
| Cs 3d | F2-1 | Cs9 | 1 | CsH | +0.23 ± 0.04 | +0.13 | no |
| Cs 3d | F2-1 | Cs10 | 1 | CsH | +0.29 ± 0.03 | +0.19 | no |
| Cs 3d | F2-1 | Cs11 | 1 | CsH | +0.31 ± 0.04 | +0.21 | no |
| Cs 3d | F2-1 | Cs12 | 1 | CsH | +0.28 ± 0.03 | +0.18 | no |
| Cs 3d | F2-1 | Cs13 | 1 | CsH | +0.52 ± 0.07 | +0.42 | no |
| Cs 3d | F2-1 | Cs14 | 1 | CsH | +0.58 ± 0.05 | +0.48 | no |
| Cs 3d | F2-1 | Cs15 | 1 | CsH | +0.04 ± 0.04 | +0.04 | no |
| Cs 3d | F2-1 | Cs16 | 1 | CsH | +0.51 ± 0.04 | +0.52 | no |
| Cs 3d | F2-2 | Cs1 | 1 | CsH | +0.28 ± 0.06 | +0.27 | no |
| Cs 3d | F2-2 | Cs2 | 1 | CsH | +0.10 ± 0.04 | +0.21 | yes |
| Cs 3d | F2-2 | Cs3 | 1 | CsH | +0.25 ± 0.05 | +0.36 | no |
| Cs 3d | F2-2 | Cs4 | 1 | CsH | +0.12 ± 0.06 | +0.23 | no |
| Cs 3d | F2-2 | Cs5 | 1 | CsH | -0.31 ± 0.06 | -0.21 | no |
| Cs 3d | F2-2 | Cs6 | 1 | CsH | +0.13 ± 0.05 | +0.24 | no |
| Cs 3d | F2-2 | Cs7 | 1 | CsH | -0.31 ± 0.06 | -0.20 | no |
| Cs 3d | F2-2 | Cs8 | 1 | CsH | +0.20 ± 0.03 | +0.31 | no |
| Cs 3d | F2-2 | Cs9 | 1 | CsH | -0.09 ± 0.05 | +0.02 | no |
| Cs 3d | F2-2 | Cs10 | 1 | CsH | -0.06 ± 0.04 | +0.05 | no |
| Cs 3d | F2-2 | Cs11 | 1 | CsH | -0.01 ± 0.04 | +0.09 | no |
| Cs 3d | F2-2 | Cs12 | 1 | CsH | -0.06 ± 0.04 | +0.05 | no |
| Cs 3d | F2-2 | Cs13 | 1 | CsH | +0.29 ± 0.07 | +0.28 | yes |
| Cs 3d | F2-2 | Cs14 | 1 | CsH | +0.36 ± 0.05 | +0.35 | no |
| Cs 3d | F2-2 | Cs15 | 1 | CsH | -0.18 ± 0.05 | -0.07 | no |
| Cs 3d | F2-2 | Cs16 | 1 | CsH | +0.30 ± 0.05 | +0.41 | no |
| Cs 3d | Cs3CoH6 | Cs1 | 2 | CsH | +0.24 ± 0.04 | +0.48 | yes |
| Cs 3d | Cs3CoH6 | Cs2 | 1 | CsH | +0.75 ± 0.13 | +1.02 | yes |
| Cs 3d | Cs5Fe2H15 | Cs1 | 1 | CsH | +1.31 ± 0.04 | +1.40 | yes |
| Cs 3d | Cs5Fe2H15 | Cs2 | 1 | CsH | +1.43 ± 0.08 | +1.42 | yes |
| Cs 3d | Cs5Fe2H15 | Cs3 | 1 | CsH | +1.14 ± 0.08 | +1.23 | no |
| Cs 3d | Cs5Fe2H15 | Cs4 | 1 | CsH | +1.87 ± 0.07 | +2.00 | yes |
| Cs 3d | Cs5Fe2H15 | Cs5 | 1 | CsH | +0.57 ± 0.07 | +0.72 | yes |
| Cs 3d | CsGaH4 | Cs1 | 4 | CsH | -2.08 ± 0.01 | -2.31 | yes |

Where a hole closes the gap in one of two crystals that are compared, that crystal's correction for images is added to the ± of that line's shifts and spacings, and where it does in both, the difference between their corrections is.

The spacing of two elements' lines needs no valence top, and no correction for images while both holes stay compact, so its change from a competing phase is the surer mark. Its error bar is how much the same change, taken from the depths alone, differs in LAK.

| Lines | Phase | Competing phase | Difference of the mean sums (eV) | The same in the competing phase (eV) | Change (eV) |
| --- | --- | --- | --- | --- | --- |
| Cs 3d − Fe 2p | F2-1 | Cs5Fe2H15 | 434.286 | 434.433 | -0.15 ± 0.05 |
| Cs 3d − Fe 2p | F2-2 | Cs5Fe2H15 | 434.173 | 434.433 | -0.26 ± 0.05 |
| Cs 3d − Co 2p | F2-1 | Cs3CoH6 | 493.403 | 493.970 | -0.57 ± 0.01 |
| Cs 3d − Co 2p | F2-2 | Cs3CoH6 | 493.333 | 493.970 | -0.64 ± 0.01 |
| Cs 3d − Ga 2p | F2-1 | CsGaH4 | 345.428 | 345.747 | -0.32 ± 0.01 |
| Cs 3d − Ga 2p | F2-2 | CsGaH4 | 345.261 | 345.747 | -0.49 ± 0.01 |

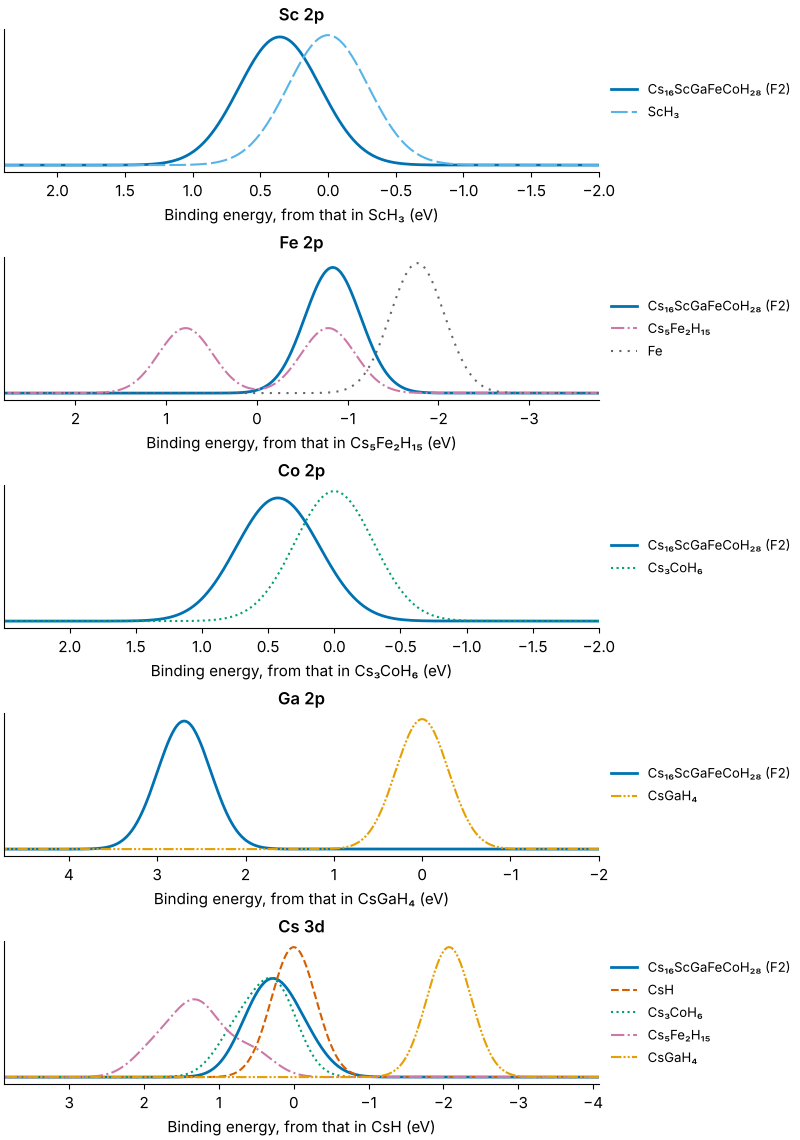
The core-level photoemission lines of Cs16ScGaFeCoH28 (F2) and of its competing phases, with a core hole, in r²SCAN+U (with no U in Cs5Fe2H15 and Fe). Each crystal's energies are counted from its own valence top, or Fermi level if it has no gap, so unless both are metals, an offset between two crystals' lines includes the difference between those zeros. Each panel's zero is the mean line of the phase that its axis names. Lines are drawn 0.7 eV wide, without spin–orbit partners or satellites.

Each is the whole time from the start to the converged result. Like runs can differ several times over from one machine to another.

```
```

## Valence photoemission of Cs16ScGaFeCoH28, polymorph F2

An X-ray ejects a valence electron from close to a nucleus, where its orbital is much as in the free atom. So the spectrum is the density of filled states, with each element's s, p, d and f parts weighted by that atomic shell's cross-section: I(E) = Σ (σ/s) × D(E), with s the share that is explained below. The weights fall at different rates as the photons harden, so two photon energies tell the orbitals apart.

The states are from r²SCAN+U, at a cutoff of 500 eV, on the structure that r²SCAN+rVV10 relaxed, and are repeated in LAK, a meta-GGA of another design, for an error bar. Their energies are Kohn–Sham levels, which put localised bands at too small a binding energy. Spin–orbit splitting, satellites, lifetimes and the angle of emission are left out. Spectra are broadened to 0.6 eV at half height.

A cross-section is for a whole electron, while D(E) counts only the part of each state that lies inside the atoms' spheres. So each cross-section is divided by the share of the free atom's orbital that lies inside the same sphere. That is rough where the share is small, as for a cation's empty outer shells.

Nothing bound by more than 34 eV is shown.

Orderings of polymorph F2: F2-1, P1, 48 atoms, standing for orderings with 64% of the polymorph's weight at 300 K; F2-2, P1, 48 atoms, standing for orderings with 36% of the polymorph's weight at 300 K. Taken as metals: Fe.

Spins in F2-1 are parallel (ferromagnetic), as relaxed, which need not be the lowest order; in F2-2 are parallel (ferromagnetic), as relaxed, which need not be the lowest order; in Fe are parallel (ferromagnetic), as relaxed, which need not be the lowest order. U − J is 1.5 eV on Fe (set by HSE06's moment), in r²SCAN and LAK alike. The orbitals' filling isn't controlled, so a shell that can be filled in several ways need not be in the lowest, or in the same one in every run. There is no Hubbard U in Cs5Fe2H15 and Fe, since metals and phases without spin get none, so a comparison between a phase with it and one without mixes two methods, which ± leaves out.

For reference, CsH, Cs3CoH6, Cs5Fe2H15, CsGaH4, ScH3 and Fe are relaxed in the same way and put through the same calculation, but for the U. They made up the lowest mixture of competing phases at 0 K in the learned potential of the structure search. DFT may favour another mixture, so a sample that split could hold other phases, with other spectra.

The cross-sections are calculated for free atoms in their ground configurations, in the Hartree–Fock–Slater model, without relativity. For each electron of a shell l they are σ = (4π²αω/3)[l R(l − 1)² + (l + 1) R(l + 1)²]/(2l + 1), with R the radial dipole integral to the continuum. Each orbital is given the cross-section of the element's outermost shell of that kind. Where the filled s or p shell beneath is in the valence too, states within 6 eV of that deep band's peak are given the deep shell's cross-section instead. A d or f part with no such shell in the valence is mostly the neighbours' tails, and gets no weight.

| Shell | Level in the free atom (eV) | Barns per electron at 1.5 keV | Barns per electron at 6 keV | Radius set for the sphere (Å) | Share inside it |
| --- | --- | --- | --- | --- | --- |
| H 1s | -13.6 | 2.94 | 0.0263 | 0.6 | 0.396 |
| Sc 4s | -5.9 | 209 | 8.92 | 1.45 | 0.264 |
| Sc 4p | -3.3 | 49.7 | 0.668 | 1.45 | 0.0837 |
| Sc 3p | -39.2 | 1440 | 19 | 1.45 | 0.995 |
| Sc 3d | -7.2 | 56.9 | 0.169 | 1.45 | 0.907 |
| Fe 4s | -7.4 | 330 | 16.4 | 1.32 | 0.387 |
| Fe 4p | -3.6 | 87.4 | 1.55 | 1.32 | 0.124 |
| Fe 3d | -13.1 | 379 | 1.48 | 1.32 | 0.974 |
| Co 4s | -7.7 | 350 | 17.8 | 1.26 | 0.376 |
| Co 4p | -3.7 | 93.3 | 1.74 | 1.26 | 0.116 |
| Co 3d | -14.2 | 506 | 2.09 | 1.26 | 0.975 |
| Ga 4s | -11.4 | 585 | 32.7 | 1.22 | 0.576 |
| Ga 4p | -4.9 | 236 | 5.33 | 1.22 | 0.267 |
| Ga 3d | -27.8 | 1440 | 7.24 | 1.22 | 0.994 |
| Cs 6s | -3.6 | 82.7 | 5.76 | 1.45 | 0.0378 |
| Cs 5s | -28.9 | 1290 | 89.7 | 1.45 | 0.938 |
| Cs 6p | -2.4 | 39.5 | 1.93 | 1.45 | 0.0165 |
| Cs 5p | -17.1 | 1140 | 55.5 | 1.45 | 0.856 |
| Cs 5d | -2.4 | 231 | 3.8 | 1.45 | 0.261 |
| H 2p | -3.4 | 0.000827 | 0.00000186 | 0.6 | 0.00616 |

### Cs16ScGaFeCoH28, polymorph F2, ordering F2-1

In r²SCAN+U, on a 3×3×3 mesh, the highest filled level is at 1.3750 eV. The settings and the last cycles are below, and then, as a sample of VASP's projections, those of the highest filled band of spin up at the first k-point. The atoms are 28 H, 1 Sc, 1 Fe, 1 Co, 1 Ga, 16 Cs, in that order.

```
ENCUT = 500
ISMEAR = 0
SIGMA = 0.03
ISPIN = 2
LDAU = True
LDAUL = -1 -1 2 -1 -1 -1
LDAUU = 0.0 0.0 1.5 0.0 0.0 0.0
METAGGA = R2SCAN
LORBIT = 1
RWIGS = 0.6 1.45 1.32 1.26 1.22 1.45

       N       E                     dE             d eps       ncg     rms          rms(c)
DAV:  25    -0.590246004983E+03   -0.68030E-04   -0.46425E-04  9120   0.123E-01    0.245E-02
DAV:  26    -0.590246042479E+03   -0.37497E-04   -0.16081E-04  8608   0.897E-02
   1 F= -.59024604E+03 E0= -.59024604E+03  d E =-.102461E-19  mag=     0.9999

band   115 # energy    1.00476773 # occ.  1.00000000
ion      s     py     pz     px    dxy    dyz    dz2    dxz  x2-y2  fy3x2   fxyz   fyz2    fz3   fxz2   fzx2    fx3    tot
    1  0.000  0.000  0.000  0.000  0.000  0.000  0.000  0.000  0.000  0.000  0.000  0.000  0.000  0.000  0.000  0.000  0.000
    2  0.000  0.000  0.000  0.000  0.000  0.000  0.000  0.000  0.000  0.000  0.000  0.000  0.000  0.000  0.000  0.000  0.000
    3  0.001  0.000  0.000  0.000  0.000  0.000  0.000  0.000  0.000  0.000  0.000  0.000  0.000  0.000  0.000  0.000  0.001
    4  0.000  0.000  0.000  0.000  0.000  0.000  0.000  0.000  0.000  0.000  0.000  0.000  0.000  0.000  0.000  0.000  0.000
    5  0.000  0.000  0.000  0.000  0.000  0.000  0.000  0.000  0.000  0.000  0.000  0.000  0.000  0.000  0.000  0.000  0.000
    6  0.000  0.000  0.000  0.000  0.000  0.000  0.000  0.000  0.000  0.000  0.000  0.000  0.000  0.000  0.000  0.000  0.000
    7  0.000  0.000  0.000  0.000  0.000  0.000  0.000  0.000  0.000  0.000  0.000  0.000  0.000  0.000  0.000  0.000  0.000
    8  0.000  0.000  0.000  0.000  0.000  0.000  0.000  0.000  0.000  0.000  0.000  0.000  0.000  0.000  0.000  0.000  0.000
    9  0.000  0.000  0.000  0.000  0.000  0.000  0.000  0.000  0.000  0.000  0.000  0.000  0.000  0.000  0.000  0.000  0.000
   10  0.000  0.000  0.000  0.000  0.000  0.000  0.000  0.000  0.000  0.000  0.000  0.000  0.000  0.000  0.000  0.000  0.000
   11  0.000  0.000  0.000  0.000  0.000  0.000  0.000  0.000  0.000  0.000  0.000  0.000  0.000  0.000  0.000  0.000  0.001
   12  0.000  0.000  0.000  0.000  0.000  0.000  0.000  0.000  0.000  0.000  0.000  0.000  0.000  0.000  0.000  0.000  0.000
   13  0.014  0.000  0.000  0.000  0.000  0.000  0.000  0.000  0.000  0.000  0.000  0.000  0.000  0.000  0.000  0.000  0.014
   14  0.001  0.000  0.000  0.000  0.000  0.000  0.000  0.000  0.000  0.000  0.000  0.000  0.000  0.000  0.000  0.000  0.001
   15  0.001  0.000  0.000  0.001  0.000  0.000  0.000  0.000  0.000  0.000  0.000  0.000  0.000  0.000  0.000  0.000  0.002
   16  0.000  0.000  0.000  0.000  0.000  0.000  0.000  0.000  0.000  0.000  0.000  0.000  0.000  0.000  0.000  0.000  0.000
   17  0.000  0.000  0.000  0.000  0.000  0.000  0.000  0.000  0.000  0.000  0.000  0.000  0.000  0.000  0.000  0.000  0.000
   18  0.002  0.000  0.000  0.000  0.000  0.000  0.000  0.000  0.000  0.000  0.000  0.000  0.000  0.000  0.000  0.000  0.002
   19  0.000  0.000  0.000  0.000  0.000  0.000  0.000  0.000  0.000  0.000  0.000  0.000  0.000  0.000  0.000  0.000  0.000
   20  0.000  0.000  0.001  0.000  0.000  0.000  0.000  0.000  0.000  0.000  0.000  0.000  0.000  0.000  0.000  0.000  0.002
   21  0.000  0.000  0.000  0.000  0.000  0.000  0.000  0.000  0.000  0.000  0.000  0.000  0.000  0.000  0.000  0.000  0.000
   22  0.001  0.000  0.000  0.000  0.000  0.000  0.000  0.000  0.000  0.000  0.000  0.000  0.000  0.000  0.000  0.000  0.001
   23  0.000  0.000  0.000  0.000  0.000  0.000  0.000  0.000  0.000  0.000  0.000  0.000  0.000  0.000  0.000  0.000  0.000
   24  0.000  0.000  0.000  0.001  0.000  0.000  0.000  0.000  0.000  0.000  0.000  0.000  0.000  0.000  0.000  0.000  0.001
   25  0.000  0.000  0.000  0.000  0.000  0.000  0.000  0.000  0.000  0.000  0.000  0.000  0.000  0.000  0.000  0.000  0.000
   26  0.000  0.000  0.001  0.000  0.000  0.000  0.000  0.000  0.000  0.000  0.000  0.000  0.000  0.000  0.000  0.000  0.002
   27  0.010  0.000  0.000  0.000  0.000  0.000  0.000  0.000  0.000  0.000  0.000  0.000  0.000  0.000  0.000  0.000  0.010
   28  0.001  0.000  0.000  0.000  0.000  0.000  0.000  0.000  0.000  0.000  0.000  0.000  0.000  0.000  0.000  0.000  0.001
   29  0.000  0.000  0.000  0.000  0.002  0.001  0.000  0.000  0.000  0.000  0.000  0.000  0.000  0.000  0.000  0.000  0.003
   30  0.000  0.000  0.000  0.000  0.000  0.000  0.000  0.000  0.000  0.000  0.000  0.000  0.000  0.000  0.000  0.000  0.001
   31  0.000  0.000  0.000  0.000  0.220  0.019  0.207  0.295  0.022  0.000  0.000  0.000  0.000  0.000  0.000  0.000  0.763
   32  0.000  0.000  0.000  0.000  0.000  0.000  0.000  0.000  0.000  0.000  0.000  0.000  0.000  0.000  0.000  0.000  0.000
   33  0.000  0.000  0.000  0.000  0.000  0.000  0.000  0.000  0.000  0.000  0.000  0.000  0.000  0.000  0.000  0.000  0.001
   34  0.000  0.000  0.000  0.001  0.000  0.000  0.000  0.000  0.000  0.000  0.000  0.000  0.000  0.000  0.000  0.000  0.001
   35  0.000  0.000  0.000  0.000  0.000  0.000  0.000  0.000  0.000  0.000  0.000  0.000  0.000  0.000  0.000  0.000  0.000
   36  0.000  0.000  0.000  0.000  0.000  0.000  0.000  0.000  0.000  0.000  0.000  0.000  0.000  0.000  0.000  0.000  0.000
   37  0.000  0.000  0.000  0.001  0.000  0.000  0.000  0.000  0.000  0.000  0.000  0.000  0.000  0.000  0.000  0.000  0.003
   38  0.000  0.000  0.000  0.000  0.000  0.000  0.000  0.000  0.000  0.000  0.000  0.000  0.000  0.000  0.000  0.000  0.001
   39  0.000  0.002  0.000  0.000  0.000  0.000  0.000  0.000  0.000  0.000  0.000  0.000  0.000  0.000  0.000  0.000  0.003
   40  0.000  0.000  0.000  0.001  0.000  0.000  0.000  0.000  0.000  0.000  0.000  0.000  0.000  0.000  0.000  0.000  0.002
   41  0.000  0.001  0.000  0.000  0.000  0.000  0.000  0.000  0.000  0.000  0.000  0.000  0.000  0.000  0.000  0.000  0.002
   42  0.000  0.000  0.000  0.000  0.000  0.000  0.000  0.000  0.000  0.000  0.000  0.000  0.000  0.000  0.000  0.000  0.000
   43  0.000  0.000  0.001  0.000  0.000  0.000  0.000  0.000  0.000  0.000  0.000  0.000  0.000  0.000  0.000  0.000  0.001
   44  0.000  0.000  0.000  0.000  0.000  0.000  0.000  0.000  0.000  0.000  0.000  0.000  0.000  0.000  0.000  0.000  0.000
   45  0.000  0.000  0.001  0.000  0.000  0.000  0.000  0.000  0.000  0.000  0.000  0.000  0.000  0.000  0.000  0.000  0.001
   46  0.000  0.000  0.000  0.000  0.000  0.000  0.000  0.000  0.000  0.000  0.000  0.000  0.000  0.000  0.000  0.000  0.000
   47  0.000  0.003  0.000  0.000  0.000  0.000  0.000  0.000  0.000  0.000  0.000  0.000  0.000  0.000  0.000  0.000  0.004
   48  0.000  0.000  0.000  0.000  0.000  0.000  0.000  0.000  0.000  0.000  0.000  0.000  0.000  0.000  0.000  0.000  0.000
tot    0.034  0.008  0.006  0.006  0.222  0.021  0.209  0.296  0.023  0.000  0.000  0.000  0.000  0.000  0.000  0.000  0.825
```

In LAK+U, on a 3×3×3 mesh, the highest filled level is at 1.3224 eV. The settings and the last cycles are below, and then, as a sample of VASP's projections, those of the highest filled band of spin up at the first k-point. The atoms are 28 H, 1 Sc, 1 Fe, 1 Co, 1 Ga, 16 Cs, in that order.

```
ENCUT = 500
ISMEAR = 0
SIGMA = 0.03
ISPIN = 2
LDAU = True
LDAUL = -1 -1 2 -1 -1 -1
LDAUU = 0.0 0.0 1.5 0.0 0.0 0.0
METAGGA = LAK
LORBIT = 1
RWIGS = 0.6 1.45 1.32 1.26 1.22 1.45

       N       E                     dE             d eps       ncg     rms          rms(c)
DAV:  33     0.467530942385E+03   -0.14535E-04   -0.49018E-04  8536   0.120E-01    0.147E-02
DAV:  34     0.467530924253E+03   -0.18131E-04   -0.30234E-04  7968   0.103E-01
   1 F= 0.46753092E+03 E0= 0.46753092E+03  d E =-.603334E-14  mag=     0.9999

band   115 # energy    0.99671163 # occ.  1.00000000
ion      s     py     pz     px    dxy    dyz    dz2    dxz  x2-y2  fy3x2   fxyz   fyz2    fz3   fxz2   fzx2    fx3    tot
    1  0.000  0.000  0.000  0.000  0.000  0.000  0.000  0.000  0.000  0.000  0.000  0.000  0.000  0.000  0.000  0.000  0.000
    2  0.000  0.000  0.000  0.000  0.000  0.000  0.000  0.000  0.000  0.000  0.000  0.000  0.000  0.000  0.000  0.000  0.000
    3  0.012  0.000  0.000  0.000  0.000  0.000  0.000  0.000  0.000  0.000  0.000  0.000  0.000  0.000  0.000  0.000  0.012
    4  0.001  0.000  0.000  0.000  0.000  0.000  0.000  0.000  0.000  0.000  0.000  0.000  0.000  0.000  0.000  0.000  0.001
    5  0.000  0.000  0.000  0.000  0.000  0.000  0.000  0.000  0.000  0.000  0.000  0.000  0.000  0.000  0.000  0.000  0.000
    6  0.000  0.000  0.000  0.000  0.000  0.000  0.000  0.000  0.000  0.000  0.000  0.000  0.000  0.000  0.000  0.000  0.000
    7  0.000  0.000  0.000  0.000  0.000  0.000  0.000  0.000  0.000  0.000  0.000  0.000  0.000  0.000  0.000  0.000  0.000
    8  0.001  0.000  0.000  0.000  0.000  0.000  0.000  0.000  0.000  0.000  0.000  0.000  0.000  0.000  0.000  0.000  0.001
    9  0.002  0.000  0.000  0.000  0.000  0.000  0.000  0.000  0.000  0.000  0.000  0.000  0.000  0.000  0.000  0.000  0.002
   10  0.000  0.000  0.000  0.000  0.000  0.000  0.000  0.000  0.000  0.000  0.000  0.000  0.000  0.000  0.000  0.000  0.000
   11  0.000  0.000  0.000  0.000  0.000  0.000  0.000  0.000  0.000  0.000  0.000  0.000  0.000  0.000  0.000  0.000  0.000
   12  0.000  0.000  0.000  0.000  0.000  0.000  0.000  0.000  0.000  0.000  0.000  0.000  0.000  0.000  0.000  0.000  0.000
   13  0.142  0.000  0.000  0.000  0.000  0.000  0.000  0.000  0.000  0.000  0.000  0.000  0.000  0.000  0.000  0.000  0.142
   14  0.000  0.000  0.000  0.000  0.000  0.000  0.000  0.000  0.000  0.000  0.000  0.000  0.000  0.000  0.000  0.000  0.000
   15  0.000  0.000  0.000  0.000  0.000  0.000  0.000  0.000  0.000  0.000  0.000  0.000  0.000  0.000  0.000  0.000  0.000
   16  0.000  0.000  0.000  0.000  0.000  0.000  0.000  0.000  0.000  0.000  0.000  0.000  0.000  0.000  0.000  0.000  0.000
   17  0.000  0.000  0.000  0.000  0.000  0.000  0.000  0.000  0.000  0.000  0.000  0.000  0.000  0.000  0.000  0.000  0.000
   18  0.000  0.000  0.000  0.000  0.000  0.000  0.000  0.000  0.000  0.000  0.000  0.000  0.000  0.000  0.000  0.000  0.000
   19  0.000  0.000  0.000  0.000  0.000  0.000  0.000  0.000  0.000  0.000  0.000  0.000  0.000  0.000  0.000  0.000  0.000
   20  0.000  0.000  0.000  0.000  0.000  0.000  0.000  0.000  0.000  0.000  0.000  0.000  0.000  0.000  0.000  0.000  0.000
   21  0.000  0.000  0.000  0.000  0.000  0.000  0.000  0.000  0.000  0.000  0.000  0.000  0.000  0.000  0.000  0.000  0.000
   22  0.001  0.000  0.000  0.000  0.000  0.000  0.000  0.000  0.000  0.000  0.000  0.000  0.000  0.000  0.000  0.000  0.001
   23  0.000  0.000  0.000  0.000  0.000  0.000  0.000  0.000  0.000  0.000  0.000  0.000  0.000  0.000  0.000  0.000  0.000
   24  0.000  0.000  0.000  0.000  0.000  0.000  0.000  0.000  0.000  0.000  0.000  0.000  0.000  0.000  0.000  0.000  0.000
   25  0.000  0.000  0.000  0.000  0.000  0.000  0.000  0.000  0.000  0.000  0.000  0.000  0.000  0.000  0.000  0.000  0.000
   26  0.000  0.000  0.000  0.000  0.000  0.000  0.000  0.000  0.000  0.000  0.000  0.000  0.000  0.000  0.000  0.000  0.000
   27  0.081  0.000  0.000  0.000  0.000  0.000  0.000  0.000  0.000  0.000  0.000  0.000  0.000  0.000  0.000  0.000  0.081
   28  0.000  0.000  0.000  0.000  0.000  0.000  0.000  0.000  0.000  0.000  0.000  0.000  0.000  0.000  0.000  0.000  0.000
   29  0.000  0.000  0.000  0.000  0.000  0.000  0.000  0.000  0.000  0.000  0.000  0.000  0.000  0.000  0.000  0.000  0.000
   30  0.000  0.000  0.000  0.000  0.000  0.000  0.000  0.000  0.000  0.000  0.000  0.000  0.000  0.000  0.000  0.000  0.001
   31  0.000  0.000  0.000  0.000  0.003  0.000  0.000  0.003  0.000  0.000  0.000  0.000  0.000  0.000  0.000  0.000  0.007
   32  0.000  0.001  0.000  0.000  0.000  0.000  0.000  0.000  0.000  0.000  0.000  0.000  0.000  0.000  0.000  0.000  0.001
   33  0.000  0.000  0.000  0.001  0.000  0.000  0.000  0.000  0.000  0.000  0.000  0.000  0.000  0.000  0.000  0.000  0.003
   34  0.000  0.000  0.000  0.000  0.000  0.000  0.000  0.000  0.000  0.000  0.000  0.000  0.000  0.000  0.000  0.000  0.000
   35  0.000  0.000  0.000  0.000  0.000  0.000  0.000  0.000  0.000  0.000  0.000  0.000  0.000  0.000  0.000  0.000  0.000
   36  0.000  0.000  0.000  0.000  0.000  0.000  0.000  0.000  0.000  0.000  0.000  0.000  0.000  0.000  0.000  0.000  0.000
   37  0.000  0.000  0.000  0.000  0.000  0.000  0.000  0.000  0.000  0.000  0.000  0.000  0.000  0.000  0.000  0.000  0.000
   38  0.001  0.000  0.003  0.000  0.000  0.000  0.001  0.000  0.000  0.000  0.000  0.000  0.000  0.000  0.000  0.000  0.005
   39  0.000  0.019  0.000  0.003  0.000  0.001  0.000  0.000  0.000  0.000  0.000  0.000  0.000  0.000  0.000  0.000  0.025
   40  0.001  0.000  0.003  0.002  0.000  0.000  0.001  0.002  0.000  0.000  0.000  0.000  0.000  0.000  0.000  0.000  0.010
   41  0.001  0.001  0.001  0.006  0.000  0.000  0.000  0.000  0.001  0.000  0.000  0.000  0.000  0.000  0.000  0.000  0.011
   42  0.000  0.000  0.000  0.000  0.000  0.000  0.000  0.000  0.000  0.000  0.000  0.000  0.000  0.000  0.000  0.000  0.001
   43  0.000  0.000  0.000  0.000  0.000  0.000  0.000  0.000  0.000  0.000  0.000  0.000  0.000  0.000  0.000  0.000  0.000
   44  0.000  0.000  0.000  0.000  0.000  0.000  0.000  0.000  0.000  0.000  0.000  0.000  0.000  0.000  0.000  0.000  0.001
   45  0.001  0.000  0.008  0.000  0.000  0.000  0.003  0.000  0.000  0.000  0.000  0.000  0.000  0.000  0.000  0.000  0.012
   46  0.000  0.000  0.001  0.001  0.000  0.000  0.000  0.000  0.000  0.000  0.000  0.000  0.000  0.000  0.000  0.000  0.002
   47  0.000  0.019  0.000  0.002  0.000  0.001  0.000  0.000  0.000  0.000  0.000  0.000  0.000  0.000  0.000  0.000  0.023
   48  0.001  0.000  0.002  0.000  0.000  0.000  0.001  0.000  0.000  0.000  0.000  0.000  0.000  0.000  0.000  0.000  0.004
tot    0.246  0.040  0.017  0.017  0.006  0.002  0.007  0.006  0.003  0.001  0.000  0.000  0.001  0.000  0.000  0.001  0.347
```

The filled states of r²SCAN+U, per eV and atom, summed from VASP's projections with a Gaussian of standard deviation 0.15 eV, and the two spectra in barns per eV and atom, are below. Rows with next to no filled states are left out.

| Binding energy (eV) | H s | Sc s | Sc p | Sc d | Fe s | Fe p | Fe d | Co s | Co p | Co d | Ga s | Ga p | Ga d | Cs s | Cs p | Cs d | At 1.5 keV | At 6 keV |
| --- | --- | --- | --- | --- | --- | --- | --- | --- | --- | --- | --- | --- | --- | --- | --- | --- | --- | --- |
| -0.4 | 0.000 | 0.000 | 0.000 | 0.000 | 0.000 | 0.000 | 0.001 | 0.000 | 0.000 | 0.000 | 0.000 | 0.000 | 0.000 | 0.000 | 0.000 | 0.000 | 4.73 | 0.0313 |
| -0.2 | 0.000 | 0.000 | 0.000 | 0.000 | 0.000 | 0.000 | 0.020 | 0.000 | 0.000 | 0.000 | 0.000 | 0.000 | 0.000 | 0.000 | 0.000 | 0.000 | 17.3 | 0.138 |
| 0.0 | 0.002 | 0.000 | 0.000 | 0.001 | 0.000 | 0.000 | 0.071 | 0.000 | 0.000 | 0.007 | 0.000 | 0.000 | 0.000 | 0.000 | 0.001 | 0.000 | 45.5 | 0.48 |
| 0.2 | 0.014 | 0.000 | 0.000 | 0.002 | 0.000 | 0.000 | 0.061 | 0.000 | 0.000 | 0.087 | 0.000 | 0.000 | 0.000 | 0.000 | 0.004 | 0.001 | 90.8 | 1.28 |
| 0.4 | 0.061 | 0.000 | 0.000 | 0.002 | 0.000 | 0.000 | 0.015 | 0.000 | 0.000 | 0.216 | 0.000 | 0.000 | 0.000 | 0.001 | 0.016 | 0.005 | 135 | 2.46 |
| 0.6 | 0.116 | 0.000 | 0.001 | 0.002 | 0.000 | 0.000 | 0.016 | 0.000 | 0.000 | 0.163 | 0.000 | 0.000 | 0.000 | 0.003 | 0.026 | 0.009 | 150 | 3.4 |
| 0.8 | 0.134 | 0.000 | 0.000 | 0.002 | 0.000 | 0.001 | 0.064 | 0.000 | 0.000 | 0.058 | 0.000 | 0.000 | 0.000 | 0.004 | 0.026 | 0.012 | 130 | 3.5 |
| 1.0 | 0.099 | 0.000 | 0.000 | 0.001 | 0.000 | 0.000 | 0.076 | 0.000 | 0.000 | 0.007 | 0.000 | 0.000 | 0.000 | 0.004 | 0.018 | 0.009 | 90.7 | 2.73 |
| 1.2 | 0.044 | 0.000 | 0.000 | 0.001 | 0.000 | 0.000 | 0.025 | 0.000 | 0.000 | 0.001 | 0.000 | 0.000 | 0.000 | 0.002 | 0.007 | 0.004 | 50.2 | 1.64 |
| 1.4 | 0.014 | 0.000 | 0.000 | 0.002 | 0.000 | 0.001 | 0.002 | 0.000 | 0.000 | 0.000 | 0.000 | 0.000 | 0.000 | 0.001 | 0.002 | 0.001 | 27.5 | 0.943 |
| 1.6 | 0.040 | 0.000 | 0.002 | 0.013 | 0.000 | 0.005 | 0.004 | 0.000 | 0.001 | 0.001 | 0.000 | 0.000 | 0.000 | 0.001 | 0.004 | 0.001 | 30.8 | 0.991 |
| 1.8 | 0.089 | 0.000 | 0.005 | 0.023 | 0.000 | 0.011 | 0.013 | 0.000 | 0.006 | 0.003 | 0.000 | 0.000 | 0.000 | 0.001 | 0.009 | 0.003 | 50.9 | 1.51 |
| 2.0 | 0.104 | 0.000 | 0.004 | 0.012 | 0.000 | 0.014 | 0.031 | 0.000 | 0.018 | 0.010 | 0.000 | 0.000 | 0.000 | 0.002 | 0.012 | 0.003 | 69 | 1.92 |
| 2.2 | 0.100 | 0.000 | 0.004 | 0.006 | 0.000 | 0.015 | 0.051 | 0.000 | 0.020 | 0.011 | 0.000 | 0.000 | 0.000 | 0.002 | 0.011 | 0.003 | 67.1 | 1.76 |
| 2.4 | 0.039 | 0.000 | 0.002 | 0.002 | 0.000 | 0.007 | 0.029 | 0.000 | 0.007 | 0.003 | 0.000 | 0.000 | 0.000 | 0.001 | 0.004 | 0.001 | 44.8 | 1.11 |
| 2.6 | 0.007 | 0.000 | 0.000 | 0.001 | 0.000 | 0.001 | 0.006 | 0.000 | 0.001 | 0.001 | 0.000 | 0.000 | 0.000 | 0.000 | 0.001 | 0.000 | 27.8 | 0.623 |
| 2.8 | 0.028 | 0.002 | 0.000 | 0.003 | 0.001 | 0.002 | 0.019 | 0.000 | 0.002 | 0.007 | 0.000 | 0.000 | 0.000 | 0.000 | 0.003 | 0.000 | 37 | 0.709 |
| 3.0 | 0.082 | 0.005 | 0.001 | 0.007 | 0.001 | 0.005 | 0.050 | 0.001 | 0.004 | 0.030 | 0.000 | 0.006 | 0.001 | 0.001 | 0.007 | 0.001 | 65.9 | 1.16 |
| 3.2 | 0.134 | 0.003 | 0.002 | 0.008 | 0.001 | 0.003 | 0.052 | 0.000 | 0.003 | 0.067 | 0.000 | 0.028 | 0.005 | 0.001 | 0.010 | 0.002 | 87.7 | 1.5 |
| 3.4 | 0.123 | 0.000 | 0.002 | 0.006 | 0.000 | 0.001 | 0.027 | 0.000 | 0.002 | 0.058 | 0.000 | 0.035 | 0.006 | 0.001 | 0.010 | 0.002 | 78 | 1.35 |
| 3.6 | 0.038 | 0.000 | 0.001 | 0.002 | 0.000 | 0.000 | 0.007 | 0.000 | 0.001 | 0.016 | 0.000 | 0.011 | 0.002 | 0.000 | 0.003 | 0.000 | 43.8 | 0.776 |
| 3.8 | 0.003 | 0.000 | 0.000 | 0.000 | 0.000 | 0.000 | 0.001 | 0.000 | 0.000 | 0.001 | 0.000 | 0.001 | 0.000 | 0.000 | 0.000 | 0.000 | 14.8 | 0.27 |
| 4.8 | 0.000 | 0.000 | 0.000 | 0.000 | 0.000 | 0.000 | 0.000 | 0.000 | 0.000 | 0.000 | 0.000 | 0.000 | 0.000 | 0.000 | 0.000 | 0.000 | 4.34 | 0.206 |
| 5.0 | 0.007 | 0.000 | 0.001 | 0.000 | 0.004 | 0.000 | 0.000 | 0.002 | 0.000 | 0.000 | 0.000 | 0.000 | 0.000 | 0.000 | 0.002 | 0.000 | 12.8 | 0.608 |
| 5.2 | 0.024 | 0.000 | 0.002 | 0.001 | 0.014 | 0.000 | 0.000 | 0.007 | 0.000 | 0.000 | 0.000 | 0.000 | 0.000 | 0.000 | 0.008 | 0.000 | 22.1 | 1.05 |
| 5.4 | 0.018 | 0.001 | 0.001 | 0.001 | 0.010 | 0.000 | 0.000 | 0.006 | 0.000 | 0.000 | 0.000 | 0.000 | 0.000 | 0.000 | 0.006 | 0.000 | 26.6 | 1.27 |
| 5.6 | 0.019 | 0.003 | 0.000 | 0.001 | 0.005 | 0.000 | 0.000 | 0.010 | 0.000 | 0.000 | 0.000 | 0.000 | 0.000 | 0.000 | 0.009 | 0.000 | 27.7 | 1.33 |
| 5.8 | 0.021 | 0.004 | 0.000 | 0.001 | 0.005 | 0.000 | 0.000 | 0.012 | 0.000 | 0.000 | 0.000 | 0.000 | 0.000 | 0.000 | 0.010 | 0.000 | 23.5 | 1.13 |
| 6.0 | 0.005 | 0.001 | 0.000 | 0.000 | 0.001 | 0.000 | 0.000 | 0.003 | 0.000 | 0.000 | 0.000 | 0.000 | 0.000 | 0.000 | 0.002 | 0.000 | 12.9 | 0.621 |
| 7.2 | 0.001 | 0.000 | 0.000 | 0.000 | 0.000 | 0.000 | 0.000 | 0.000 | 0.000 | 0.000 | 0.001 | 0.000 | 0.000 | 0.000 | 0.001 | 0.000 | 11.9 | 0.618 |
| 7.4 | 0.007 | 0.000 | 0.000 | 0.000 | 0.000 | 0.000 | 0.000 | 0.000 | 0.000 | 0.000 | 0.013 | 0.000 | 0.000 | 0.000 | 0.011 | 0.000 | 31.9 | 1.65 |
| 7.6 | 0.015 | 0.000 | 0.000 | 0.000 | 0.000 | 0.000 | 0.000 | 0.000 | 0.000 | 0.000 | 0.029 | 0.000 | 0.000 | 0.000 | 0.025 | 0.000 | 67.3 | 3.4 |
| 7.8 | 0.005 | 0.000 | 0.000 | 0.000 | 0.000 | 0.000 | 0.000 | 0.000 | 0.000 | 0.000 | 0.011 | 0.000 | 0.000 | 0.000 | 0.031 | 0.000 | 175 | 8.59 |
| 8.0 | 0.001 | 0.000 | 0.000 | 0.000 | 0.000 | 0.000 | 0.000 | 0.000 | 0.000 | 0.000 | 0.001 | 0.000 | 0.000 | 0.000 | 0.221 | 0.000 | 464 | 22.6 |
| 8.2 | 0.001 | 0.000 | 0.000 | 0.000 | 0.000 | 0.000 | 0.000 | 0.000 | 0.000 | 0.000 | 0.001 | 0.000 | 0.000 | 0.000 | 0.730 | 0.000 | 918 | 44.7 |
| 8.4 | 0.002 | 0.000 | 0.000 | 0.000 | 0.000 | 0.000 | 0.000 | 0.000 | 0.000 | 0.000 | 0.001 | 0.000 | 0.000 | 0.000 | 1.130 | 0.000 | 1320 | 64.4 |
| 8.6 | 0.003 | 0.000 | 0.000 | 0.000 | 0.000 | 0.000 | 0.000 | 0.000 | 0.000 | 0.000 | 0.001 | 0.000 | 0.000 | 0.000 | 1.187 | 0.000 | 1520 | 73.9 |
| 8.8 | 0.004 | 0.000 | 0.000 | 0.000 | 0.000 | 0.000 | 0.000 | 0.000 | 0.000 | 0.000 | 0.002 | 0.000 | 0.000 | 0.000 | 1.197 | 0.000 | 1530 | 74.8 |
| 9.0 | 0.005 | 0.000 | 0.000 | 0.000 | 0.000 | 0.000 | 0.000 | 0.000 | 0.000 | 0.000 | 0.002 | 0.000 | 0.000 | 0.000 | 1.125 | 0.000 | 1410 | 68.8 |
| 9.2 | 0.007 | 0.000 | 0.000 | 0.000 | 0.001 | 0.000 | 0.000 | 0.001 | 0.000 | 0.000 | 0.004 | 0.000 | 0.000 | 0.000 | 0.902 | 0.000 | 1160 | 56.4 |
| 9.4 | 0.006 | 0.000 | 0.000 | 0.000 | 0.000 | 0.000 | 0.000 | 0.001 | 0.000 | 0.000 | 0.004 | 0.000 | 0.000 | 0.000 | 0.623 | 0.000 | 800 | 39 |
| 9.6 | 0.003 | 0.000 | 0.000 | 0.000 | 0.000 | 0.000 | 0.000 | 0.000 | 0.000 | 0.000 | 0.002 | 0.000 | 0.000 | 0.000 | 0.261 | 0.000 | 430 | 21 |
| 9.8 | 0.000 | 0.000 | 0.000 | 0.000 | 0.000 | 0.000 | 0.000 | 0.000 | 0.000 | 0.000 | 0.000 | 0.000 | 0.000 | 0.000 | 0.038 | 0.000 | 161 | 7.86 |
| 10.0 | 0.000 | 0.000 | 0.000 | 0.000 | 0.000 | 0.000 | 0.000 | 0.000 | 0.000 | 0.000 | 0.000 | 0.000 | 0.000 | 0.000 | 0.001 | 0.000 | 38.7 | 1.89 |
| 14.0 | 0.000 | 0.000 | 0.000 | 0.000 | 0.000 | 0.000 | 0.000 | 0.000 | 0.000 | 0.000 | 0.000 | 0.000 | 0.001 | 0.000 | 0.000 | 0.000 | 37.9 | 0.191 |
| 14.2 | 0.000 | 0.000 | 0.000 | 0.000 | 0.000 | 0.000 | 0.000 | 0.000 | 0.000 | 0.000 | 0.000 | 0.000 | 0.036 | 0.000 | 0.000 | 0.000 | 148 | 0.746 |
| 14.4 | 0.001 | 0.000 | 0.000 | 0.000 | 0.000 | 0.000 | 0.000 | 0.000 | 0.000 | 0.000 | 0.000 | 0.000 | 0.249 | 0.000 | 0.000 | 0.000 | 333 | 1.68 |
| 14.6 | 0.003 | 0.000 | 0.000 | 0.000 | 0.000 | 0.000 | 0.000 | 0.000 | 0.000 | 0.000 | 0.000 | 0.000 | 0.460 | 0.000 | 0.000 | 0.000 | 434 | 2.19 |
| 14.8 | 0.002 | 0.000 | 0.000 | 0.000 | 0.000 | 0.000 | 0.000 | 0.000 | 0.000 | 0.000 | 0.000 | 0.000 | 0.239 | 0.000 | 0.000 | 0.000 | 326 | 1.64 |
| 15.0 | 0.000 | 0.000 | 0.000 | 0.000 | 0.000 | 0.000 | 0.000 | 0.000 | 0.000 | 0.000 | 0.000 | 0.000 | 0.027 | 0.000 | 0.000 | 0.000 | 140 | 0.706 |
| 15.2 | 0.000 | 0.000 | 0.000 | 0.000 | 0.000 | 0.000 | 0.000 | 0.000 | 0.000 | 0.000 | 0.000 | 0.000 | 0.001 | 0.000 | 0.000 | 0.000 | 33.9 | 0.171 |
| 21.4 | 0.000 | 0.000 | 0.000 | 0.000 | 0.000 | 0.000 | 0.000 | 0.000 | 0.000 | 0.000 | 0.000 | 0.000 | 0.000 | 0.001 | 0.000 | 0.000 | 28.4 | 1.97 |
| 21.6 | 0.000 | 0.000 | 0.000 | 0.000 | 0.000 | 0.000 | 0.000 | 0.000 | 0.000 | 0.000 | 0.000 | 0.000 | 0.000 | 0.024 | 0.000 | 0.000 | 127 | 8.78 |
| 21.8 | 0.000 | 0.000 | 0.000 | 0.000 | 0.000 | 0.000 | 0.000 | 0.000 | 0.000 | 0.000 | 0.000 | 0.000 | 0.000 | 0.194 | 0.000 | 0.000 | 361 | 25.1 |
| 22.0 | 0.000 | 0.000 | 0.000 | 0.000 | 0.000 | 0.000 | 0.000 | 0.000 | 0.000 | 0.000 | 0.000 | 0.000 | 0.000 | 0.517 | 0.000 | 0.000 | 708 | 49.1 |
| 22.2 | 0.000 | 0.000 | 0.000 | 0.000 | 0.000 | 0.000 | 0.000 | 0.000 | 0.000 | 0.000 | 0.000 | 0.000 | 0.000 | 0.865 | 0.000 | 0.000 | 987 | 68.5 |
| 22.4 | 0.000 | 0.000 | 0.000 | 0.000 | 0.000 | 0.000 | 0.000 | 0.000 | 0.000 | 0.000 | 0.000 | 0.000 | 0.000 | 0.919 | 0.000 | 0.000 | 953 | 66.2 |
| 22.6 | 0.000 | 0.000 | 0.000 | 0.000 | 0.000 | 0.000 | 0.000 | 0.000 | 0.000 | 0.000 | 0.000 | 0.000 | 0.000 | 0.385 | 0.000 | 0.000 | 600 | 41.6 |
| 22.8 | 0.000 | 0.000 | 0.000 | 0.000 | 0.000 | 0.000 | 0.000 | 0.000 | 0.000 | 0.000 | 0.000 | 0.000 | 0.000 | 0.041 | 0.000 | 0.000 | 231 | 16.1 |
| 23.0 | 0.000 | 0.000 | 0.000 | 0.000 | 0.000 | 0.000 | 0.000 | 0.000 | 0.000 | 0.000 | 0.000 | 0.000 | 0.000 | 0.001 | 0.000 | 0.000 | 52.5 | 3.64 |
| 28.0 | 0.000 | 0.000 | 0.005 | 0.000 | 0.000 | 0.000 | 0.000 | 0.000 | 0.000 | 0.000 | 0.000 | 0.000 | 0.000 | 0.000 | 0.000 | 0.000 | 58 | 0.766 |
| 28.2 | 0.000 | 0.000 | 0.083 | 0.000 | 0.000 | 0.000 | 0.000 | 0.000 | 0.000 | 0.000 | 0.000 | 0.000 | 0.000 | 0.000 | 0.000 | 0.000 | 167 | 2.2 |
| 28.4 | 0.000 | 0.000 | 0.291 | 0.000 | 0.000 | 0.000 | 0.000 | 0.000 | 0.000 | 0.000 | 0.000 | 0.000 | 0.000 | 0.000 | 0.000 | 0.000 | 263 | 3.48 |
| 28.6 | 0.000 | 0.000 | 0.197 | 0.000 | 0.000 | 0.000 | 0.000 | 0.000 | 0.000 | 0.000 | 0.000 | 0.000 | 0.000 | 0.000 | 0.000 | 0.000 | 228 | 3.01 |
| 28.8 | 0.000 | 0.000 | 0.025 | 0.000 | 0.000 | 0.000 | 0.000 | 0.000 | 0.000 | 0.000 | 0.000 | 0.000 | 0.000 | 0.000 | 0.000 | 0.000 | 108 | 1.43 |
| 29.0 | 0.000 | 0.000 | 0.001 | 0.000 | 0.000 | 0.000 | 0.000 | 0.000 | 0.000 | 0.000 | 0.000 | 0.000 | 0.000 | 0.000 | 0.000 | 0.000 | 28.1 | 0.371 |

The peaks at 1.5 keV are below. A peak's place in LAK is the energy that has the same share of the electrons above it.

| Phase | Binding energy (eV) | In LAK (eV) | Height (b/eV per atom) | Made of |
| --- | --- | --- | --- | --- |
| F2-1 | 0.6 ± <0.1 | 0.6 | 150 | Co d 47%, Cs p 35% |
| F2-1 | 2.1 ± 0.1 | 2.0 | 71.3 | Cs p 33%, Fe d 19%, Co p 17%, Fe p 12% |
| F2-1 | 3.2 ± 0.1 | 3.1 | 87.7 | Co d 29%, Ga p 22%, Fe d 18%, Cs p 12% |
| F2-1 | 5.6 ± 0.1 | 5.5 | 27.7 | Cs p 38%, Co s 29%, Fe s 20% |
| F2-1 | 8.7 ± 0.1 | 8.6 | 1540 | Cs p 100% |
| F2-1 | 14.6 ± 0.1 | 14.5 | 434 | Ga d 100% |
| F2-1 | 22.3 ± 0.1 | 22.2 | 1020 | Cs s 100% |
| F2-1 | 28.5 ± 0.3 | 28.8 | 264 | Sc p 100% |

### Cs16ScGaFeCoH28, polymorph F2, ordering F2-2

In r²SCAN+U, on a 3×3×3 mesh, the highest filled level is at 1.2965 eV. The settings and the last cycles are below, and then, as a sample of VASP's projections, those of the highest filled band of spin up at the first k-point. The atoms are 28 H, 1 Sc, 1 Fe, 1 Co, 1 Ga, 16 Cs, in that order.

```
ENCUT = 500
ISMEAR = 0
SIGMA = 0.03
ISPIN = 2
LDAU = True
LDAUL = -1 -1 2 -1 -1 -1
LDAUU = 0.0 0.0 1.5 0.0 0.0 0.0
METAGGA = R2SCAN
LORBIT = 1
RWIGS = 0.6 1.45 1.32 1.26 1.22 1.45

       N       E                     dE             d eps       ncg     rms          rms(c)
DAV:  20    -0.590219114161E+03   -0.16065E-03   -0.12796E-03 11848   0.204E-01    0.610E-02
DAV:  21    -0.590219160965E+03   -0.46804E-04   -0.15646E-04  9680   0.133E-01
   1 F= -.59021916E+03 E0= -.59021916E+03  d E =-.857749E-67  mag=     0.9999

band   115 # energy    1.12773867 # occ.  1.00000000
ion      s     py     pz     px    dxy    dyz    dz2    dxz  x2-y2  fy3x2   fxyz   fyz2    fz3   fxz2   fzx2    fx3    tot
    1  0.000  0.000  0.000  0.000  0.000  0.000  0.000  0.000  0.000  0.000  0.000  0.000  0.000  0.000  0.000  0.000  0.001
    2  0.000  0.000  0.000  0.000  0.000  0.000  0.000  0.000  0.000  0.000  0.000  0.000  0.000  0.000  0.000  0.000  0.000
    3  0.000  0.000  0.000  0.000  0.000  0.000  0.000  0.000  0.000  0.000  0.000  0.000  0.000  0.000  0.000  0.000  0.000
    4  0.000  0.000  0.000  0.000  0.000  0.000  0.000  0.000  0.000  0.000  0.000  0.000  0.000  0.000  0.000  0.000  0.000
    5  0.000  0.000  0.000  0.000  0.000  0.000  0.000  0.000  0.000  0.000  0.000  0.000  0.000  0.000  0.000  0.000  0.000
    6  0.000  0.000  0.001  0.000  0.000  0.000  0.000  0.000  0.000  0.000  0.000  0.000  0.000  0.000  0.000  0.000  0.001
    7  0.000  0.000  0.000  0.000  0.000  0.000  0.000  0.000  0.000  0.000  0.000  0.000  0.000  0.000  0.000  0.000  0.000
    8  0.000  0.000  0.000  0.000  0.000  0.000  0.000  0.000  0.000  0.000  0.000  0.000  0.000  0.000  0.000  0.000  0.000
    9  0.000  0.000  0.000  0.000  0.000  0.000  0.000  0.000  0.000  0.000  0.000  0.000  0.000  0.000  0.000  0.000  0.000
   10  0.000  0.000  0.000  0.000  0.000  0.000  0.000  0.000  0.000  0.000  0.000  0.000  0.000  0.000  0.000  0.000  0.001
   11  0.000  0.000  0.000  0.000  0.000  0.000  0.000  0.000  0.000  0.000  0.000  0.000  0.000  0.000  0.000  0.000  0.000
   12  0.000  0.000  0.001  0.000  0.000  0.000  0.000  0.000  0.000  0.000  0.000  0.000  0.000  0.000  0.000  0.000  0.002
   13  0.000  0.000  0.000  0.000  0.000  0.000  0.000  0.000  0.000  0.000  0.000  0.000  0.000  0.000  0.000  0.000  0.000
   14  0.010  0.000  0.000  0.000  0.000  0.000  0.000  0.000  0.000  0.000  0.000  0.000  0.000  0.000  0.000  0.000  0.010
   15  0.000  0.000  0.000  0.000  0.000  0.000  0.000  0.000  0.000  0.000  0.000  0.000  0.000  0.000  0.000  0.000  0.000
   16  0.001  0.000  0.000  0.000  0.000  0.000  0.000  0.000  0.000  0.000  0.000  0.000  0.000  0.000  0.000  0.000  0.001
   17  0.000  0.000  0.000  0.000  0.000  0.000  0.000  0.000  0.000  0.000  0.000  0.000  0.000  0.000  0.000  0.000  0.000
   18  0.002  0.000  0.000  0.000  0.000  0.000  0.000  0.000  0.000  0.000  0.000  0.000  0.000  0.000  0.000  0.000  0.002
   19  0.001  0.000  0.000  0.000  0.000  0.000  0.000  0.000  0.000  0.000  0.000  0.000  0.000  0.000  0.000  0.000  0.001
   20  0.000  0.000  0.000  0.000  0.000  0.000  0.000  0.000  0.000  0.000  0.000  0.000  0.000  0.000  0.000  0.000  0.000
   21  0.000  0.000  0.000  0.000  0.000  0.000  0.000  0.000  0.000  0.000  0.000  0.000  0.000  0.000  0.000  0.000  0.000
   22  0.000  0.000  0.000  0.000  0.000  0.000  0.000  0.000  0.000  0.000  0.000  0.000  0.000  0.000  0.000  0.000  0.000
   23  0.000  0.000  0.000  0.000  0.000  0.000  0.000  0.000  0.000  0.000  0.000  0.000  0.000  0.000  0.000  0.000  0.000
   24  0.000  0.000  0.000  0.000  0.000  0.000  0.000  0.000  0.000  0.000  0.000  0.000  0.000  0.000  0.000  0.000  0.000
   25  0.000  0.000  0.000  0.000  0.000  0.000  0.000  0.000  0.000  0.000  0.000  0.000  0.000  0.000  0.000  0.000  0.001
   26  0.000  0.000  0.000  0.000  0.000  0.000  0.000  0.000  0.000  0.000  0.000  0.000  0.000  0.000  0.000  0.000  0.000
   27  0.000  0.000  0.000  0.000  0.000  0.000  0.000  0.000  0.000  0.000  0.000  0.000  0.000  0.000  0.000  0.000  0.000
   28  0.001  0.000  0.000  0.000  0.000  0.000  0.000  0.000  0.000  0.000  0.000  0.000  0.000  0.000  0.000  0.000  0.001
   29  0.000  0.000  0.000  0.000  0.000  0.002  0.001  0.002  0.001  0.000  0.000  0.000  0.000  0.000  0.000  0.000  0.006
   30  0.000  0.000  0.000  0.000  0.000  0.000  0.000  0.000  0.000  0.000  0.000  0.000  0.000  0.000  0.000  0.000  0.001
   31  0.000  0.000  0.000  0.000  0.050  0.006  0.664  0.063  0.042  0.000  0.000  0.000  0.000  0.000  0.000  0.000  0.825
   32  0.000  0.000  0.000  0.000  0.000  0.000  0.000  0.000  0.000  0.000  0.000  0.000  0.000  0.000  0.000  0.000  0.000
   33  0.000  0.000  0.000  0.000  0.000  0.000  0.000  0.000  0.000  0.000  0.000  0.000  0.000  0.000  0.000  0.000  0.000
   34  0.000  0.000  0.000  0.000  0.000  0.000  0.000  0.000  0.000  0.000  0.000  0.000  0.000  0.000  0.000  0.000  0.000
   35  0.000  0.000  0.000  0.000  0.000  0.000  0.000  0.000  0.000  0.000  0.000  0.000  0.000  0.000  0.000  0.000  0.000
   36  0.000  0.000  0.000  0.000  0.000  0.000  0.000  0.000  0.000  0.000  0.000  0.000  0.000  0.000  0.000  0.000  0.000
   37  0.000  0.000  0.000  0.000  0.000  0.000  0.000  0.000  0.000  0.000  0.000  0.000  0.000  0.000  0.000  0.000  0.001
   38  0.000  0.000  0.000  0.000  0.000  0.000  0.000  0.000  0.000  0.000  0.000  0.000  0.000  0.000  0.000  0.000  0.001
   39  0.000  0.000  0.003  0.000  0.000  0.000  0.000  0.000  0.000  0.000  0.000  0.000  0.000  0.000  0.000  0.000  0.003
   40  0.000  0.000  0.000  0.000  0.000  0.000  0.000  0.000  0.000  0.000  0.000  0.000  0.000  0.000  0.000  0.000  0.000
   41  0.000  0.000  0.000  0.000  0.000  0.000  0.000  0.000  0.000  0.000  0.000  0.000  0.000  0.000  0.000  0.000  0.000
   42  0.000  0.000  0.000  0.000  0.000  0.000  0.000  0.000  0.000  0.000  0.000  0.000  0.000  0.000  0.000  0.000  0.001
   43  0.000  0.000  0.000  0.000  0.000  0.000  0.000  0.000  0.000  0.000  0.000  0.000  0.000  0.000  0.000  0.000  0.000
   44  0.000  0.000  0.000  0.000  0.000  0.000  0.000  0.000  0.000  0.000  0.000  0.000  0.000  0.000  0.000  0.000  0.001
   45  0.000  0.000  0.000  0.000  0.000  0.000  0.000  0.000  0.000  0.000  0.000  0.000  0.000  0.000  0.000  0.000  0.001
   46  0.000  0.000  0.000  0.000  0.000  0.000  0.000  0.000  0.000  0.000  0.000  0.000  0.000  0.000  0.000  0.000  0.001
   47  0.000  0.000  0.000  0.000  0.000  0.000  0.000  0.000  0.000  0.000  0.000  0.000  0.000  0.000  0.000  0.000  0.000
   48  0.000  0.000  0.000  0.000  0.000  0.000  0.000  0.000  0.000  0.000  0.000  0.000  0.000  0.000  0.000  0.000  0.000
tot    0.016  0.002  0.007  0.004  0.051  0.008  0.666  0.066  0.043  0.000  0.000  0.000  0.000  0.000  0.000  0.000  0.864
```

In LAK+U, on a 3×3×3 mesh, the highest filled level is at 1.2353 eV. The settings and the last cycles are below, and then, as a sample of VASP's projections, those of the highest filled band of spin up at the first k-point. The atoms are 28 H, 1 Sc, 1 Fe, 1 Co, 1 Ga, 16 Cs, in that order.

```
ENCUT = 500
ISMEAR = 0
SIGMA = 0.03
ISPIN = 2
LDAU = True
LDAUL = -1 -1 2 -1 -1 -1
LDAUU = 0.0 0.0 1.5 0.0 0.0 0.0
METAGGA = LAK
LORBIT = 1
RWIGS = 0.6 1.45 1.32 1.26 1.22 1.45

       N       E                     dE             d eps       ncg     rms          rms(c)
DAV:  36     0.467555761921E+03   -0.90097E-05   -0.56533E-04  7904   0.117E-01    0.146E-02
DAV:  37     0.467555744474E+03   -0.17447E-04   -0.22848E-04  7232   0.974E-02
   1 F= 0.46755574E+03 E0= 0.46755574E+03  d E =-.519931E-56  mag=     1.0000

band   115 # energy    1.04379254 # occ.  1.00000000
ion      s     py     pz     px    dxy    dyz    dz2    dxz  x2-y2  fy3x2   fxyz   fyz2    fz3   fxz2   fzx2    fx3    tot
    1  0.000  0.000  0.000  0.000  0.000  0.000  0.000  0.000  0.000  0.000  0.000  0.000  0.000  0.000  0.000  0.000  0.001
    2  0.000  0.000  0.000  0.000  0.000  0.000  0.000  0.000  0.000  0.000  0.000  0.000  0.000  0.000  0.000  0.000  0.000
    3  0.000  0.000  0.000  0.000  0.000  0.000  0.000  0.000  0.000  0.000  0.000  0.000  0.000  0.000  0.000  0.000  0.000
    4  0.000  0.000  0.000  0.000  0.000  0.000  0.000  0.000  0.000  0.000  0.000  0.000  0.000  0.000  0.000  0.000  0.000
    5  0.000  0.000  0.000  0.000  0.000  0.000  0.000  0.000  0.000  0.000  0.000  0.000  0.000  0.000  0.000  0.000  0.000
    6  0.000  0.000  0.001  0.000  0.000  0.000  0.000  0.000  0.000  0.000  0.000  0.000  0.000  0.000  0.000  0.000  0.001
    7  0.002  0.000  0.000  0.000  0.000  0.000  0.000  0.000  0.000  0.000  0.000  0.000  0.000  0.000  0.000  0.000  0.002
    8  0.000  0.000  0.000  0.000  0.000  0.000  0.000  0.000  0.000  0.000  0.000  0.000  0.000  0.000  0.000  0.000  0.000
    9  0.000  0.000  0.000  0.000  0.000  0.000  0.000  0.000  0.000  0.000  0.000  0.000  0.000  0.000  0.000  0.000  0.000
   10  0.000  0.000  0.000  0.000  0.000  0.000  0.000  0.000  0.000  0.000  0.000  0.000  0.000  0.000  0.000  0.000  0.001
   11  0.000  0.000  0.000  0.000  0.000  0.000  0.000  0.000  0.000  0.000  0.000  0.000  0.000  0.000  0.000  0.000  0.000
   12  0.000  0.000  0.001  0.000  0.000  0.000  0.000  0.000  0.000  0.000  0.000  0.000  0.000  0.000  0.000  0.000  0.001
   13  0.012  0.000  0.000  0.000  0.000  0.000  0.000  0.000  0.000  0.000  0.000  0.000  0.000  0.000  0.000  0.000  0.012
   14  0.024  0.000  0.000  0.000  0.000  0.000  0.000  0.000  0.000  0.000  0.000  0.000  0.000  0.000  0.000  0.000  0.024
   15  0.000  0.000  0.000  0.000  0.000  0.000  0.000  0.000  0.000  0.000  0.000  0.000  0.000  0.000  0.000  0.000  0.000
   16  0.001  0.000  0.000  0.000  0.000  0.000  0.000  0.000  0.000  0.000  0.000  0.000  0.000  0.000  0.000  0.000  0.001
   17  0.000  0.000  0.000  0.000  0.000  0.000  0.000  0.000  0.000  0.000  0.000  0.000  0.000  0.000  0.000  0.000  0.000
   18  0.011  0.000  0.000  0.000  0.000  0.000  0.000  0.000  0.000  0.000  0.000  0.000  0.000  0.000  0.000  0.000  0.011
   19  0.001  0.000  0.000  0.000  0.000  0.000  0.000  0.000  0.000  0.000  0.000  0.000  0.000  0.000  0.000  0.000  0.001
   20  0.000  0.000  0.000  0.000  0.000  0.000  0.000  0.000  0.000  0.000  0.000  0.000  0.000  0.000  0.000  0.000  0.000
   21  0.000  0.000  0.000  0.000  0.000  0.000  0.000  0.000  0.000  0.000  0.000  0.000  0.000  0.000  0.000  0.000  0.000
   22  0.001  0.000  0.000  0.000  0.000  0.000  0.000  0.000  0.000  0.000  0.000  0.000  0.000  0.000  0.000  0.000  0.001
   23  0.000  0.000  0.000  0.000  0.000  0.000  0.000  0.000  0.000  0.000  0.000  0.000  0.000  0.000  0.000  0.000  0.000
   24  0.000  0.000  0.000  0.000  0.000  0.000  0.000  0.000  0.000  0.000  0.000  0.000  0.000  0.000  0.000  0.000  0.000
   25  0.000  0.000  0.000  0.000  0.000  0.000  0.000  0.000  0.000  0.000  0.000  0.000  0.000  0.000  0.000  0.000  0.001
   26  0.000  0.000  0.000  0.000  0.000  0.000  0.000  0.000  0.000  0.000  0.000  0.000  0.000  0.000  0.000  0.000  0.000
   27  0.006  0.000  0.000  0.000  0.000  0.000  0.000  0.000  0.000  0.000  0.000  0.000  0.000  0.000  0.000  0.000  0.006
   28  0.006  0.000  0.000  0.000  0.000  0.000  0.000  0.000  0.000  0.000  0.000  0.000  0.000  0.000  0.000  0.000  0.006
   29  0.000  0.000  0.000  0.000  0.000  0.001  0.000  0.002  0.000  0.000  0.000  0.000  0.000  0.000  0.000  0.000  0.004
   30  0.000  0.000  0.000  0.000  0.000  0.000  0.000  0.000  0.000  0.000  0.000  0.000  0.000  0.000  0.000  0.000  0.001
   31  0.000  0.000  0.000  0.000  0.038  0.012  0.564  0.032  0.013  0.000  0.000  0.000  0.000  0.000  0.000  0.000  0.659
   32  0.000  0.000  0.000  0.000  0.000  0.000  0.000  0.000  0.000  0.000  0.000  0.000  0.000  0.000  0.000  0.000  0.000
   33  0.000  0.001  0.000  0.001  0.000  0.000  0.000  0.000  0.000  0.000  0.000  0.000  0.000  0.000  0.000  0.000  0.002
   34  0.000  0.000  0.000  0.000  0.000  0.000  0.000  0.000  0.000  0.000  0.000  0.000  0.000  0.000  0.000  0.000  0.000
   35  0.000  0.000  0.000  0.000  0.000  0.000  0.000  0.000  0.000  0.000  0.000  0.000  0.000  0.000  0.000  0.000  0.001
   36  0.000  0.000  0.000  0.000  0.000  0.000  0.000  0.000  0.000  0.000  0.000  0.000  0.000  0.000  0.000  0.000  0.000
   37  0.000  0.000  0.001  0.000  0.000  0.000  0.000  0.000  0.000  0.000  0.000  0.000  0.000  0.000  0.000  0.000  0.002
   38  0.000  0.001  0.001  0.000  0.000  0.000  0.000  0.000  0.000  0.000  0.000  0.000  0.000  0.000  0.000  0.000  0.002
   39  0.000  0.001  0.003  0.002  0.000  0.000  0.000  0.000  0.000  0.000  0.000  0.000  0.000  0.000  0.000  0.000  0.006
   40  0.000  0.000  0.000  0.000  0.000  0.000  0.000  0.000  0.000  0.000  0.000  0.000  0.000  0.000  0.000  0.000  0.001
   41  0.000  0.001  0.000  0.001  0.000  0.000  0.000  0.000  0.000  0.000  0.000  0.000  0.000  0.000  0.000  0.000  0.002
   42  0.000  0.000  0.001  0.000  0.000  0.000  0.000  0.000  0.000  0.000  0.000  0.000  0.000  0.000  0.000  0.000  0.001
   43  0.000  0.000  0.000  0.000  0.000  0.000  0.000  0.000  0.000  0.000  0.000  0.000  0.000  0.000  0.000  0.000  0.001
   44  0.000  0.000  0.000  0.000  0.000  0.000  0.000  0.000  0.000  0.000  0.000  0.000  0.000  0.000  0.000  0.000  0.001
   45  0.000  0.000  0.000  0.001  0.000  0.000  0.001  0.000  0.000  0.000  0.000  0.000  0.000  0.000  0.000  0.000  0.002
   46  0.000  0.000  0.000  0.002  0.000  0.000  0.000  0.000  0.000  0.000  0.000  0.000  0.000  0.000  0.000  0.000  0.003
   47  0.000  0.001  0.000  0.001  0.000  0.000  0.000  0.000  0.000  0.000  0.000  0.000  0.000  0.000  0.000  0.000  0.002
   48  0.000  0.000  0.000  0.000  0.000  0.000  0.000  0.000  0.000  0.000  0.000  0.000  0.000  0.000  0.000  0.000  0.000
tot    0.065  0.007  0.010  0.010  0.039  0.014  0.567  0.034  0.014  0.000  0.000  0.000  0.000  0.000  0.000  0.000  0.761
```

The filled states of r²SCAN+U, per eV and atom, summed from VASP's projections with a Gaussian of standard deviation 0.15 eV, and the two spectra in barns per eV and atom, are below. Rows with next to no filled states are left out.

| Binding energy (eV) | H s | Sc s | Sc p | Sc d | Fe s | Fe p | Fe d | Co s | Co p | Co d | Ga s | Ga p | Ga d | Cs s | Cs p | Cs d | At 1.5 keV | At 6 keV |
| --- | --- | --- | --- | --- | --- | --- | --- | --- | --- | --- | --- | --- | --- | --- | --- | --- | --- | --- |
| -0.4 | 0.000 | 0.000 | 0.000 | 0.000 | 0.000 | 0.000 | 0.001 | 0.000 | 0.000 | 0.000 | 0.000 | 0.000 | 0.000 | 0.000 | 0.000 | 0.000 | 8.7 | 0.0633 |
| -0.2 | 0.001 | 0.000 | 0.000 | 0.000 | 0.000 | 0.000 | 0.021 | 0.000 | 0.000 | 0.007 | 0.000 | 0.000 | 0.000 | 0.000 | 0.000 | 0.000 | 34.2 | 0.297 |
| 0.0 | 0.006 | 0.000 | 0.000 | 0.002 | 0.000 | 0.000 | 0.072 | 0.000 | 0.000 | 0.085 | 0.000 | 0.000 | 0.000 | 0.000 | 0.002 | 0.001 | 82.4 | 0.921 |
| 0.2 | 0.035 | 0.000 | 0.000 | 0.003 | 0.000 | 0.000 | 0.061 | 0.000 | 0.000 | 0.209 | 0.000 | 0.000 | 0.000 | 0.001 | 0.010 | 0.003 | 128 | 1.96 |
| 0.4 | 0.090 | 0.000 | 0.000 | 0.003 | 0.000 | 0.000 | 0.015 | 0.000 | 0.000 | 0.162 | 0.000 | 0.000 | 0.000 | 0.002 | 0.022 | 0.007 | 141 | 3.02 |
| 0.6 | 0.129 | 0.000 | 0.000 | 0.002 | 0.000 | 0.000 | 0.017 | 0.000 | 0.000 | 0.067 | 0.000 | 0.000 | 0.000 | 0.003 | 0.027 | 0.011 | 127 | 3.53 |
| 0.8 | 0.123 | 0.000 | 0.000 | 0.001 | 0.000 | 0.000 | 0.068 | 0.000 | 0.000 | 0.009 | 0.000 | 0.000 | 0.000 | 0.004 | 0.023 | 0.011 | 102 | 3.19 |
| 1.0 | 0.070 | 0.000 | 0.000 | 0.001 | 0.000 | 0.000 | 0.075 | 0.000 | 0.000 | 0.001 | 0.000 | 0.000 | 0.000 | 0.003 | 0.012 | 0.007 | 69.8 | 2.21 |
| 1.2 | 0.025 | 0.000 | 0.000 | 0.001 | 0.000 | 0.000 | 0.020 | 0.000 | 0.000 | 0.000 | 0.000 | 0.000 | 0.000 | 0.002 | 0.004 | 0.002 | 39.9 | 1.26 |
| 1.4 | 0.022 | 0.000 | 0.001 | 0.006 | 0.000 | 0.001 | 0.003 | 0.000 | 0.001 | 0.000 | 0.000 | 0.000 | 0.000 | 0.001 | 0.002 | 0.001 | 29.9 | 0.961 |
| 1.6 | 0.073 | 0.000 | 0.005 | 0.021 | 0.000 | 0.006 | 0.009 | 0.000 | 0.006 | 0.002 | 0.000 | 0.000 | 0.000 | 0.001 | 0.008 | 0.002 | 42 | 1.31 |
| 1.8 | 0.097 | 0.000 | 0.004 | 0.016 | 0.000 | 0.011 | 0.015 | 0.000 | 0.014 | 0.008 | 0.000 | 0.000 | 0.000 | 0.002 | 0.011 | 0.003 | 60 | 1.78 |
| 2.0 | 0.105 | 0.000 | 0.004 | 0.008 | 0.000 | 0.015 | 0.023 | 0.000 | 0.020 | 0.013 | 0.000 | 0.000 | 0.000 | 0.002 | 0.012 | 0.003 | 66.9 | 1.86 |
| 2.2 | 0.070 | 0.000 | 0.003 | 0.004 | 0.000 | 0.013 | 0.043 | 0.000 | 0.011 | 0.007 | 0.000 | 0.000 | 0.000 | 0.001 | 0.008 | 0.002 | 55 | 1.41 |
| 2.4 | 0.016 | 0.000 | 0.001 | 0.001 | 0.000 | 0.003 | 0.029 | 0.000 | 0.002 | 0.001 | 0.000 | 0.000 | 0.000 | 0.000 | 0.002 | 0.000 | 34.9 | 0.779 |
| 2.6 | 0.009 | 0.001 | 0.000 | 0.001 | 0.000 | 0.001 | 0.009 | 0.000 | 0.000 | 0.004 | 0.000 | 0.000 | 0.000 | 0.000 | 0.001 | 0.000 | 30.8 | 0.557 |
| 2.8 | 0.052 | 0.003 | 0.000 | 0.005 | 0.001 | 0.005 | 0.025 | 0.001 | 0.002 | 0.032 | 0.000 | 0.002 | 0.000 | 0.000 | 0.005 | 0.001 | 53.1 | 0.893 |
| 3.0 | 0.116 | 0.004 | 0.001 | 0.008 | 0.001 | 0.006 | 0.048 | 0.001 | 0.003 | 0.069 | 0.000 | 0.016 | 0.002 | 0.001 | 0.009 | 0.002 | 82.2 | 1.39 |
| 3.2 | 0.141 | 0.001 | 0.002 | 0.007 | 0.000 | 0.003 | 0.055 | 0.000 | 0.002 | 0.050 | 0.000 | 0.037 | 0.006 | 0.001 | 0.011 | 0.002 | 87 | 1.52 |
| 3.4 | 0.077 | 0.000 | 0.001 | 0.003 | 0.000 | 0.001 | 0.030 | 0.000 | 0.001 | 0.018 | 0.000 | 0.023 | 0.004 | 0.001 | 0.007 | 0.001 | 59.9 | 1.09 |
| 3.6 | 0.012 | 0.000 | 0.000 | 0.001 | 0.000 | 0.000 | 0.005 | 0.000 | 0.000 | 0.002 | 0.000 | 0.004 | 0.001 | 0.000 | 0.001 | 0.000 | 25.8 | 0.484 |
| 3.8 | 0.000 | 0.000 | 0.000 | 0.000 | 0.000 | 0.000 | 0.000 | 0.000 | 0.000 | 0.000 | 0.000 | 0.000 | 0.000 | 0.000 | 0.000 | 0.000 | 6.61 | 0.127 |
| 4.8 | 0.002 | 0.000 | 0.000 | 0.000 | 0.001 | 0.000 | 0.000 | 0.001 | 0.000 | 0.000 | 0.000 | 0.000 | 0.000 | 0.000 | 0.001 | 0.000 | 8.15 | 0.389 |
| 5.0 | 0.016 | 0.000 | 0.001 | 0.001 | 0.008 | 0.000 | 0.000 | 0.006 | 0.000 | 0.000 | 0.000 | 0.000 | 0.000 | 0.000 | 0.005 | 0.000 | 18.3 | 0.875 |
| 5.2 | 0.025 | 0.000 | 0.002 | 0.001 | 0.012 | 0.000 | 0.000 | 0.009 | 0.000 | 0.000 | 0.000 | 0.000 | 0.000 | 0.000 | 0.008 | 0.000 | 25.9 | 1.24 |
| 5.4 | 0.016 | 0.002 | 0.001 | 0.001 | 0.006 | 0.000 | 0.000 | 0.007 | 0.000 | 0.000 | 0.000 | 0.000 | 0.000 | 0.000 | 0.006 | 0.000 | 28.2 | 1.35 |
| 5.6 | 0.024 | 0.004 | 0.000 | 0.001 | 0.008 | 0.000 | 0.000 | 0.011 | 0.000 | 0.000 | 0.000 | 0.000 | 0.000 | 0.000 | 0.011 | 0.000 | 26.3 | 1.27 |
| 5.8 | 0.011 | 0.002 | 0.000 | 0.000 | 0.004 | 0.000 | 0.000 | 0.005 | 0.000 | 0.000 | 0.000 | 0.000 | 0.000 | 0.000 | 0.005 | 0.000 | 17.5 | 0.843 |
| 6.0 | 0.001 | 0.000 | 0.000 | 0.000 | 0.000 | 0.000 | 0.000 | 0.000 | 0.000 | 0.000 | 0.000 | 0.000 | 0.000 | 0.000 | 0.000 | 0.000 | 6.97 | 0.336 |
| 7.2 | 0.003 | 0.000 | 0.000 | 0.000 | 0.000 | 0.000 | 0.000 | 0.000 | 0.000 | 0.000 | 0.005 | 0.000 | 0.000 | 0.000 | 0.005 | 0.000 | 22.3 | 1.16 |
| 7.4 | 0.013 | 0.000 | 0.000 | 0.000 | 0.000 | 0.000 | 0.000 | 0.000 | 0.000 | 0.000 | 0.025 | 0.000 | 0.000 | 0.000 | 0.023 | 0.000 | 49.2 | 2.52 |
| 7.6 | 0.010 | 0.000 | 0.000 | 0.000 | 0.000 | 0.000 | 0.000 | 0.000 | 0.000 | 0.000 | 0.020 | 0.000 | 0.000 | 0.000 | 0.024 | 0.000 | 113 | 5.61 |
| 7.8 | 0.002 | 0.000 | 0.000 | 0.000 | 0.000 | 0.000 | 0.000 | 0.000 | 0.000 | 0.000 | 0.003 | 0.000 | 0.000 | 0.000 | 0.100 | 0.000 | 311 | 15.2 |
| 8.0 | 0.001 | 0.000 | 0.000 | 0.000 | 0.000 | 0.000 | 0.000 | 0.000 | 0.000 | 0.000 | 0.000 | 0.000 | 0.000 | 0.000 | 0.481 | 0.000 | 710 | 34.6 |
| 8.2 | 0.001 | 0.000 | 0.000 | 0.000 | 0.000 | 0.000 | 0.000 | 0.000 | 0.000 | 0.000 | 0.001 | 0.000 | 0.000 | 0.000 | 0.999 | 0.000 | 1170 | 57 |
| 8.4 | 0.002 | 0.000 | 0.000 | 0.000 | 0.000 | 0.000 | 0.000 | 0.000 | 0.000 | 0.000 | 0.001 | 0.000 | 0.000 | 0.000 | 1.203 | 0.000 | 1470 | 71.6 |
| 8.6 | 0.003 | 0.000 | 0.000 | 0.000 | 0.000 | 0.000 | 0.000 | 0.000 | 0.000 | 0.000 | 0.002 | 0.000 | 0.000 | 0.000 | 1.204 | 0.000 | 1550 | 75.5 |
| 8.8 | 0.004 | 0.000 | 0.000 | 0.000 | 0.000 | 0.000 | 0.000 | 0.000 | 0.000 | 0.000 | 0.002 | 0.000 | 0.000 | 0.000 | 1.160 | 0.000 | 1470 | 71.7 |
| 9.0 | 0.006 | 0.000 | 0.000 | 0.000 | 0.000 | 0.000 | 0.000 | 0.001 | 0.000 | 0.000 | 0.003 | 0.000 | 0.000 | 0.000 | 0.991 | 0.000 | 1270 | 61.8 |
| 9.2 | 0.007 | 0.000 | 0.000 | 0.000 | 0.001 | 0.000 | 0.000 | 0.001 | 0.000 | 0.000 | 0.005 | 0.000 | 0.000 | 0.000 | 0.743 | 0.000 | 955 | 46.6 |
| 9.4 | 0.005 | 0.000 | 0.000 | 0.000 | 0.001 | 0.000 | 0.000 | 0.000 | 0.000 | 0.000 | 0.003 | 0.000 | 0.000 | 0.000 | 0.431 | 0.000 | 587 | 28.6 |
| 9.6 | 0.001 | 0.000 | 0.000 | 0.000 | 0.000 | 0.000 | 0.000 | 0.000 | 0.000 | 0.000 | 0.001 | 0.000 | 0.000 | 0.000 | 0.109 | 0.000 | 265 | 12.9 |
| 9.8 | 0.000 | 0.000 | 0.000 | 0.000 | 0.000 | 0.000 | 0.000 | 0.000 | 0.000 | 0.000 | 0.000 | 0.000 | 0.000 | 0.000 | 0.008 | 0.000 | 79 | 3.85 |
| 14.0 | 0.000 | 0.000 | 0.000 | 0.000 | 0.000 | 0.000 | 0.000 | 0.000 | 0.000 | 0.000 | 0.000 | 0.000 | 0.008 | 0.000 | 0.000 | 0.000 | 80.6 | 0.406 |
| 14.2 | 0.000 | 0.000 | 0.000 | 0.000 | 0.000 | 0.000 | 0.000 | 0.000 | 0.000 | 0.000 | 0.000 | 0.000 | 0.114 | 0.000 | 0.000 | 0.000 | 238 | 1.2 |
| 14.4 | 0.002 | 0.000 | 0.000 | 0.000 | 0.000 | 0.000 | 0.000 | 0.000 | 0.000 | 0.000 | 0.000 | 0.000 | 0.394 | 0.000 | 0.000 | 0.000 | 407 | 2.05 |
| 14.6 | 0.003 | 0.000 | 0.000 | 0.000 | 0.000 | 0.000 | 0.000 | 0.000 | 0.000 | 0.000 | 0.000 | 0.000 | 0.394 | 0.000 | 0.000 | 0.000 | 403 | 2.03 |
| 14.8 | 0.001 | 0.000 | 0.000 | 0.000 | 0.000 | 0.000 | 0.000 | 0.000 | 0.000 | 0.000 | 0.000 | 0.000 | 0.099 | 0.000 | 0.000 | 0.000 | 229 | 1.15 |
| 15.0 | 0.000 | 0.000 | 0.000 | 0.000 | 0.000 | 0.000 | 0.000 | 0.000 | 0.000 | 0.000 | 0.000 | 0.000 | 0.005 | 0.000 | 0.000 | 0.000 | 73.9 | 0.372 |
| 21.4 | 0.000 | 0.000 | 0.000 | 0.000 | 0.000 | 0.000 | 0.000 | 0.000 | 0.000 | 0.000 | 0.000 | 0.000 | 0.000 | 0.005 | 0.000 | 0.000 | 66.9 | 4.65 |
| 21.6 | 0.000 | 0.000 | 0.000 | 0.000 | 0.000 | 0.000 | 0.000 | 0.000 | 0.000 | 0.000 | 0.000 | 0.000 | 0.000 | 0.084 | 0.000 | 0.000 | 239 | 16.6 |
| 21.8 | 0.000 | 0.000 | 0.000 | 0.000 | 0.000 | 0.000 | 0.000 | 0.000 | 0.000 | 0.000 | 0.000 | 0.000 | 0.000 | 0.375 | 0.000 | 0.000 | 561 | 38.9 |
| 22.0 | 0.000 | 0.000 | 0.000 | 0.000 | 0.000 | 0.000 | 0.000 | 0.000 | 0.000 | 0.000 | 0.000 | 0.000 | 0.000 | 0.746 | 0.000 | 0.000 | 907 | 63 |
| 22.2 | 0.000 | 0.000 | 0.000 | 0.000 | 0.000 | 0.000 | 0.000 | 0.000 | 0.000 | 0.000 | 0.000 | 0.000 | 0.000 | 0.979 | 0.000 | 0.000 | 1020 | 70.9 |
| 22.4 | 0.000 | 0.000 | 0.000 | 0.000 | 0.000 | 0.000 | 0.000 | 0.000 | 0.000 | 0.000 | 0.000 | 0.000 | 0.000 | 0.631 | 0.000 | 0.000 | 767 | 53.2 |
| 22.6 | 0.000 | 0.000 | 0.000 | 0.000 | 0.000 | 0.000 | 0.000 | 0.000 | 0.000 | 0.000 | 0.000 | 0.000 | 0.000 | 0.123 | 0.000 | 0.000 | 362 | 25.1 |
| 22.8 | 0.000 | 0.000 | 0.000 | 0.000 | 0.000 | 0.000 | 0.000 | 0.000 | 0.000 | 0.000 | 0.000 | 0.000 | 0.000 | 0.005 | 0.000 | 0.000 | 103 | 7.12 |
| 27.8 | 0.000 | 0.000 | 0.001 | 0.000 | 0.000 | 0.000 | 0.000 | 0.000 | 0.000 | 0.000 | 0.000 | 0.000 | 0.000 | 0.000 | 0.000 | 0.000 | 37.8 | 0.499 |
| 28.0 | 0.000 | 0.000 | 0.042 | 0.000 | 0.000 | 0.000 | 0.000 | 0.000 | 0.000 | 0.000 | 0.000 | 0.000 | 0.000 | 0.000 | 0.000 | 0.000 | 130 | 1.71 |
| 28.2 | 0.000 | 0.000 | 0.238 | 0.000 | 0.000 | 0.000 | 0.000 | 0.000 | 0.000 | 0.000 | 0.000 | 0.000 | 0.000 | 0.000 | 0.000 | 0.000 | 245 | 3.23 |
| 28.4 | 0.000 | 0.000 | 0.263 | 0.000 | 0.000 | 0.000 | 0.000 | 0.000 | 0.000 | 0.000 | 0.000 | 0.000 | 0.000 | 0.000 | 0.000 | 0.000 | 253 | 3.35 |
| 28.6 | 0.000 | 0.000 | 0.055 | 0.000 | 0.000 | 0.000 | 0.000 | 0.000 | 0.000 | 0.000 | 0.000 | 0.000 | 0.000 | 0.000 | 0.000 | 0.000 | 144 | 1.9 |
| 28.8 | 0.000 | 0.000 | 0.002 | 0.000 | 0.000 | 0.000 | 0.000 | 0.000 | 0.000 | 0.000 | 0.000 | 0.000 | 0.000 | 0.000 | 0.000 | 0.000 | 44.6 | 0.589 |

The peaks at 1.5 keV are below. A peak's place in LAK is the energy that has the same share of the electrons above it.

| Phase | Binding energy (eV) | In LAK (eV) | Height (b/eV per atom) | Made of |
| --- | --- | --- | --- | --- |
| F2-2 | 0.4 ± <0.1 | 0.4 | 141 | Co d 50%, Cs p 33% |
| F2-2 | 2.0 ± 0.1 | 1.9 | 66.9 | Cs p 34%, Co p 17%, Fe d 15%, Fe p 13% |
| F2-2 | 3.1 ± 0.1 | 3.0 | 89 | Co d 28%, Ga p 22%, Fe d 19%, Cs p 13% |
| F2-2 | 5.4 ± 0.1 | 5.3 | 28.2 | Cs p 36%, Co s 27%, Fe s 24% |
| F2-2 | 8.6 ± 0.1 | 8.5 | 1550 | Cs p 100% |
| F2-2 | 14.5 ± 0.1 | 14.4 | 434 | Ga d 100% |
| F2-2 | 22.2 ± 0.1 | 22.1 | 1020 | Cs s 100% |
| F2-2 | 28.3 ± 0.3 | 28.6 | 268 | Sc p 100% |

### CsH, a competing phase

In r²SCAN, on a 8×8×8 mesh, the highest filled level is at 1.0759 eV. The settings and the last cycles are below, and then, as a sample of VASP's projections, those of the highest filled band at the first k-point. The atoms are 1 H, 1 Cs, in that order.

```
ENCUT = 500
ISMEAR = 0
SIGMA = 0.03
METAGGA = R2SCAN
LORBIT = 1
RWIGS = 0.6 1.45

       N       E                     dE             d eps       ncg     rms          rms(c)
DAV:   5    -0.306690672950E+02   -0.70338E-05   -0.37108E-06  1184   0.114E-02    0.279E-02
DAV:   6    -0.306690682546E+02   -0.95956E-06   -0.28251E-07  1048   0.351E-03
   1 F= -.30669068E+02 E0= -.30669068E+02  d E =-.201972E-19

band     5 # energy   -0.64042135 # occ.  2.00000000
ion      s     py     pz     px    dxy    dyz    dz2    dxz  x2-y2  fy3x2   fxyz   fyz2    fz3   fxz2   fzx2    fx3    tot
    1  0.173  0.000  0.000  0.000  0.000  0.000  0.000  0.000  0.000  0.000  0.000  0.000  0.000  0.000  0.000  0.000  0.173
    2  0.046  0.000  0.000  0.000  0.000  0.000  0.000  0.000  0.000  0.000  0.000  0.000  0.000  0.000  0.000  0.000  0.046
tot    0.219  0.000  0.000  0.000  0.000  0.000  0.000  0.000  0.000  0.000  0.000  0.000  0.000  0.000  0.000  0.000  0.219
```

In LAK, on a 8×8×8 mesh, the highest filled level is at 1.0640 eV. The settings and the last cycles are below, and then, as a sample of VASP's projections, those of the highest filled band at the first k-point. The atoms are 1 H, 1 Cs, in that order.

```
ENCUT = 500
ISMEAR = 0
SIGMA = 0.03
METAGGA = LAK
LORBIT = 1
RWIGS = 0.6 1.45

       N       E                     dE             d eps       ncg     rms          rms(c)
DAV:   7     0.309808806136E+02    0.21149E-05   -0.96943E-07  1304   0.786E-03    0.370E-03
DAV:   8     0.309808810287E+02    0.41516E-06   -0.12701E-07   880   0.229E-03
   1 F= 0.30980881E+02 E0= 0.30980881E+02  d E =-.230695E-17

band     5 # energy   -0.63517486 # occ.  2.00000000
ion      s     py     pz     px    dxy    dyz    dz2    dxz  x2-y2  fy3x2   fxyz   fyz2    fz3   fxz2   fzx2    fx3    tot
    1  0.173  0.000  0.000  0.000  0.000  0.000  0.000  0.000  0.000  0.000  0.000  0.000  0.000  0.000  0.000  0.000  0.173
    2  0.045  0.000  0.000  0.000  0.000  0.000  0.000  0.000  0.000  0.000  0.000  0.000  0.000  0.000  0.000  0.000  0.045
tot    0.218  0.000  0.000  0.000  0.000  0.000  0.000  0.000  0.000  0.000  0.000  0.000  0.000  0.000  0.000  0.000  0.218
```

The filled states of r²SCAN, per eV and atom, summed from VASP's projections with a Gaussian of standard deviation 0.15 eV, and the two spectra in barns per eV and atom, are below. Rows with next to no filled states are left out.

| Binding energy (eV) | H s | Cs s | Cs p | Cs d | At 1.5 keV | At 6 keV |
| --- | --- | --- | --- | --- | --- | --- |
| -0.2 | 0.004 | 0.000 | 0.001 | 0.000 | 11.8 | 0.567 |
| 0.0 | 0.029 | 0.000 | 0.009 | 0.001 | 37.4 | 1.78 |
| 0.2 | 0.101 | 0.001 | 0.029 | 0.004 | 82.1 | 3.89 |
| 0.4 | 0.203 | 0.004 | 0.052 | 0.012 | 131 | 6.18 |
| 0.6 | 0.277 | 0.007 | 0.063 | 0.021 | 156 | 7.32 |
| 0.8 | 0.249 | 0.008 | 0.048 | 0.023 | 140 | 6.6 |
| 1.0 | 0.164 | 0.009 | 0.026 | 0.016 | 98.1 | 4.67 |
| 1.2 | 0.072 | 0.006 | 0.010 | 0.007 | 54 | 2.65 |
| 1.4 | 0.023 | 0.003 | 0.003 | 0.001 | 24.2 | 1.25 |
| 1.6 | 0.009 | 0.002 | 0.001 | 0.000 | 9.51 | 0.531 |
| 1.8 | 0.002 | 0.000 | 0.000 | 0.000 | 3.19 | 0.19 |
| 7.6 | 0.000 | 0.000 | 0.001 | 0.000 | 85.6 | 4.17 |
| 7.8 | 0.000 | 0.000 | 0.041 | 0.000 | 463 | 22.6 |
| 8.0 | 0.000 | 0.000 | 0.665 | 0.000 | 1460 | 71 |
| 8.2 | 0.000 | 0.000 | 2.607 | 0.000 | 2740 | 134 |
| 8.4 | 0.001 | 0.000 | 3.136 | 0.000 | 3310 | 161 |
| 8.6 | 0.003 | 0.001 | 2.047 | 0.000 | 2910 | 142 |
| 8.8 | 0.005 | 0.001 | 1.743 | 0.000 | 2130 | 104 |
| 9.0 | 0.004 | 0.000 | 0.911 | 0.000 | 1260 | 61.6 |
| 9.2 | 0.001 | 0.000 | 0.144 | 0.000 | 522 | 25.5 |
| 9.4 | 0.000 | 0.000 | 0.006 | 0.000 | 134 | 6.56 |
| 21.4 | 0.000 | 0.002 | 0.000 | 0.000 | 148 | 10.2 |
| 21.6 | 0.000 | 0.104 | 0.000 | 0.000 | 636 | 44.1 |
| 21.8 | 0.000 | 1.164 | 0.000 | 0.000 | 1490 | 103 |
| 22.0 | 0.000 | 2.292 | 0.000 | 0.000 | 1890 | 131 |
| 22.2 | 0.000 | 0.808 | 0.000 | 0.000 | 1310 | 90.7 |
| 22.4 | 0.000 | 0.052 | 0.000 | 0.000 | 492 | 34.1 |
| 22.6 | 0.000 | 0.001 | 0.000 | 0.000 | 101 | 6.99 |

The peaks at 1.5 keV are below. A peak's place in LAK is the energy that has the same share of the electrons above it.

| Phase | Binding energy (eV) | In LAK (eV) | Height (b/eV per atom) | Made of |
| --- | --- | --- | --- | --- |
| CsH | 0.6 ± <0.1 | 0.6 | 156 | Cs p 80%, Cs d 10% |
| CsH | 8.4 ± 0.1 | 8.3 | 3310 | Cs p 100% |
| CsH | 22.0 ± 0.1 | 21.9 | 1890 | Cs s 100% |

### Cs3CoH6, a competing phase

In r²SCAN, on a 5×5×5 mesh, the highest filled level is at 2.7813 eV. The settings and the last cycles are below, and then, as a sample of VASP's projections, those of the highest filled band at the first k-point. The atoms are 6 H, 1 Co, 3 Cs, in that order.

```
ENCUT = 500
ISMEAR = 0
SIGMA = 0.03
METAGGA = R2SCAN
LORBIT = 1
RWIGS = 0.6 1.26 1.45

       N       E                     dE             d eps       ncg     rms          rms(c)
DAV:  12    -0.117819554734E+03    0.26331E-04   -0.30178E-04  1048   0.149E-01    0.451E-03
DAV:  13    -0.117819557742E+03   -0.30082E-05   -0.20659E-05   748   0.352E-02
   1 F= -.11781956E+03 E0= -.11781956E+03  d E =-.177453E-62

band    25 # energy    2.78134561 # occ.  2.00000000
ion      s     py     pz     px    dxy    dyz    dz2    dxz  x2-y2  fy3x2   fxyz   fyz2    fz3   fxz2   fzx2    fx3    tot
    1  0.000  0.000  0.000  0.001  0.000  0.000  0.000  0.000  0.000  0.000  0.000  0.000  0.000  0.000  0.000  0.000  0.002
    2  0.000  0.000  0.000  0.000  0.000  0.000  0.000  0.000  0.000  0.000  0.000  0.000  0.000  0.000  0.000  0.000  0.000
    3  0.000  0.000  0.000  0.000  0.000  0.000  0.000  0.000  0.000  0.000  0.000  0.000  0.000  0.000  0.000  0.000  0.000
    4  0.000  0.001  0.000  0.000  0.000  0.000  0.000  0.000  0.000  0.000  0.000  0.000  0.000  0.000  0.000  0.000  0.002
    5  0.000  0.001  0.000  0.000  0.000  0.000  0.000  0.000  0.000  0.000  0.000  0.000  0.000  0.000  0.000  0.000  0.002
    6  0.000  0.000  0.000  0.001  0.000  0.000  0.000  0.000  0.000  0.000  0.000  0.000  0.000  0.000  0.000  0.000  0.002
    7 -0.000  0.000  0.000  0.000  0.888  0.000  0.000  0.000  0.000  0.000  0.000  0.000  0.000  0.000  0.000  0.000  0.888
    8  0.000  0.000  0.003  0.000  0.000  0.000  0.000  0.000  0.000  0.000  0.000  0.000  0.000  0.000  0.000  0.000  0.004
    9  0.000  0.000  0.003  0.000  0.000  0.000  0.000  0.000  0.000  0.000  0.000  0.000  0.000  0.000  0.000  0.000  0.004
   10  0.000  0.000  0.000  0.000  0.000  0.000  0.000  0.000  0.000  0.000  0.000  0.000  0.000  0.000  0.000  0.000  0.000
tot   -0.000  0.003  0.007  0.003  0.890  0.000  0.000  0.000  0.000  0.000  0.000  0.000  0.000  0.000  0.000  0.000  0.902
```

In LAK, on a 5×5×5 mesh, the highest filled level is at 2.7522 eV. The settings and the last cycles are below, and then, as a sample of VASP's projections, those of the highest filled band at the first k-point. The atoms are 6 H, 1 Co, 3 Cs, in that order.

```
ENCUT = 500
ISMEAR = 0
SIGMA = 0.03
METAGGA = LAK
LORBIT = 1
RWIGS = 0.6 1.26 1.45

       N       E                     dE             d eps       ncg     rms          rms(c)
DAV:  11     0.862246801218E+02   -0.35505E-04   -0.27611E-04  1072   0.130E-01    0.405E-02
DAV:  12     0.862246785886E+02   -0.15333E-05   -0.77197E-05   916   0.786E-02
   1 F= 0.86224679E+02 E0= 0.86224679E+02  d E =-.662161E-12

band    25 # energy    2.75218612 # occ.  2.00000000
ion      s     py     pz     px    dxy    dyz    dz2    dxz  x2-y2  fy3x2   fxyz   fyz2    fz3   fxz2   fzx2    fx3    tot
    1  0.000  0.000  0.000  0.001  0.000  0.000  0.000  0.000  0.000  0.000  0.000  0.000  0.000  0.000  0.000  0.000  0.002
    2  0.000  0.000  0.000  0.000  0.000  0.000  0.000  0.000  0.000  0.000  0.000  0.000  0.000  0.000  0.000  0.000  0.000
    3  0.000  0.000  0.000  0.000  0.000  0.000  0.000  0.000  0.000  0.000  0.000  0.000  0.000  0.000  0.000  0.000  0.000
    4  0.000  0.001  0.000  0.000  0.000  0.000  0.000  0.000  0.000  0.000  0.000  0.000  0.000  0.000  0.000  0.000  0.002
    5  0.000  0.001  0.000  0.000  0.000  0.000  0.000  0.000  0.000  0.000  0.000  0.000  0.000  0.000  0.000  0.000  0.002
    6  0.000  0.000  0.000  0.001  0.000  0.000  0.000  0.000  0.000  0.000  0.000  0.000  0.000  0.000  0.000  0.000  0.002
    7 -0.000  0.000  0.000  0.000  0.895  0.000  0.000  0.000  0.000  0.000  0.000  0.000  0.000  0.000  0.000  0.000  0.895
    8  0.000  0.000  0.003  0.000  0.000  0.000  0.000  0.000  0.000  0.000  0.000  0.000  0.000  0.000  0.000  0.000  0.003
    9  0.000  0.000  0.003  0.000  0.000  0.000  0.000  0.000  0.000  0.000  0.000  0.000  0.000  0.000  0.000  0.000  0.003
   10  0.000  0.000  0.000  0.000  0.000  0.000  0.000  0.000  0.000  0.000  0.000  0.000  0.000  0.000  0.000  0.000  0.000
tot   -0.000  0.003  0.006  0.003  0.897  0.000  0.000  0.000  0.000  0.000  0.000  0.000  0.000  0.000  0.000  0.000  0.908
```

The filled states of r²SCAN, per eV and atom, summed from VASP's projections with a Gaussian of standard deviation 0.15 eV, and the two spectra in barns per eV and atom, are below. Rows with next to no filled states are left out.

| Binding energy (eV) | H s | H p | Co s | Co p | Co d | Co f | Cs s | Cs p | Cs d | At 1.5 keV | At 6 keV |
| --- | --- | --- | --- | --- | --- | --- | --- | --- | --- | --- | --- |
| -0.4 | 0.000 | 0.000 | 0.000 | 0.000 | 0.019 | 0.000 | 0.000 | 0.000 | 0.000 | 95.7 | 0.495 |
| -0.2 | 0.000 | 0.002 | 0.000 | 0.000 | 0.374 | 0.000 | 0.000 | 0.002 | 0.001 | 274 | 1.42 |
| 0.0 | 0.001 | 0.008 | 0.000 | 0.000 | 1.314 | 0.000 | 0.001 | 0.005 | 0.004 | 428 | 2.21 |
| 0.2 | 0.000 | 0.005 | 0.000 | 0.000 | 0.817 | 0.000 | 0.001 | 0.003 | 0.002 | 362 | 1.87 |
| 0.4 | 0.000 | 0.001 | 0.000 | 0.000 | 0.091 | 0.000 | 0.000 | 0.000 | 0.000 | 166 | 0.858 |
| 0.6 | 0.000 | 0.000 | 0.000 | 0.000 | 0.002 | 0.000 | 0.000 | 0.000 | 0.000 | 41.5 | 0.215 |
| 1.2 | 0.001 | 0.000 | 0.000 | 0.000 | 0.000 | 0.000 | 0.000 | 0.000 | 0.000 | 10.1 | 0.365 |
| 1.4 | 0.018 | 0.000 | 0.000 | 0.007 | 0.000 | 0.000 | 0.000 | 0.004 | 0.000 | 39.1 | 1.41 |
| 1.6 | 0.108 | 0.001 | 0.000 | 0.039 | 0.003 | 0.002 | 0.001 | 0.020 | 0.003 | 94.5 | 3.39 |
| 1.8 | 0.232 | 0.001 | 0.000 | 0.084 | 0.010 | 0.005 | 0.003 | 0.041 | 0.009 | 147 | 5.21 |
| 2.0 | 0.239 | 0.002 | 0.000 | 0.084 | 0.015 | 0.005 | 0.005 | 0.037 | 0.012 | 156 | 5.34 |
| 2.2 | 0.144 | 0.001 | 0.000 | 0.049 | 0.018 | 0.003 | 0.004 | 0.018 | 0.009 | 137 | 3.95 |
| 2.4 | 0.098 | 0.001 | 0.000 | 0.017 | 0.106 | 0.001 | 0.002 | 0.007 | 0.005 | 145 | 2.63 |
| 2.6 | 0.197 | 0.002 | 0.000 | 0.005 | 0.389 | 0.000 | 0.001 | 0.010 | 0.006 | 175 | 2 |
| 2.8 | 0.171 | 0.002 | 0.000 | 0.002 | 0.344 | 0.000 | 0.001 | 0.007 | 0.006 | 152 | 1.39 |
| 3.0 | 0.037 | 0.000 | 0.000 | 0.000 | 0.073 | 0.000 | 0.000 | 0.001 | 0.001 | 79.5 | 0.64 |
| 3.2 | 0.002 | 0.000 | 0.000 | 0.000 | 0.004 | 0.000 | 0.000 | 0.000 | 0.000 | 23.9 | 0.176 |
| 4.6 | 0.000 | 0.000 | 0.000 | 0.000 | 0.000 | 0.000 | 0.000 | 0.000 | 0.000 | 12.3 | 0.609 |
| 4.8 | 0.015 | 0.000 | 0.012 | 0.000 | 0.000 | 0.000 | 0.000 | 0.005 | 0.000 | 42.3 | 2.1 |
| 5.0 | 0.086 | 0.001 | 0.071 | 0.000 | 0.000 | 0.000 | 0.001 | 0.031 | 0.002 | 80.3 | 3.98 |
| 5.2 | 0.095 | 0.001 | 0.078 | 0.000 | 0.000 | 0.000 | 0.001 | 0.034 | 0.002 | 85.2 | 4.24 |
| 5.4 | 0.029 | 0.000 | 0.023 | 0.000 | 0.000 | 0.000 | 0.001 | 0.009 | 0.000 | 51.9 | 2.59 |
| 5.6 | 0.005 | 0.000 | 0.004 | 0.000 | 0.000 | 0.000 | 0.000 | 0.001 | 0.000 | 19 | 0.956 |
| 5.8 | 0.001 | 0.000 | 0.001 | 0.000 | 0.000 | 0.000 | 0.000 | 0.000 | 0.000 | 4.45 | 0.227 |
| 8.2 | 0.000 | 0.000 | 0.000 | 0.000 | 0.000 | 0.000 | 0.000 | 0.020 | 0.000 | 215 | 10.5 |
| 8.4 | 0.000 | 0.000 | 0.000 | 0.000 | 0.000 | 0.000 | 0.000 | 0.324 | 0.000 | 655 | 31.9 |
| 8.6 | 0.001 | 0.000 | 0.001 | 0.000 | 0.000 | 0.000 | 0.000 | 1.148 | 0.000 | 1210 | 58.8 |
| 8.8 | 0.002 | 0.000 | 0.001 | 0.000 | 0.000 | 0.000 | 0.000 | 1.331 | 0.001 | 1440 | 70.3 |
| 9.0 | 0.003 | 0.000 | 0.001 | 0.000 | 0.000 | 0.000 | 0.001 | 0.975 | 0.001 | 1220 | 59.6 |
| 9.2 | 0.003 | 0.000 | 0.001 | 0.000 | 0.000 | 0.000 | 0.001 | 0.554 | 0.001 | 794 | 38.7 |
| 9.4 | 0.002 | 0.000 | 0.001 | 0.000 | 0.000 | 0.000 | 0.001 | 0.207 | 0.000 | 446 | 21.8 |
| 9.6 | 0.001 | 0.000 | 0.000 | 0.000 | 0.000 | 0.000 | 0.000 | 0.105 | 0.000 | 374 | 18.2 |
| 9.8 | 0.002 | 0.000 | 0.000 | 0.000 | 0.000 | 0.000 | 0.001 | 0.402 | 0.000 | 584 | 28.5 |
| 10.0 | 0.006 | 0.000 | 0.001 | 0.000 | 0.000 | 0.000 | 0.001 | 0.838 | 0.001 | 787 | 38.4 |
| 10.2 | 0.005 | 0.000 | 0.001 | 0.000 | 0.000 | 0.000 | 0.001 | 0.622 | 0.000 | 676 | 32.9 |
| 10.4 | 0.002 | 0.000 | 0.000 | 0.000 | 0.000 | 0.000 | 0.000 | 0.154 | 0.000 | 353 | 17.2 |
| 10.6 | 0.000 | 0.000 | 0.000 | 0.000 | 0.000 | 0.000 | 0.000 | 0.010 | 0.000 | 110 | 5.38 |
| 22.0 | 0.000 | 0.000 | 0.000 | 0.000 | 0.000 | 0.000 | 0.008 | 0.000 | 0.000 | 147 | 10.2 |
| 22.2 | 0.000 | 0.000 | 0.000 | 0.000 | 0.000 | 0.000 | 0.204 | 0.000 | 0.000 | 449 | 31.2 |
| 22.4 | 0.000 | 0.000 | 0.000 | 0.000 | 0.000 | 0.000 | 0.859 | 0.000 | 0.000 | 748 | 51.9 |
| 22.6 | 0.000 | 0.000 | 0.000 | 0.000 | 0.000 | 0.000 | 0.622 | 0.000 | 0.000 | 713 | 49.5 |
| 22.8 | 0.000 | 0.000 | 0.000 | 0.000 | 0.000 | 0.000 | 0.137 | 0.000 | 0.000 | 504 | 35 |
| 23.0 | 0.000 | 0.000 | 0.000 | 0.000 | 0.000 | 0.000 | 0.366 | 0.000 | 0.000 | 431 | 29.9 |
| 23.2 | 0.000 | 0.000 | 0.000 | 0.000 | 0.000 | 0.000 | 0.382 | 0.000 | 0.000 | 366 | 25.4 |
| 23.4 | 0.000 | 0.000 | 0.000 | 0.000 | 0.000 | 0.000 | 0.069 | 0.000 | 0.000 | 196 | 13.6 |
| 23.6 | 0.000 | 0.000 | 0.000 | 0.000 | 0.000 | 0.000 | 0.002 | 0.000 | 0.000 | 58.1 | 4.03 |

The peaks at 1.5 keV are below. A peak's place in LAK is the energy that has the same share of the electrons above it.

| Phase | Binding energy (eV) | In LAK (eV) | Height (b/eV per atom) | Made of |
| --- | --- | --- | --- | --- |
| Cs3CoH6 | 0.0 ± <0.1 | 0.0 | 428 | Co d 97% |
| Cs3CoH6 | 2.6 ± 0.2 | 2.4 | 175 | Co d 79%, Cs p 11% |
| Cs3CoH6 | 5.1 ± 0.1 | 5.0 | 88.9 | Co s 59%, Cs p 37% |
| Cs3CoH6 | 8.8 ± 0.1 | 8.7 | 1440 | Cs p 100% |
| Cs3CoH6 | 10.0 ± 0.2 | 9.8 | 787 | Cs p 100% |
| Cs3CoH6 | 22.5 ± 0.1 | 22.4 | 777 | Cs s 100% |

### Cs5Fe2H15, a competing phase

In r²SCAN, on a 5×5×3 mesh, the highest filled level is at 2.7746 eV. The settings and the last cycles are below, and then, as a sample of VASP's projections, those of the highest filled band at the first k-point. The atoms are 15 H, 2 Fe, 5 Cs, in that order.

```
ENCUT = 500
ISMEAR = 0
SIGMA = 0.03
METAGGA = R2SCAN
LORBIT = 1
RWIGS = 0.6 1.32 1.45

       N       E                     dE             d eps       ncg     rms          rms(c)
DAV:  13    -0.220279850903E+03    0.12680E-04   -0.10052E-03  8176   0.200E-01    0.507E-02
DAV:  14    -0.220279833725E+03    0.17178E-04   -0.38757E-05  5640   0.101E-01
   1 F= -.22027983E+03 E0= -.22027983E+03  d E =-.413348E-19

band    46 # energy    2.77419270 # occ.  2.00000000
ion      s     py     pz     px    dxy    dyz    dz2    dxz  x2-y2  fy3x2   fxyz   fyz2    fz3   fxz2   fzx2    fx3    tot
    1  0.000  0.000  0.000  0.000  0.000  0.000  0.000  0.000  0.000  0.000  0.000  0.000  0.000  0.000  0.000  0.000  0.000
    2  0.000  0.000  0.000  0.000  0.000  0.000  0.000  0.000  0.000  0.000  0.000  0.000  0.000  0.000  0.000  0.000  0.000
    3  0.000  0.000  0.000  0.001  0.000  0.000  0.000  0.000  0.000  0.000  0.000  0.000  0.000  0.000  0.000  0.000  0.001
    4  0.000  0.001  0.001  0.000  0.000  0.000  0.000  0.000  0.000  0.000  0.000  0.000  0.000  0.000  0.000  0.000  0.002
    5  0.000  0.000  0.000  0.000  0.000  0.000  0.000  0.000  0.000  0.000  0.000  0.000  0.000  0.000  0.000  0.000  0.000
    6  0.000  0.000  0.000  0.000  0.000  0.000  0.000  0.000  0.000  0.000  0.000  0.000  0.000  0.000  0.000  0.000  0.000
    7  0.000  0.000  0.000  0.000  0.000  0.000  0.000  0.000  0.000  0.000  0.000  0.000  0.000  0.000  0.000  0.000  0.001
    8  0.000  0.000  0.000  0.000  0.000  0.000  0.000  0.000  0.000  0.000  0.000  0.000  0.000  0.000  0.000  0.000  0.000
    9  0.000  0.001  0.001  0.000  0.000  0.000  0.000  0.000  0.000  0.000  0.000  0.000  0.000  0.000  0.000  0.000  0.002
   10  0.000  0.000  0.000  0.001  0.000  0.000  0.000  0.000  0.000  0.000  0.000  0.000  0.000  0.000  0.000  0.000  0.001
   11  0.000  0.000  0.000  0.000  0.000  0.000  0.000  0.000  0.000  0.000  0.000  0.000  0.000  0.000  0.000  0.000  0.000
   12  0.000  0.000  0.000  0.000  0.000  0.000  0.000  0.000  0.000  0.000  0.000  0.000  0.000  0.000  0.000  0.000  0.000
   13  0.000  0.000  0.000  0.000  0.000  0.000  0.000  0.000  0.000  0.000  0.000  0.000  0.000  0.000  0.000  0.000  0.001
   14  0.000  0.000  0.000  0.000  0.000  0.000  0.000  0.000  0.000  0.000  0.000  0.000  0.000  0.000  0.000  0.000  0.000
   15  0.000  0.000  0.000  0.000  0.000  0.000  0.000  0.000  0.000  0.000  0.000  0.000  0.000  0.000  0.000  0.000  0.000
   16  0.000  0.000  0.000  0.000  0.000  0.000  0.000  0.000  0.000  0.000  0.000  0.000  0.000  0.000  0.000  0.000  0.000
   17  0.000  0.000  0.000  0.000  0.571  0.000  0.000  0.289  0.000  0.000  0.000  0.000  0.000  0.000  0.000  0.000  0.860
   18  0.000  0.000  0.000  0.000  0.000  0.000  0.000  0.000  0.000  0.000  0.000  0.000  0.000  0.000  0.000  0.000  0.001
   19  0.000  0.000  0.000  0.000  0.000  0.000  0.000  0.000  0.000  0.000  0.000  0.000  0.000  0.000  0.000  0.000  0.000
   20  0.000  0.000  0.000  0.002  0.001  0.000  0.000  0.001  0.000  0.000  0.000  0.000  0.000  0.000  0.000  0.000  0.003
   21  0.000  0.000  0.000  0.000  0.000  0.000  0.000  0.000  0.000  0.000  0.000  0.000  0.000  0.000  0.000  0.000  0.000
   22  0.000  0.000  0.000  0.005  0.001  0.000  0.000  0.000  0.000  0.000  0.000  0.000  0.000  0.000  0.000  0.000  0.007
tot    0.000  0.003  0.002  0.010  0.574  0.000  0.000  0.290  0.000  0.000  0.000  0.000  0.000  0.000  0.000  0.000  0.880
```

In LAK, on a 5×5×3 mesh, the highest filled level is at 2.7214 eV. The settings and the last cycles are below, and then, as a sample of VASP's projections, those of the highest filled band at the first k-point. The atoms are 15 H, 2 Fe, 5 Cs, in that order.

```
ENCUT = 500
ISMEAR = 0
SIGMA = 0.03
METAGGA = LAK
LORBIT = 1
RWIGS = 0.6 1.32 1.45

       N       E                     dE             d eps       ncg     rms          rms(c)
DAV:  15     0.123483873573E+03   -0.84610E-05   -0.30716E-04  8728   0.195E-01    0.453E-02
DAV:  16     0.123483894183E+03    0.20610E-04   -0.62963E-05  6264   0.116E-01
   1 F= 0.12348389E+03 E0= 0.12348389E+03  d E =-.290447E-68

band    46 # energy    2.72107193 # occ.  2.00000000
ion      s     py     pz     px    dxy    dyz    dz2    dxz  x2-y2  fy3x2   fxyz   fyz2    fz3   fxz2   fzx2    fx3    tot
    1  0.000  0.000  0.000  0.000  0.000  0.000  0.000  0.000  0.000  0.000  0.000  0.000  0.000  0.000  0.000  0.000  0.000
    2  0.000  0.000  0.000  0.000  0.000  0.000  0.000  0.000  0.000  0.000  0.000  0.000  0.000  0.000  0.000  0.000  0.000
    3  0.000  0.000  0.000  0.001  0.000  0.000  0.000  0.000  0.000  0.000  0.000  0.000  0.000  0.000  0.000  0.000  0.001
    4  0.000  0.001  0.001  0.000  0.000  0.000  0.000  0.000  0.000  0.000  0.000  0.000  0.000  0.000  0.000  0.000  0.002
    5  0.000  0.000  0.000  0.000  0.000  0.000  0.000  0.000  0.000  0.000  0.000  0.000  0.000  0.000  0.000  0.000  0.000
    6  0.000  0.000  0.000  0.000  0.000  0.000  0.000  0.000  0.000  0.000  0.000  0.000  0.000  0.000  0.000  0.000  0.000
    7  0.000  0.000  0.000  0.000  0.000  0.000  0.000  0.000  0.000  0.000  0.000  0.000  0.000  0.000  0.000  0.000  0.001
    8  0.000  0.000  0.000  0.000  0.000  0.000  0.000  0.000  0.000  0.000  0.000  0.000  0.000  0.000  0.000  0.000  0.000
    9  0.000  0.001  0.001  0.000  0.000  0.000  0.000  0.000  0.000  0.000  0.000  0.000  0.000  0.000  0.000  0.000  0.002
   10  0.000  0.000  0.000  0.001  0.000  0.000  0.000  0.000  0.000  0.000  0.000  0.000  0.000  0.000  0.000  0.000  0.001
   11  0.000  0.000  0.000  0.000  0.000  0.000  0.000  0.000  0.000  0.000  0.000  0.000  0.000  0.000  0.000  0.000  0.000
   12  0.000  0.000  0.000  0.000  0.000  0.000  0.000  0.000  0.000  0.000  0.000  0.000  0.000  0.000  0.000  0.000  0.000
   13  0.000  0.000  0.000  0.000  0.000  0.000  0.000  0.000  0.000  0.000  0.000  0.000  0.000  0.000  0.000  0.000  0.001
   14  0.000  0.000  0.000  0.000  0.000  0.000  0.000  0.000  0.000  0.000  0.000  0.000  0.000  0.000  0.000  0.000  0.000
   15  0.000  0.000  0.000  0.000  0.000  0.000  0.000  0.000  0.000  0.000  0.000  0.000  0.000  0.000  0.000  0.000  0.000
   16  0.000  0.000  0.000  0.000  0.000  0.000  0.000  0.000  0.000  0.000  0.000  0.000  0.000  0.000  0.000  0.000  0.000
   17  0.000  0.000  0.000  0.000  0.576  0.000  0.000  0.294  0.000  0.000  0.000  0.000  0.000  0.000  0.000  0.000  0.870
   18  0.000  0.000  0.000  0.000  0.000  0.000  0.000  0.000  0.000  0.000  0.000  0.000  0.000  0.000  0.000  0.000  0.000
   19  0.000  0.000  0.000  0.000  0.000  0.000  0.000  0.000  0.000  0.000  0.000  0.000  0.000  0.000  0.000  0.000  0.000
   20  0.000  0.000  0.000  0.001  0.001  0.000  0.000  0.000  0.000  0.000  0.000  0.000  0.000  0.000  0.000  0.000  0.002
   21  0.000  0.000  0.000  0.000  0.000  0.000  0.000  0.000  0.000  0.000  0.000  0.000  0.000  0.000  0.000  0.000  0.000
   22  0.000  0.000  0.000  0.005  0.001  0.000  0.000  0.000  0.000  0.000  0.000  0.000  0.000  0.000  0.000  0.000  0.006
tot    0.000  0.003  0.002  0.009  0.578  0.000  0.000  0.295  0.000  0.000  0.000  0.000  0.000  0.000  0.000  0.000  0.888
```

The filled states of r²SCAN, per eV and atom, summed from VASP's projections with a Gaussian of standard deviation 0.15 eV, and the two spectra in barns per eV and atom, are below. Rows with next to no filled states are left out.

| Binding energy (eV) | H s | H p | Fe s | Fe p | Fe d | Cs s | Cs p | Cs d | At 1.5 keV | At 6 keV |
| --- | --- | --- | --- | --- | --- | --- | --- | --- | --- | --- |
| -0.4 | 0.000 | 0.000 | 0.000 | 0.000 | 0.005 | 0.000 | 0.000 | 0.000 | 20.2 | 0.12 |
| -0.2 | 0.000 | 0.001 | 0.000 | 0.000 | 0.099 | 0.000 | 0.001 | 0.001 | 59.7 | 0.353 |
| 0.0 | 0.000 | 0.003 | 0.000 | 0.000 | 0.376 | 0.000 | 0.002 | 0.002 | 95.7 | 0.565 |
| 0.2 | 0.000 | 0.002 | 0.000 | 0.000 | 0.255 | 0.000 | 0.001 | 0.001 | 83.4 | 0.492 |
| 0.4 | 0.000 | 0.000 | 0.000 | 0.000 | 0.031 | 0.000 | 0.000 | 0.000 | 39.5 | 0.233 |
| 0.6 | 0.000 | 0.000 | 0.000 | 0.000 | 0.001 | 0.000 | 0.000 | 0.000 | 10.2 | 0.0602 |
| 1.2 | 0.000 | 0.000 | 0.000 | 0.000 | 0.017 | 0.000 | 0.000 | 0.000 | 20.7 | 0.124 |
| 1.4 | 0.000 | 0.002 | 0.000 | 0.000 | 0.135 | 0.000 | 0.001 | 0.000 | 42.9 | 0.263 |
| 1.6 | 0.000 | 0.002 | 0.000 | 0.001 | 0.186 | 0.000 | 0.001 | 0.001 | 49.8 | 0.349 |
| 1.8 | 0.002 | 0.001 | 0.000 | 0.001 | 0.045 | 0.000 | 0.001 | 0.000 | 39.3 | 0.456 |
| 2.0 | 0.022 | 0.000 | 0.000 | 0.008 | 0.011 | 0.000 | 0.004 | 0.001 | 42.7 | 0.816 |
| 2.2 | 0.055 | 0.001 | 0.000 | 0.016 | 0.070 | 0.001 | 0.009 | 0.003 | 75.9 | 1.34 |
| 2.4 | 0.088 | 0.004 | 0.000 | 0.014 | 0.264 | 0.001 | 0.010 | 0.003 | 117 | 1.7 |
| 2.6 | 0.110 | 0.004 | 0.000 | 0.009 | 0.320 | 0.001 | 0.009 | 0.003 | 131 | 1.82 |
| 2.8 | 0.098 | 0.002 | 0.001 | 0.013 | 0.176 | 0.001 | 0.009 | 0.003 | 119 | 2 |
| 3.0 | 0.122 | 0.001 | 0.001 | 0.031 | 0.102 | 0.001 | 0.015 | 0.004 | 106 | 2.33 |
| 3.2 | 0.128 | 0.001 | 0.001 | 0.045 | 0.060 | 0.002 | 0.017 | 0.005 | 96.2 | 2.39 |
| 3.4 | 0.078 | 0.001 | 0.001 | 0.026 | 0.059 | 0.001 | 0.009 | 0.003 | 92.3 | 2.02 |
| 3.6 | 0.092 | 0.002 | 0.001 | 0.016 | 0.181 | 0.001 | 0.008 | 0.002 | 102 | 1.68 |
| 3.8 | 0.127 | 0.003 | 0.001 | 0.019 | 0.262 | 0.001 | 0.008 | 0.002 | 107 | 1.53 |
| 4.0 | 0.095 | 0.002 | 0.000 | 0.026 | 0.126 | 0.001 | 0.008 | 0.002 | 91.3 | 1.48 |
| 4.2 | 0.105 | 0.002 | 0.000 | 0.049 | 0.024 | 0.001 | 0.013 | 0.002 | 68.4 | 1.45 |
| 4.4 | 0.086 | 0.001 | 0.000 | 0.042 | 0.012 | 0.001 | 0.010 | 0.002 | 45.9 | 1.16 |
| 4.6 | 0.024 | 0.000 | 0.000 | 0.011 | 0.003 | 0.000 | 0.002 | 0.001 | 23 | 0.618 |
| 4.8 | 0.001 | 0.000 | 0.000 | 0.001 | 0.000 | 0.000 | 0.000 | 0.000 | 7.32 | 0.199 |
| 5.8 | 0.004 | 0.000 | 0.003 | 0.000 | 0.000 | 0.000 | 0.002 | 0.000 | 15.7 | 0.736 |
| 6.0 | 0.027 | 0.000 | 0.021 | 0.000 | 0.003 | 0.000 | 0.013 | 0.001 | 37.1 | 1.71 |
| 6.2 | 0.056 | 0.001 | 0.040 | 0.001 | 0.009 | 0.001 | 0.022 | 0.001 | 56.4 | 2.48 |
| 6.4 | 0.070 | 0.001 | 0.032 | 0.005 | 0.028 | 0.001 | 0.017 | 0.001 | 59.9 | 2.42 |
| 6.6 | 0.071 | 0.002 | 0.020 | 0.008 | 0.039 | 0.001 | 0.011 | 0.001 | 46.3 | 1.7 |
| 6.8 | 0.024 | 0.001 | 0.006 | 0.003 | 0.013 | 0.000 | 0.003 | 0.000 | 24.8 | 0.845 |
| 7.0 | 0.002 | 0.000 | 0.001 | 0.000 | 0.001 | 0.000 | 0.000 | 0.000 | 8.42 | 0.276 |
| 8.4 | 0.004 | 0.000 | 0.002 | 0.000 | 0.000 | 0.000 | 0.005 | 0.000 | 26.8 | 1.27 |
| 8.6 | 0.027 | 0.001 | 0.012 | 0.002 | 0.003 | 0.000 | 0.036 | 0.000 | 73.7 | 3.5 |
| 8.8 | 0.047 | 0.001 | 0.020 | 0.004 | 0.005 | 0.000 | 0.075 | 0.000 | 164 | 7.87 |
| 9.0 | 0.027 | 0.001 | 0.011 | 0.002 | 0.003 | 0.000 | 0.180 | 0.000 | 326 | 15.8 |
| 9.2 | 0.010 | 0.000 | 0.004 | 0.001 | 0.001 | 0.000 | 0.460 | 0.000 | 533 | 25.9 |
| 9.4 | 0.008 | 0.000 | 0.003 | 0.001 | 0.001 | 0.000 | 0.513 | 0.000 | 715 | 34.8 |
| 9.6 | 0.006 | 0.000 | 0.002 | 0.001 | 0.001 | 0.000 | 0.678 | 0.000 | 859 | 41.8 |
| 9.8 | 0.006 | 0.000 | 0.002 | 0.001 | 0.001 | 0.000 | 0.761 | 0.000 | 925 | 45.1 |
| 10.0 | 0.010 | 0.000 | 0.004 | 0.001 | 0.001 | 0.000 | 0.707 | 0.000 | 847 | 41.3 |
| 10.2 | 0.013 | 0.000 | 0.006 | 0.001 | 0.001 | 0.000 | 0.481 | 0.000 | 648 | 31.6 |
| 10.4 | 0.011 | 0.000 | 0.006 | 0.001 | 0.001 | 0.000 | 0.239 | 0.000 | 468 | 22.8 |
| 10.6 | 0.007 | 0.000 | 0.003 | 0.001 | 0.000 | 0.000 | 0.293 | 0.000 | 407 | 19.8 |
| 10.8 | 0.010 | 0.000 | 0.004 | 0.001 | 0.001 | 0.000 | 0.358 | 0.000 | 375 | 18.3 |
| 11.0 | 0.011 | 0.000 | 0.005 | 0.001 | 0.000 | 0.000 | 0.201 | 0.000 | 265 | 12.9 |
| 11.2 | 0.004 | 0.000 | 0.002 | 0.000 | 0.000 | 0.000 | 0.053 | 0.000 | 126 | 6.15 |
| 11.4 | 0.000 | 0.000 | 0.000 | 0.000 | 0.000 | 0.000 | 0.004 | 0.000 | 38.8 | 1.89 |
| 22.4 | 0.000 | 0.000 | 0.000 | 0.000 | 0.000 | 0.012 | 0.000 | 0.000 | 65.6 | 4.55 |
| 22.6 | 0.000 | 0.000 | 0.000 | 0.000 | 0.000 | 0.122 | 0.000 | 0.000 | 157 | 10.9 |
| 22.8 | 0.000 | 0.000 | 0.000 | 0.000 | 0.000 | 0.213 | 0.000 | 0.000 | 246 | 17 |
| 23.0 | 0.000 | 0.000 | 0.000 | 0.000 | 0.000 | 0.165 | 0.000 | 0.000 | 342 | 23.7 |
| 23.2 | 0.000 | 0.000 | 0.000 | 0.000 | 0.000 | 0.392 | 0.000 | 0.000 | 468 | 32.5 |
| 23.4 | 0.000 | 0.000 | 0.000 | 0.000 | 0.000 | 0.507 | 0.000 | 0.000 | 491 | 34.1 |
| 23.6 | 0.000 | 0.000 | 0.000 | 0.000 | 0.000 | 0.193 | 0.000 | 0.000 | 363 | 25.2 |
| 23.8 | 0.000 | 0.000 | 0.000 | 0.000 | 0.000 | 0.122 | 0.000 | 0.000 | 249 | 17.3 |
| 24.0 | 0.000 | 0.000 | 0.000 | 0.000 | 0.000 | 0.210 | 0.000 | 0.000 | 195 | 13.6 |
| 24.2 | 0.000 | 0.000 | 0.000 | 0.000 | 0.000 | 0.068 | 0.000 | 0.000 | 119 | 8.27 |
| 24.4 | 0.000 | 0.000 | 0.000 | 0.000 | 0.000 | 0.004 | 0.000 | 0.000 | 42.7 | 2.97 |

The peaks at 1.5 keV are below. A peak's place in LAK is the energy that has the same share of the electrons above it.

| Phase | Binding energy (eV) | In LAK (eV) | Height (b/eV per atom) | Made of |
| --- | --- | --- | --- | --- |
| Cs5Fe2H15 | 0.1 ± <0.1 | 0.1 | 96.4 | Fe d 95% |
| Cs5Fe2H15 | 1.6 ± <0.1 | 1.6 | 49.8 | Fe d 92% |
| Cs5Fe2H15 | 2.6 ± 0.1 | 2.5 | 131 | Fe d 72%, Cs p 17% |
| Cs5Fe2H15 | 3.8 ± 0.1 | 3.7 | 107 | Fe d 66%, Cs p 15%, Fe p 15% |
| Cs5Fe2H15 | 6.3 ± 0.1 | 6.2 | 60.5 | Fe s 43%, Cs p 37%, Fe d 12% |
| Cs5Fe2H15 | 9.8 ± 0.1 | 9.7 | 925 | Cs p 100% |
| Cs5Fe2H15 | 23.3 ± 0.1 | 23.2 | 502 | Cs s 100% |

### CsGaH4, a competing phase

In r²SCAN, on a 5×4×3 mesh, the highest filled level is at -1.5236 eV. The settings and the last cycles are below, and then, as a sample of VASP's projections, those of the highest filled band at the first k-point. The atoms are 16 H, 4 Ga, 4 Cs, in that order.

```
ENCUT = 500
ISMEAR = 0
SIGMA = 0.03
METAGGA = R2SCAN
LORBIT = 1
RWIGS = 0.6 1.22 1.45

       N       E                     dE             d eps       ncg     rms          rms(c)
DAV:   9    -0.214420959440E+03   -0.48288E-04   -0.50560E-06  2488   0.175E-02    0.123E-02
DAV:  10    -0.214420950915E+03    0.85251E-05   -0.31989E-06  2370   0.104E-02
   1 F= -.21442095E+03 E0= -.21442095E+03  d E =-.681973E-22

band    52 # energy   -1.52357730 # occ.  2.00000000
ion      s     py     pz     px    dxy    dyz    dz2    dxz  x2-y2  fy3x2   fxyz   fyz2    fz3   fxz2   fzx2    fx3    tot
    1  0.047  0.000  0.000  0.000  0.000  0.000  0.000  0.000  0.000  0.000  0.000  0.000  0.000  0.000  0.000  0.000  0.047
    2  0.047  0.000  0.000  0.000  0.000  0.000  0.000  0.000  0.000  0.000  0.000  0.000  0.000  0.000  0.000  0.000  0.047
    3  0.047  0.000  0.000  0.000  0.000  0.000  0.000  0.000  0.000  0.000  0.000  0.000  0.000  0.000  0.000  0.000  0.047
    4  0.047  0.000  0.000  0.000  0.000  0.000  0.000  0.000  0.000  0.000  0.000  0.000  0.000  0.000  0.000  0.000  0.047
    5  0.027  0.000  0.000  0.000  0.000  0.000  0.000  0.000  0.000  0.000  0.000  0.000  0.000  0.000  0.000  0.000  0.027
    6  0.027  0.000  0.000  0.000  0.000  0.000  0.000  0.000  0.000  0.000  0.000  0.000  0.000  0.000  0.000  0.000  0.027
    7  0.027  0.000  0.000  0.000  0.000  0.000  0.000  0.000  0.000  0.000  0.000  0.000  0.000  0.000  0.000  0.000  0.027
    8  0.027  0.000  0.000  0.000  0.000  0.000  0.000  0.000  0.000  0.000  0.000  0.000  0.000  0.000  0.000  0.000  0.027
    9  0.001  0.000  0.000  0.000  0.000  0.000  0.000  0.000  0.000  0.000  0.000  0.000  0.000  0.000  0.000  0.000  0.001
   10  0.001  0.000  0.000  0.000  0.000  0.000  0.000  0.000  0.000  0.000  0.000  0.000  0.000  0.000  0.000  0.000  0.001
   11  0.001  0.000  0.000  0.000  0.000  0.000  0.000  0.000  0.000  0.000  0.000  0.000  0.000  0.000  0.000  0.000  0.001
   12  0.001  0.000  0.000  0.000  0.000  0.000  0.000  0.000  0.000  0.000  0.000  0.000  0.000  0.000  0.000  0.000  0.001
   13  0.001  0.000  0.000  0.000  0.000  0.000  0.000  0.000  0.000  0.000  0.000  0.000  0.000  0.000  0.000  0.000  0.001
   14  0.001  0.000  0.000  0.000  0.000  0.000  0.000  0.000  0.000  0.000  0.000  0.000  0.000  0.000  0.000  0.000  0.001
   15  0.001  0.000  0.000  0.000  0.000  0.000  0.000  0.000  0.000  0.000  0.000  0.000  0.000  0.000  0.000  0.000  0.001
   16  0.001  0.000  0.000  0.000  0.000  0.000  0.000  0.000  0.000  0.000  0.000  0.000  0.000  0.000  0.000  0.000  0.001
   17  0.000  0.000  0.002  0.036  0.000  0.000  0.002  0.002  0.002  0.000  0.000  0.000  0.000  0.000  0.000  0.000  0.045
   18  0.000  0.000  0.002  0.036  0.000  0.000  0.002  0.002  0.002  0.000  0.000  0.000  0.000  0.000  0.000  0.000  0.045
   19  0.000  0.000  0.002  0.036  0.000  0.000  0.002  0.002  0.002  0.000  0.000  0.000  0.000  0.000  0.000  0.000  0.045
   20  0.000  0.000  0.002  0.036  0.000  0.000  0.002  0.002  0.002  0.000  0.000  0.000  0.000  0.000  0.000  0.000  0.045
   21  0.000  0.000  0.000  0.000  0.000  0.000  0.000  0.000  0.000  0.000  0.000  0.000  0.000  0.000  0.000  0.000  0.001
   22  0.000  0.000  0.000  0.000  0.000  0.000  0.000  0.000  0.000  0.000  0.000  0.000  0.000  0.000  0.000  0.000  0.001
   23  0.000  0.000  0.000  0.000  0.000  0.000  0.000  0.000  0.000  0.000  0.000  0.000  0.000  0.000  0.000  0.000  0.001
   24  0.000  0.000  0.000  0.000  0.000  0.000  0.000  0.000  0.000  0.000  0.000  0.000  0.000  0.000  0.000  0.000  0.001
tot    0.304  0.000  0.009  0.147  0.000  0.000  0.009  0.009  0.008  0.000  0.000  0.000  0.001  0.000  0.000  0.001  0.489
```

In LAK, on a 5×4×3 mesh, the highest filled level is at -1.5194 eV. The settings and the last cycles are below, and then, as a sample of VASP's projections, those of the highest filled band at the first k-point. The atoms are 16 H, 4 Ga, 4 Cs, in that order.

```
ENCUT = 500
ISMEAR = 0
SIGMA = 0.03
METAGGA = LAK
LORBIT = 1
RWIGS = 0.6 1.22 1.45

       N       E                     dE             d eps       ncg     rms          rms(c)
DAV:  12     0.130648641319E+03    0.21303E-03   -0.89555E-06  2330   0.106E-02    0.275E-03
DAV:  13     0.130648628598E+03   -0.12721E-04   -0.44684E-06  2226   0.109E-02
   1 F= 0.13064863E+03 E0= 0.13064863E+03  d E =-.497673E-14

band    52 # energy   -1.51937848 # occ.  2.00000000
ion      s     py     pz     px    dxy    dyz    dz2    dxz  x2-y2  fy3x2   fxyz   fyz2    fz3   fxz2   fzx2    fx3    tot
    1  0.047  0.000  0.000  0.000  0.000  0.000  0.000  0.000  0.000  0.000  0.000  0.000  0.000  0.000  0.000  0.000  0.048
    2  0.047  0.000  0.000  0.000  0.000  0.000  0.000  0.000  0.000  0.000  0.000  0.000  0.000  0.000  0.000  0.000  0.048
    3  0.047  0.000  0.000  0.000  0.000  0.000  0.000  0.000  0.000  0.000  0.000  0.000  0.000  0.000  0.000  0.000  0.048
    4  0.047  0.000  0.000  0.000  0.000  0.000  0.000  0.000  0.000  0.000  0.000  0.000  0.000  0.000  0.000  0.000  0.048
    5  0.027  0.000  0.000  0.000  0.000  0.000  0.000  0.000  0.000  0.000  0.000  0.000  0.000  0.000  0.000  0.000  0.027
    6  0.027  0.000  0.000  0.000  0.000  0.000  0.000  0.000  0.000  0.000  0.000  0.000  0.000  0.000  0.000  0.000  0.027
    7  0.027  0.000  0.000  0.000  0.000  0.000  0.000  0.000  0.000  0.000  0.000  0.000  0.000  0.000  0.000  0.000  0.027
    8  0.027  0.000  0.000  0.000  0.000  0.000  0.000  0.000  0.000  0.000  0.000  0.000  0.000  0.000  0.000  0.000  0.027
    9  0.001  0.000  0.000  0.000  0.000  0.000  0.000  0.000  0.000  0.000  0.000  0.000  0.000  0.000  0.000  0.000  0.001
   10  0.001  0.000  0.000  0.000  0.000  0.000  0.000  0.000  0.000  0.000  0.000  0.000  0.000  0.000  0.000  0.000  0.001
   11  0.001  0.000  0.000  0.000  0.000  0.000  0.000  0.000  0.000  0.000  0.000  0.000  0.000  0.000  0.000  0.000  0.001
   12  0.001  0.000  0.000  0.000  0.000  0.000  0.000  0.000  0.000  0.000  0.000  0.000  0.000  0.000  0.000  0.000  0.001
   13  0.001  0.000  0.000  0.000  0.000  0.000  0.000  0.000  0.000  0.000  0.000  0.000  0.000  0.000  0.000  0.000  0.001
   14  0.001  0.000  0.000  0.000  0.000  0.000  0.000  0.000  0.000  0.000  0.000  0.000  0.000  0.000  0.000  0.000  0.001
   15  0.001  0.000  0.000  0.000  0.000  0.000  0.000  0.000  0.000  0.000  0.000  0.000  0.000  0.000  0.000  0.000  0.001
   16  0.001  0.000  0.000  0.000  0.000  0.000  0.000  0.000  0.000  0.000  0.000  0.000  0.000  0.000  0.000  0.000  0.001
   17  0.000  0.000  0.002  0.035  0.000  0.000  0.002  0.002  0.002  0.000  0.000  0.000  0.000  0.000  0.000  0.000  0.044
   18  0.000  0.000  0.002  0.035  0.000  0.000  0.002  0.002  0.002  0.000  0.000  0.000  0.000  0.000  0.000  0.000  0.044
   19  0.000  0.000  0.002  0.035  0.000  0.000  0.002  0.002  0.002  0.000  0.000  0.000  0.000  0.000  0.000  0.000  0.044
   20  0.000  0.000  0.002  0.035  0.000  0.000  0.002  0.002  0.002  0.000  0.000  0.000  0.000  0.000  0.000  0.000  0.044
   21  0.000  0.000  0.000  0.000  0.000  0.000  0.000  0.000  0.000  0.000  0.000  0.000  0.000  0.000  0.000  0.000  0.001
   22  0.000  0.000  0.000  0.000  0.000  0.000  0.000  0.000  0.000  0.000  0.000  0.000  0.000  0.000  0.000  0.000  0.001
   23  0.000  0.000  0.000  0.000  0.000  0.000  0.000  0.000  0.000  0.000  0.000  0.000  0.000  0.000  0.000  0.000  0.001
   24  0.000  0.000  0.000  0.000  0.000  0.000  0.000  0.000  0.000  0.000  0.000  0.000  0.000  0.000  0.000  0.000  0.001
tot    0.305  0.000  0.010  0.143  0.000  0.000  0.009  0.010  0.008  0.000  0.000  0.000  0.001  0.000  0.000  0.001  0.488
```

The filled states of r²SCAN, per eV and atom, summed from VASP's projections with a Gaussian of standard deviation 0.15 eV, and the two spectra in barns per eV and atom, are below. Rows with next to no filled states are left out.

| Binding energy (eV) | H s | Ga s | Ga p | Ga d | Cs s | Cs p | Cs d | At 1.5 keV | At 6 keV |
| --- | --- | --- | --- | --- | --- | --- | --- | --- | --- |
| -0.4 | 0.001 | 0.000 | 0.000 | 0.000 | 0.000 | 0.000 | 0.000 | 10.3 | 0.246 |
| -0.2 | 0.020 | 0.000 | 0.010 | 0.002 | 0.000 | 0.001 | 0.000 | 42.4 | 1.03 |
| 0.0 | 0.136 | 0.000 | 0.066 | 0.012 | 0.000 | 0.007 | 0.002 | 107 | 2.64 |
| 0.2 | 0.297 | 0.001 | 0.144 | 0.025 | 0.000 | 0.021 | 0.004 | 177 | 4.38 |
| 0.4 | 0.334 | 0.001 | 0.164 | 0.027 | 0.001 | 0.032 | 0.005 | 206 | 5.12 |
| 0.6 | 0.278 | 0.001 | 0.139 | 0.022 | 0.002 | 0.029 | 0.004 | 184 | 4.64 |
| 0.8 | 0.177 | 0.001 | 0.089 | 0.014 | 0.003 | 0.016 | 0.003 | 129 | 3.35 |
| 1.0 | 0.078 | 0.001 | 0.039 | 0.006 | 0.002 | 0.006 | 0.001 | 70.7 | 1.87 |
| 1.2 | 0.021 | 0.000 | 0.011 | 0.002 | 0.001 | 0.001 | 0.000 | 29.2 | 0.786 |
| 1.4 | 0.003 | 0.000 | 0.001 | 0.000 | 0.000 | 0.000 | 0.000 | 8.72 | 0.238 |
| 4.2 | 0.000 | 0.001 | 0.000 | 0.000 | 0.000 | 0.001 | 0.000 | 25.4 | 1.34 |
| 4.4 | 0.010 | 0.021 | 0.000 | 0.000 | 0.000 | 0.014 | 0.000 | 91.8 | 4.84 |
| 4.6 | 0.062 | 0.123 | 0.000 | 0.000 | 0.000 | 0.074 | 0.000 | 193 | 10.2 |
| 4.8 | 0.101 | 0.200 | 0.000 | 0.000 | 0.001 | 0.110 | 0.001 | 239 | 12.6 |
| 5.0 | 0.053 | 0.103 | 0.000 | 0.000 | 0.000 | 0.054 | 0.000 | 179 | 9.47 |
| 5.2 | 0.013 | 0.025 | 0.000 | 0.000 | 0.000 | 0.014 | 0.000 | 85.9 | 4.54 |
| 5.4 | 0.003 | 0.005 | 0.000 | 0.000 | 0.000 | 0.003 | 0.000 | 41.9 | 2.16 |
| 5.6 | 0.001 | 0.001 | 0.000 | 0.000 | 0.000 | 0.003 | 0.000 | 109 | 5.32 |
| 5.8 | 0.000 | 0.000 | 0.000 | 0.000 | 0.000 | 0.101 | 0.000 | 400 | 19.5 |
| 6.0 | 0.002 | 0.001 | 0.001 | 0.000 | 0.000 | 0.747 | 0.000 | 892 | 43.5 |
| 6.2 | 0.008 | 0.007 | 0.002 | 0.001 | 0.000 | 1.252 | 0.000 | 1200 | 58.4 |
| 6.4 | 0.020 | 0.026 | 0.002 | 0.001 | 0.000 | 0.794 | 0.000 | 1050 | 51 |
| 6.6 | 0.024 | 0.035 | 0.001 | 0.000 | 0.000 | 0.433 | 0.000 | 652 | 31.9 |
| 6.8 | 0.009 | 0.014 | 0.000 | 0.000 | 0.000 | 0.134 | 0.000 | 301 | 14.8 |
| 7.0 | 0.001 | 0.002 | 0.000 | 0.000 | 0.000 | 0.013 | 0.000 | 96.4 | 4.74 |
| 11.2 | 0.000 | 0.000 | 0.000 | 0.026 | 0.000 | 0.000 | 0.000 | 473 | 2.39 |
| 11.4 | 0.001 | 0.000 | 0.000 | 0.571 | 0.000 | 0.000 | 0.000 | 1590 | 7.99 |
| 11.6 | 0.009 | 0.000 | 0.000 | 2.710 | 0.000 | 0.000 | 0.000 | 3050 | 15.4 |
| 11.8 | 0.023 | 0.000 | 0.001 | 3.527 | 0.000 | 0.000 | 0.000 | 3390 | 17.1 |
| 12.0 | 0.010 | 0.000 | 0.000 | 1.185 | 0.000 | 0.000 | 0.000 | 2160 | 10.9 |
| 12.2 | 0.001 | 0.000 | 0.000 | 0.080 | 0.000 | 0.000 | 0.000 | 781 | 3.94 |
| 12.4 | 0.000 | 0.000 | 0.000 | 0.001 | 0.000 | 0.000 | 0.000 | 158 | 0.798 |
| 19.2 | 0.000 | 0.000 | 0.000 | 0.000 | 0.007 | 0.000 | 0.000 | 122 | 8.47 |
| 19.4 | 0.000 | 0.000 | 0.000 | 0.000 | 0.169 | 0.000 | 0.000 | 373 | 25.9 |
| 19.6 | 0.000 | 0.000 | 0.000 | 0.000 | 0.718 | 0.000 | 0.000 | 617 | 42.8 |
| 19.8 | 0.000 | 0.000 | 0.000 | 0.000 | 0.517 | 0.000 | 0.000 | 550 | 38.2 |
| 20.0 | 0.000 | 0.000 | 0.000 | 0.000 | 0.063 | 0.000 | 0.000 | 265 | 18.4 |
| 20.2 | 0.000 | 0.000 | 0.000 | 0.000 | 0.001 | 0.000 | 0.000 | 69.1 | 4.79 |

The peaks at 1.5 keV are below. A peak's place in LAK is the energy that has the same share of the electrons above it.

| Phase | Binding energy (eV) | In LAK (eV) | Height (b/eV per atom) | Made of |
| --- | --- | --- | --- | --- |
| CsGaH4 | 0.4 ± <0.1 | 0.4 | 206 | Ga p 61%, Cs p 19%, Ga d 16% |
| CsGaH4 | 4.8 ± 0.1 | 4.7 | 239 | Ga s 57%, Cs p 42% |
| CsGaH4 | 6.2 ± 0.1 | 6.1 | 1200 | Cs p 99% |
| CsGaH4 | 11.7 ± 0.1 | 11.6 | 3450 | Ga d 100% |
| CsGaH4 | 19.7 ± 0.1 | 19.6 | 629 | Cs s 100% |

### ScH3, a competing phase

In r²SCAN, on a 6×6×5 mesh, the highest filled level is at 5.0970 eV. The settings and the last cycles are below, and then, as a sample of VASP's projections, those of the highest filled band at the first k-point. The atoms are 18 H, 6 Sc, in that order.

```
ENCUT = 500
ISMEAR = 0
SIGMA = 0.03
METAGGA = R2SCAN
LORBIT = 1
RWIGS = 0.6 1.45

       N       E                     dE             d eps       ncg     rms          rms(c)
DAV:   6    -0.159679221424E+03    0.44162E-04   -0.40072E-04  4680   0.162E-01    0.142E-02
DAV:   7    -0.159679215033E+03    0.63903E-05   -0.22544E-05  3280   0.739E-02
   1 F= -.15967922E+03 E0= -.15967922E+03  d E =-.383022E-33

band    42 # energy    4.84237123 # occ.  2.00000000
ion      s     py     pz     px    dxy    dyz    dz2    dxz  x2-y2  fy3x2   fxyz   fyz2    fz3   fxz2   fzx2    fx3    tot
    1  0.014  0.000  0.000  0.000  0.000  0.000  0.000  0.000  0.000  0.000  0.000  0.000  0.000  0.000  0.000  0.000  0.014
    2  0.014  0.000  0.000  0.000  0.000  0.000  0.000  0.000  0.000  0.000  0.000  0.000  0.000  0.000  0.000  0.000  0.014
    3  0.014  0.000  0.000  0.000  0.000  0.000  0.000  0.000  0.000  0.000  0.000  0.000  0.000  0.000  0.000  0.000  0.014
    4  0.014  0.000  0.000  0.000  0.000  0.000  0.000  0.000  0.000  0.000  0.000  0.000  0.000  0.000  0.000  0.000  0.014
    5  0.014  0.000  0.000  0.000  0.000  0.000  0.000  0.000  0.000  0.000  0.000  0.000  0.000  0.000  0.000  0.000  0.014
    6  0.014  0.000  0.000  0.000  0.000  0.000  0.000  0.000  0.000  0.000  0.000  0.000  0.000  0.000  0.000  0.000  0.014
    7  0.006  0.000  0.000  0.001  0.000  0.000  0.000  0.000  0.000  0.000  0.000  0.000  0.000  0.000  0.000  0.000  0.007
    8  0.006  0.001  0.000  0.000  0.000  0.000  0.000  0.000  0.000  0.000  0.000  0.000  0.000  0.000  0.000  0.000  0.007
    9  0.006  0.000  0.000  0.000  0.000  0.000  0.000  0.000  0.000  0.000  0.000  0.000  0.000  0.000  0.000  0.000  0.007
   10  0.006  0.000  0.000  0.001  0.000  0.000  0.000  0.000  0.000  0.000  0.000  0.000  0.000  0.000  0.000  0.000  0.007
   11  0.006  0.001  0.000  0.000  0.000  0.000  0.000  0.000  0.000  0.000  0.000  0.000  0.000  0.000  0.000  0.000  0.007
   12  0.006  0.000  0.000  0.000  0.000  0.000  0.000  0.000  0.000  0.000  0.000  0.000  0.000  0.000  0.000  0.000  0.007
   13  0.005  0.000  0.000  0.000  0.000  0.000  0.000  0.000  0.000  0.000  0.000  0.000  0.000  0.000  0.000  0.000  0.005
   14  0.005  0.000  0.000  0.000  0.000  0.000  0.000  0.000  0.000  0.000  0.000  0.000  0.000  0.000  0.000  0.000  0.005
   15  0.000  0.000  0.001  0.000  0.000  0.000  0.000  0.000  0.000  0.000  0.000  0.000  0.000  0.000  0.000  0.000  0.001
   16  0.002  0.000  0.002  0.000  0.000  0.000  0.000  0.000  0.000  0.000  0.000  0.000  0.000  0.000  0.000  0.000  0.004
   17  0.000  0.000  0.001  0.000  0.000  0.000  0.000  0.000  0.000  0.000  0.000  0.000  0.000  0.000  0.000  0.000  0.001
   18  0.002  0.000  0.002  0.000  0.000  0.000  0.000  0.000  0.000  0.000  0.000  0.000  0.000  0.000  0.000  0.000  0.004
   19  0.000  0.001  0.000  0.000  0.001  0.010  0.014  0.044  0.003  0.000  0.000  0.000  0.002  0.000  0.000  0.000  0.076
   20  0.000  0.001  0.000  0.000  0.004  0.054  0.014  0.000  0.000  0.000  0.000  0.000  0.002  0.000  0.000  0.000  0.076
   21  0.000  0.000  0.000  0.001  0.001  0.017  0.014  0.037  0.003  0.000  0.000  0.000  0.002  0.000  0.000  0.000  0.076
   22  0.000  0.001  0.000  0.000  0.001  0.010  0.014  0.044  0.003  0.000  0.000  0.000  0.002  0.000  0.000  0.000  0.076
   23  0.000  0.001  0.000  0.000  0.004  0.054  0.014  0.000  0.000  0.000  0.000  0.000  0.002  0.000  0.000  0.000  0.076
   24  0.000  0.000  0.000  0.001  0.001  0.017  0.014  0.037  0.003  0.000  0.000  0.000  0.002  0.000  0.000  0.000  0.076
tot    0.134  0.008  0.007  0.008  0.012  0.162  0.082  0.162  0.012  0.000  0.000  0.000  0.011  0.000  0.000  0.002  0.600
```

In LAK, on a 6×6×5 mesh, the highest filled level is at 5.2191 eV. The settings and the last cycles are below, and then, as a sample of VASP's projections, those of the highest filled band at the first k-point. The atoms are 18 H, 6 Sc, in that order.

```
ENCUT = 500
ISMEAR = 0
SIGMA = 0.03
METAGGA = LAK
LORBIT = 1
RWIGS = 0.6 1.45

       N       E                     dE             d eps       ncg     rms          rms(c)
DAV:   7    -0.979399671665E+02   -0.20350E-04   -0.24467E-04  4208   0.113E-01    0.121E-02
DAV:   8    -0.979399641270E+02    0.30395E-05   -0.10790E-05  3264   0.573E-02
   1 F= -.97939964E+02 E0= -.97939964E+02  d E =-.659080E-43

band    42 # energy    5.05479923 # occ.  2.00000000
ion      s     py     pz     px    dxy    dyz    dz2    dxz  x2-y2  fy3x2   fxyz   fyz2    fz3   fxz2   fzx2    fx3    tot
    1  0.016  0.000  0.000  0.000  0.000  0.000  0.000  0.000  0.000  0.000  0.000  0.000  0.000  0.000  0.000  0.000  0.016
    2  0.016  0.000  0.000  0.000  0.000  0.000  0.000  0.000  0.000  0.000  0.000  0.000  0.000  0.000  0.000  0.000  0.016
    3  0.016  0.000  0.000  0.000  0.000  0.000  0.000  0.000  0.000  0.000  0.000  0.000  0.000  0.000  0.000  0.000  0.016
    4  0.016  0.000  0.000  0.000  0.000  0.000  0.000  0.000  0.000  0.000  0.000  0.000  0.000  0.000  0.000  0.000  0.016
    5  0.016  0.000  0.000  0.000  0.000  0.000  0.000  0.000  0.000  0.000  0.000  0.000  0.000  0.000  0.000  0.000  0.016
    6  0.016  0.000  0.000  0.000  0.000  0.000  0.000  0.000  0.000  0.000  0.000  0.000  0.000  0.000  0.000  0.000  0.016
    7  0.008  0.000  0.000  0.001  0.000  0.000  0.000  0.000  0.000  0.000  0.000  0.000  0.000  0.000  0.000  0.000  0.009
    8  0.008  0.001  0.000  0.000  0.000  0.000  0.000  0.000  0.000  0.000  0.000  0.000  0.000  0.000  0.000  0.000  0.009
    9  0.008  0.000  0.000  0.000  0.000  0.000  0.000  0.000  0.000  0.000  0.000  0.000  0.000  0.000  0.000  0.000  0.009
   10  0.008  0.000  0.000  0.001  0.000  0.000  0.000  0.000  0.000  0.000  0.000  0.000  0.000  0.000  0.000  0.000  0.009
   11  0.008  0.001  0.000  0.000  0.000  0.000  0.000  0.000  0.000  0.000  0.000  0.000  0.000  0.000  0.000  0.000  0.009
   12  0.008  0.000  0.000  0.000  0.000  0.000  0.000  0.000  0.000  0.000  0.000  0.000  0.000  0.000  0.000  0.000  0.009
   13  0.005  0.000  0.000  0.000  0.000  0.000  0.000  0.000  0.000  0.000  0.000  0.000  0.000  0.000  0.000  0.000  0.005
   14  0.005  0.000  0.000  0.000  0.000  0.000  0.000  0.000  0.000  0.000  0.000  0.000  0.000  0.000  0.000  0.000  0.005
   15  0.000  0.000  0.001  0.000  0.000  0.000  0.000  0.000  0.000  0.000  0.000  0.000  0.000  0.000  0.000  0.000  0.001
   16  0.002  0.000  0.002  0.000  0.000  0.000  0.000  0.000  0.000  0.000  0.000  0.000  0.000  0.000  0.000  0.000  0.003
   17  0.000  0.000  0.001  0.000  0.000  0.000  0.000  0.000  0.000  0.000  0.000  0.000  0.000  0.000  0.000  0.000  0.001
   18  0.002  0.000  0.002  0.000  0.000  0.000  0.000  0.000  0.000  0.000  0.000  0.000  0.000  0.000  0.000  0.000  0.003
   19  0.000  0.001  0.000  0.000  0.000  0.010  0.012  0.042  0.003  0.000  0.000  0.000  0.002  0.000  0.000  0.000  0.072
   20  0.000  0.001  0.000  0.000  0.004  0.052  0.012  0.000  0.000  0.000  0.000  0.000  0.002  0.000  0.000  0.000  0.072
   21  0.000  0.000  0.000  0.001  0.001  0.016  0.012  0.035  0.002  0.000  0.000  0.000  0.002  0.000  0.000  0.000  0.072
   22  0.000  0.001  0.000  0.000  0.000  0.010  0.012  0.042  0.003  0.000  0.000  0.000  0.002  0.000  0.000  0.000  0.072
   23  0.000  0.001  0.000  0.000  0.004  0.052  0.012  0.000  0.000  0.000  0.000  0.000  0.002  0.000  0.000  0.000  0.072
   24  0.000  0.000  0.000  0.001  0.001  0.016  0.012  0.035  0.002  0.000  0.000  0.000  0.002  0.000  0.000  0.000  0.072
tot    0.155  0.008  0.007  0.008  0.011  0.156  0.072  0.156  0.011  0.000  0.000  0.000  0.014  0.000  0.000  0.002  0.600
```

The filled states of r²SCAN, per eV and atom, summed from VASP's projections with a Gaussian of standard deviation 0.15 eV, and the two spectra in barns per eV and atom, are below. Rows with next to no filled states are left out.

| Binding energy (eV) | H s | Sc s | Sc p | Sc d | Sc f | At 1.5 keV | At 6 keV |
| --- | --- | --- | --- | --- | --- | --- | --- |
| -0.2 | 0.000 | 0.000 | 0.000 | 0.001 | 0.000 | 0.166 | 0.000854 |
| 0.0 | 0.003 | 0.000 | 0.000 | 0.004 | 0.000 | 0.469 | 0.00251 |
| 0.2 | 0.009 | 0.000 | 0.000 | 0.013 | 0.001 | 0.86 | 0.00476 |
| 0.4 | 0.012 | 0.000 | 0.000 | 0.015 | 0.002 | 1.14 | 0.0066 |
| 0.6 | 0.012 | 0.000 | 0.000 | 0.014 | 0.002 | 1.31 | 0.00827 |
| 0.8 | 0.016 | 0.000 | 0.000 | 0.018 | 0.002 | 1.56 | 0.0108 |
| 1.0 | 0.018 | 0.000 | 0.000 | 0.021 | 0.002 | 1.95 | 0.015 |
| 1.2 | 0.023 | 0.000 | 0.001 | 0.026 | 0.002 | 2.5 | 0.0211 |
| 1.4 | 0.032 | 0.000 | 0.001 | 0.036 | 0.003 | 2.99 | 0.0268 |
| 1.6 | 0.029 | 0.000 | 0.001 | 0.032 | 0.003 | 3.19 | 0.0298 |
| 1.8 | 0.024 | 0.000 | 0.001 | 0.027 | 0.002 | 3.65 | 0.0353 |
| 2.0 | 0.042 | 0.001 | 0.002 | 0.047 | 0.003 | 4.77 | 0.0477 |
| 2.2 | 0.050 | 0.001 | 0.003 | 0.056 | 0.004 | 6.07 | 0.0631 |
| 2.4 | 0.053 | 0.001 | 0.004 | 0.058 | 0.004 | 7.49 | 0.0807 |
| 2.6 | 0.067 | 0.001 | 0.005 | 0.071 | 0.004 | 9.65 | 0.108 |
| 2.8 | 0.084 | 0.002 | 0.008 | 0.086 | 0.004 | 13 | 0.153 |
| 3.0 | 0.110 | 0.002 | 0.013 | 0.106 | 0.005 | 17.2 | 0.212 |
| 3.2 | 0.131 | 0.003 | 0.021 | 0.114 | 0.005 | 20.7 | 0.263 |
| 3.4 | 0.126 | 0.003 | 0.023 | 0.104 | 0.004 | 21.6 | 0.278 |
| 3.6 | 0.106 | 0.002 | 0.020 | 0.089 | 0.003 | 19.9 | 0.259 |
| 3.8 | 0.084 | 0.002 | 0.017 | 0.067 | 0.002 | 17.8 | 0.238 |
| 4.0 | 0.073 | 0.002 | 0.017 | 0.054 | 0.002 | 17.4 | 0.243 |
| 4.2 | 0.081 | 0.003 | 0.021 | 0.057 | 0.002 | 18.4 | 0.274 |
| 4.4 | 0.083 | 0.004 | 0.023 | 0.055 | 0.001 | 19.2 | 0.296 |
| 4.6 | 0.063 | 0.003 | 0.021 | 0.033 | 0.001 | 19.2 | 0.304 |
| 4.8 | 0.069 | 0.003 | 0.027 | 0.027 | 0.001 | 19.3 | 0.32 |
| 5.0 | 0.062 | 0.004 | 0.025 | 0.021 | 0.001 | 18.9 | 0.339 |
| 5.2 | 0.048 | 0.005 | 0.018 | 0.015 | 0.000 | 17.5 | 0.357 |
| 5.4 | 0.047 | 0.008 | 0.015 | 0.015 | 0.000 | 16.2 | 0.375 |
| 5.6 | 0.037 | 0.008 | 0.011 | 0.012 | 0.000 | 15.4 | 0.393 |
| 5.8 | 0.038 | 0.009 | 0.011 | 0.011 | 0.000 | 15.7 | 0.427 |
| 6.0 | 0.041 | 0.012 | 0.012 | 0.011 | 0.000 | 16.5 | 0.467 |
| 6.2 | 0.038 | 0.012 | 0.012 | 0.009 | 0.000 | 16.3 | 0.477 |
| 6.4 | 0.031 | 0.011 | 0.009 | 0.006 | 0.000 | 15.2 | 0.461 |
| 6.6 | 0.029 | 0.011 | 0.008 | 0.005 | 0.000 | 14.4 | 0.451 |
| 6.8 | 0.028 | 0.012 | 0.008 | 0.004 | 0.000 | 13.8 | 0.443 |
| 7.0 | 0.024 | 0.011 | 0.006 | 0.003 | 0.000 | 13 | 0.427 |
| 7.2 | 0.023 | 0.011 | 0.006 | 0.002 | 0.000 | 12.4 | 0.416 |
| 7.4 | 0.022 | 0.011 | 0.006 | 0.002 | 0.000 | 11.7 | 0.4 |
| 7.6 | 0.018 | 0.010 | 0.004 | 0.001 | 0.000 | 10.5 | 0.366 |
| 7.8 | 0.014 | 0.008 | 0.003 | 0.001 | 0.000 | 9.62 | 0.344 |
| 8.0 | 0.017 | 0.010 | 0.003 | 0.001 | 0.000 | 9.3 | 0.34 |
| 8.2 | 0.015 | 0.010 | 0.003 | 0.000 | 0.000 | 8.43 | 0.313 |
| 8.4 | 0.009 | 0.006 | 0.001 | 0.000 | 0.000 | 7.16 | 0.272 |
| 8.6 | 0.011 | 0.008 | 0.001 | 0.000 | 0.000 | 6.47 | 0.251 |
| 8.8 | 0.009 | 0.007 | 0.001 | 0.000 | 0.000 | 5.68 | 0.224 |
| 9.0 | 0.006 | 0.005 | 0.000 | 0.000 | 0.000 | 4.39 | 0.176 |
| 9.2 | 0.005 | 0.004 | 0.000 | 0.000 | 0.000 | 3.05 | 0.124 |
| 9.4 | 0.002 | 0.002 | 0.000 | 0.000 | 0.000 | 1.73 | 0.0708 |
| 9.6 | 0.000 | 0.000 | 0.000 | 0.000 | 0.000 | 0.685 | 0.0283 |
| 28.2 | 0.000 | 0.000 | 0.008 | 0.000 | 0.000 | 288 | 3.8 |
| 28.4 | 0.000 | 0.000 | 0.270 | 0.000 | 0.000 | 1110 | 14.6 |
| 28.6 | 0.001 | 0.000 | 1.910 | 0.000 | 0.000 | 2430 | 32.1 |
| 28.8 | 0.004 | 0.000 | 3.244 | 0.000 | 0.000 | 3070 | 40.5 |
| 29.0 | 0.003 | 0.000 | 1.558 | 0.000 | 0.000 | 2240 | 29.6 |
| 29.2 | 0.001 | 0.000 | 0.208 | 0.000 | 0.000 | 954 | 12.6 |
| 29.4 | 0.000 | 0.000 | 0.006 | 0.000 | 0.000 | 235 | 3.11 |

The peaks at 1.5 keV are below. A peak's place in LAK is the energy that has the same share of the electrons above it.

| Phase | Binding energy (eV) | In LAK (eV) | Height (b/eV per atom) | Made of |
| --- | --- | --- | --- | --- |
| ScH3 | 3.4 ± <0.1 | 3.4 | 21.6 | Sc p 57%, Sc d 29% |
| ScH3 | 4.8 ± 0.1 | 4.9 | 19.3 | Sc p 74%, Sc s 14% |
| ScH3 | 28.8 ± 0.4 | 29.2 | 3070 | Sc p 100% |

### Fe, a competing phase

In r²SCAN, on a 18×18×18 mesh, the Fermi level is at 8.6684 eV. The settings and the last cycles are below, and then, as a sample of VASP's projections, those of the highest filled band of spin up at the first k-point. The atoms are 1 Fe, in that order.

```
ENCUT = 500
ISMEAR = 0
SIGMA = 0.1
ISPIN = 2
METAGGA = R2SCAN
LORBIT = 1
RWIGS = 1.32

       N       E                     dE             d eps       ncg     rms          rms(c)
DAV:  16    -0.155992635793E+02    0.21770E-05   -0.18445E-06 18102   0.435E-02    0.826E-03
DAV:  17    -0.155992636029E+02   -0.23653E-07   -0.34837E-07  9380   0.371E-02
   1 F= -.15599264E+02 E0= -.15597735E+02  d E =-.305673E-02  mag=     2.6229

band    10 # energy    6.87453278 # occ.  1.00000000
ion      s     py     pz     px    dxy    dyz    dz2    dxz  x2-y2  fy3x2   fxyz   fyz2    fz3   fxz2   fzx2    fx3    tot
    1  0.000  0.000  0.000  0.000  0.000  0.000  0.968  0.000  0.000  0.000  0.000  0.000  0.000  0.000  0.000  0.000  0.968
```

In LAK, on a 18×18×18 mesh, the Fermi level is at 9.3244 eV. The settings and the last cycles are below, and then, as a sample of VASP's projections, those of the highest filled band of spin up at the first k-point. The atoms are 1 Fe, in that order.

```
ENCUT = 500
ISMEAR = 0
SIGMA = 0.1
ISPIN = 2
METAGGA = LAK
LORBIT = 1
RWIGS = 1.32

       N       E                     dE             d eps       ncg     rms          rms(c)
DAV:  16     0.174940875122E+01   -0.62586E-04   -0.44922E-05 21584   0.256E-01    0.102E-02
DAV:  17     0.174940939989E+01    0.64867E-06   -0.82250E-07 15578   0.186E-02
   1 F= 0.17494094E+01 E0= 0.17509655E+01  d E =-.311219E-02  mag=     2.6281

band    10 # energy    7.03026884 # occ.  1.00000000
ion      s     py     pz     px    dxy    dyz    dz2    dxz  x2-y2  fy3x2   fxyz   fyz2    fz3   fxz2   fzx2    fx3    tot
    1  0.000  0.000  0.000  0.000  0.000  0.000  0.000  0.000  0.969  0.000  0.000  0.000  0.000  0.000  0.000  0.000  0.969
```

The filled states of r²SCAN, per eV and atom, summed from VASP's projections with a Gaussian of standard deviation 0.15 eV, and the two spectra in barns per eV and atom, are below. Rows with next to no filled states are left out.

| Binding energy (eV) | Fe s | Fe p | Fe d | Fe f | At 1.5 keV | At 6 keV |
| --- | --- | --- | --- | --- | --- | --- |
| -0.4 | 0.000 | 0.000 | 0.004 | 0.000 | 17.2 | 0.111 |
| -0.2 | 0.001 | 0.003 | 0.063 | 0.001 | 64.9 | 0.44 |
| 0.0 | 0.005 | 0.019 | 0.310 | 0.003 | 163 | 1.16 |
| 0.2 | 0.013 | 0.055 | 0.646 | 0.007 | 301 | 2.17 |
| 0.4 | 0.015 | 0.098 | 0.946 | 0.010 | 447 | 3.18 |
| 0.6 | 0.014 | 0.132 | 1.297 | 0.012 | 576 | 3.94 |
| 0.8 | 0.013 | 0.134 | 1.489 | 0.011 | 663 | 4.39 |
| 1.0 | 0.013 | 0.136 | 1.566 | 0.011 | 715 | 4.63 |
| 1.2 | 0.015 | 0.140 | 1.623 | 0.010 | 765 | 4.79 |
| 1.4 | 0.012 | 0.129 | 1.804 | 0.009 | 847 | 4.94 |
| 1.6 | 0.010 | 0.094 | 2.451 | 0.009 | 920 | 4.95 |
| 1.8 | 0.011 | 0.055 | 2.365 | 0.009 | 883 | 4.62 |
| 2.0 | 0.015 | 0.051 | 1.715 | 0.009 | 730 | 4.07 |
| 2.2 | 0.023 | 0.063 | 1.203 | 0.008 | 558 | 3.64 |
| 2.4 | 0.027 | 0.067 | 0.804 | 0.006 | 438 | 3.5 |
| 2.6 | 0.037 | 0.075 | 0.702 | 0.005 | 397 | 3.77 |
| 2.8 | 0.050 | 0.089 | 0.745 | 0.005 | 432 | 4.39 |
| 3.0 | 0.056 | 0.100 | 1.048 | 0.006 | 510 | 5.08 |
| 3.2 | 0.060 | 0.104 | 1.289 | 0.007 | 566 | 5.55 |
| 3.4 | 0.071 | 0.096 | 1.127 | 0.006 | 565 | 5.56 |
| 3.6 | 0.060 | 0.074 | 1.053 | 0.005 | 546 | 5.19 |
| 3.8 | 0.045 | 0.069 | 1.232 | 0.005 | 530 | 4.78 |
| 4.0 | 0.047 | 0.069 | 1.120 | 0.004 | 479 | 4.53 |
| 4.2 | 0.057 | 0.058 | 0.649 | 0.002 | 404 | 4.54 |
| 4.4 | 0.073 | 0.061 | 0.601 | 0.002 | 372 | 4.97 |
| 4.6 | 0.094 | 0.070 | 0.717 | 0.003 | 379 | 5.61 |
| 4.8 | 0.102 | 0.062 | 0.661 | 0.002 | 370 | 6.05 |
| 5.0 | 0.115 | 0.054 | 0.504 | 0.002 | 331 | 6.23 |
| 5.2 | 0.129 | 0.051 | 0.376 | 0.001 | 273 | 5.99 |
| 5.4 | 0.103 | 0.038 | 0.201 | 0.000 | 201 | 5.19 |
| 5.6 | 0.081 | 0.029 | 0.068 | 0.000 | 141 | 4.31 |
| 5.8 | 0.080 | 0.028 | 0.032 | 0.000 | 106 | 3.79 |
| 6.0 | 0.074 | 0.025 | 0.018 | 0.000 | 89.5 | 3.47 |
| 6.2 | 0.067 | 0.021 | 0.012 | 0.000 | 78.8 | 3.18 |
| 6.4 | 0.064 | 0.018 | 0.009 | 0.000 | 70.6 | 2.93 |
| 6.6 | 0.058 | 0.015 | 0.006 | 0.000 | 64.6 | 2.74 |
| 6.8 | 0.057 | 0.014 | 0.004 | 0.000 | 60.6 | 2.62 |
| 7.0 | 0.059 | 0.012 | 0.003 | 0.000 | 56.8 | 2.49 |
| 7.2 | 0.050 | 0.009 | 0.002 | 0.000 | 51.2 | 2.28 |
| 7.4 | 0.045 | 0.007 | 0.001 | 0.000 | 46.4 | 2.1 |
| 7.6 | 0.048 | 0.007 | 0.001 | 0.000 | 43.1 | 1.98 |
| 7.8 | 0.042 | 0.005 | 0.001 | 0.000 | 38.9 | 1.81 |
| 8.0 | 0.035 | 0.004 | 0.000 | 0.000 | 33.8 | 1.58 |
| 8.2 | 0.032 | 0.003 | 0.000 | 0.000 | 28.9 | 1.37 |
| 8.4 | 0.027 | 0.002 | 0.000 | 0.000 | 23.4 | 1.12 |
| 8.6 | 0.018 | 0.001 | 0.000 | 0.000 | 17.5 | 0.839 |
| 8.8 | 0.013 | 0.001 | 0.000 | 0.000 | 12.2 | 0.592 |
| 9.0 | 0.009 | 0.000 | 0.000 | 0.000 | 7.97 | 0.387 |
| 9.2 | 0.004 | 0.000 | 0.000 | 0.000 | 4.33 | 0.212 |

The peaks at 1.5 keV are below. A peak's place in LAK is the energy that has the same share of the electrons above it.

| Phase | Binding energy (eV) | In LAK (eV) | Height (b/eV per atom) | Made of |
| --- | --- | --- | --- | --- |
| Fe | 1.6 ± 0.5 | 2.1 | 920 | Fe d 92% |
| Fe | 3.3 ± 0.4 | 3.7 | 571 | Fe d 79%, Fe p 12% |

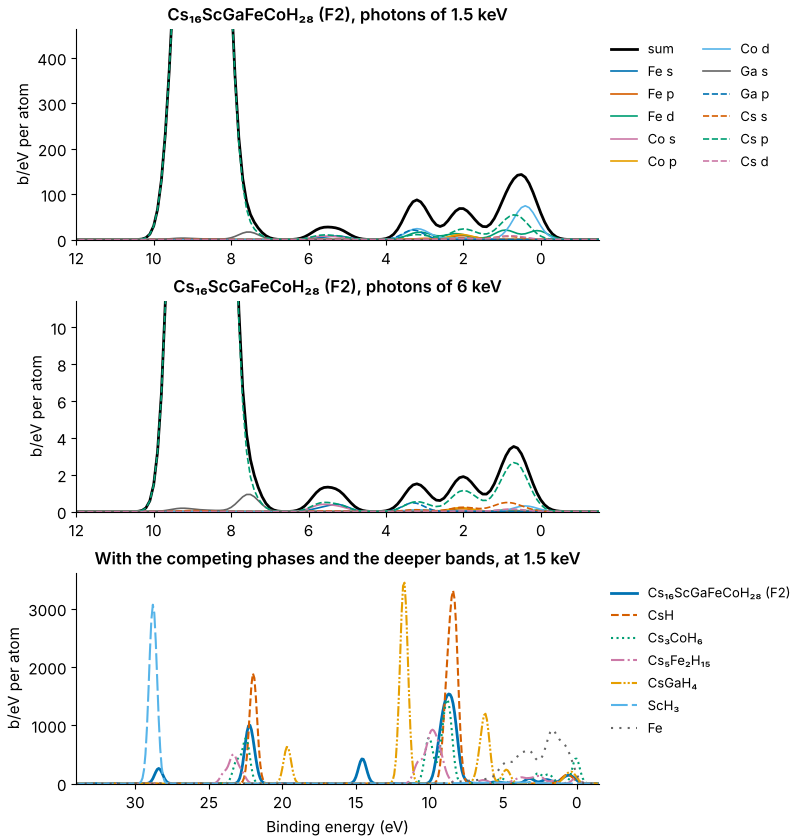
The valence photoemission of Cs16ScGaFeCoH28 (F2) in r²SCAN+U (with no U in Cs5Fe2H15 and Fe) without spin–orbit coupling, by orbital at two photon energies, and beside its competing phases. Each crystal's energies are counted from its own valence top, or Fermi level if it has no gap, and lines are drawn 0.6 eV wide. The first two panels are scaled to the upper band, so a deeper peak may run off them.

Each is the whole time from the start to the converged result. Like runs can differ several times over from one machine to another.

```
```

## Surface energies, cleavage and equilibrium shape of Cs₁₆ScGaFeCoH₂₈, polymorph F2

### Set-up

The slabs are cut from F2-1, the ordering of polymorph F2 that stands for the most weight at 300 K, 64%. All the spins start parallel. No other order or filling of the orbitals was tried in the slabs. U is 1.5 eV on Fe, as calculated for this crystal. The crystal's cell and atoms were relaxed without U, and are kept. Miller indices refer to the conventional P1 cell with a = 9.902, b = 11.521 and c = 11.872 Å, α = 62.3°, β = 77.8° and γ = 70.4°.

A face's energy γ is what it costs to make a unit of its area, found from a slab with two faces: γ = (E_slab − N e_crystal)/2A, where the slab has N atoms and A is the area of one side. It sets which faces a crystal shows, where it cleaves, and how much small particles or thin films pay for their surface.

The many faces and cuts are ranked first in PET-OMat, an open machine-learned potential trained on PBE and PBE+U, with the D3 dispersion correction added. The faces tried are the lattice's densest planes and those whose planes of atoms lie furthest apart. Each is cut between every two planes of atoms, through a plane whose atoms can be shared between the two sides, and along the path that breaks the weakest bonds, which needn't be flat. Every slab has the crystal's own composition. The lowest cuts are relaxed with their middle held, first in their own symmetry and then after a random shake of 0.1 Å.

### The ranking in PET-OMat

| Face | Spacing of lattice planes (Å) | Widest empty space between planes of atoms (Å) | Faces of its kind, with their opposites |
| --- | --- | --- | --- |
| (001) | 10.49 | 1.28 | 2 |
| (010) | 9.81 | 0.93 | 2 |
| (011) | 9.46 | 0.68 | 2 |
| (100) | 9.31 | 0.70 | 2 |
| (111) | 8.07 | 0.62 | 2 |
| (110) | 7.92 | 0.86 | 2 |
| (101) | 7.20 | 0.89 | 2 |
| (1 0 −1) | 6.74 | 0.78 | 2 |
| (0 1 −1) | 6.00 | 0.43 | 2 |
| (1 −1 0) | 5.98 | 0.53 | 2 |

For the cuts that were relaxed the program returned the following, with energies in J/m². Each relaxation has at most 90 steps, and a shake is kept only if it gains over 0.02 J/m² and 4%. A result is rejected if an atom moves over 3 Å, atoms come too close, the slab swells by 2.4 Å or its surface energy falls below −0.03 J/m², which may also drop a real reconstruction. Broken bonds are counted for one surface cell, whose area is given. A bond's cutoff is put in the widest gap among that pair's distances in the crystal, between 1.15 and 1.4 times the shortest, which gives 3.81 Å for Cs–H, 2.02 Å for Ga–H, 1.96 Å for Co–H, 2.00 Å for Fe–H and 2.50 Å for Sc–H.

| Face | Atoms | Area (Å²) | Like sides | Broken bonds | Largest move (Å) | As cut | Relaxed | Shaken |
| --- | --- | --- | --- | --- | --- | --- | --- | --- |
| (101) | 96 | 156.5 | no | 24 Cs–H | 2.97 | 0.265 | 0.133 | 0.130 |
| (101) | 192 | 313.0 | no | 50 Cs–H | 2.97 | 0.328 | 0.193 | 0.165 |
| (001) | 48 | 107.5 | no | 16 Cs–H | 1.40 | 0.222 | 0.177 | 0.178 |
| (100) | 48 | 121.1 | no | 17 Cs–H | 0.88 | 0.237 | 0.180 | 0.180 |
| (1 0 −1) | 96 | 167.1 | no | 22 Cs–H | 0.95 | 0.249 | 0.187 | 0.187 |
| (100) | 48 | 121.1 | no | 21 Cs–H | 1.21 | 0.239 | 0.188 | 0.188 |
| (101) | 96 | 156.5 | no | 23 Cs–H | 1.02 | 0.251 | 0.190 | 0.190 |
| (101) | 192 | 313.0 | no | 47 Cs–H | 1.09 | 0.257 | 0.199 | 0.199 |
| (100) | 48 | 121.1 | no | 19 Cs–H | 1.17 | 0.289 | 0.200 | 0.199 |
| (1 0 −1) | 192 | 334.2 | no | 43 Cs–H, 1 Sc–H | 1.07 | 0.267 | 0.201 | 0.201 |
| (001) | 48 | 107.5 | no | 17 Cs–H | 0.52 | 0.240 | 0.205 | 0.205 |
| (001) | 96 | 214.9 | no | 37 Cs–H | 1.02 | 0.261 | 0.206 | 0.206 |
| (101) | 96 | 156.5 | no | 28 Cs–H | 1.79 | 0.289 | 0.215 | 0.215 |
| (100) | 96 | 242.2 | no | 47 Cs–H | 1.41 | 0.280 | 0.216 | 0.215 |
| (1 0 −1) | 96 | 167.1 | no | 21 Cs–H, 1 Sc–H | 1.02 | 0.287 | 0.217 | 0.217 |
| (111) | 96 | 139.6 | no | 29 Cs–H | 1.65 | 0.345 | 0.218 | 0.219 |
| (001) | 96 | 214.9 | no | 34 Cs–H | 1.83 | 0.273 | 0.220 (cut to 40 steps, as more were rejected) | rejected |
| (111) | 96 | 139.6 | no | 27 Cs–H | 1.40 | 0.305 | 0.223 | 0.223 |
| (1 0 −1) | 192 | 334.2 | no | 43 Cs–H, 2 Sc–H | 1.19 | 0.308 | 0.226 | 0.226 |
| (111) | 96 | 139.6 | no | 24 Cs–H | 1.69 | 0.333 | 0.227 (cut to 40 steps, as more were rejected) | rejected |
| (011) | 48 | 119.1 | no | 20 Cs–H | 0.60 | 0.281 | 0.230 | 0.229 |
| (111) | 96 | 139.6 | no | 25 Cs–H | 2.10 | 0.352 | 0.231 | 0.231 |
| (010) | 96 | 229.8 | no | 40 Cs–H | 2.83 | 0.331 | 0.237 | rejected |
| (110) | 96 | 142.2 | no | 27 Cs–H | 2.44 | 0.369 | 0.250 (cut to 40 steps, as more were rejected) | rejected |
| (010) | 48 | 114.9 | no | 20 Cs–H | 1.91 | 0.338 | 0.250 | 0.250 |
| (010) | 48 | 114.9 | no | 20 Cs–H | 1.59 | 0.321 | 0.250 | 0.250 |
| (010) | 48 | 114.9 | no | 20 Cs–H | 2.25 | 0.328 | 0.250 | 0.250 |
| (011) | 48 | 119.1 | no | 21 Cs–H | 1.18 | 0.322 | 0.251 | rejected |
| (110) | 96 | 142.2 | no | 28 Cs–H | 1.82 | 0.385 | 0.251 | 0.251 |
| (111) | 192 | 279.2 | no | 40 Cs–H, 2 Fe–H | 2.99 | 0.358 | 0.253 | rejected |
| (111) | 96 | 139.6 | no | 20 Cs–H, 1 Fe–H | 2.99 | 0.358 | 0.253 | rejected |
| (110) | 96 | 142.2 | no | 27 Cs–H | 2.47 | 0.373 | 0.258 | 0.258 |
| (011) | 48 | 119.1 | no | 23 Cs–H | 0.88 | 0.311 | 0.263 | 0.263 |
| (011) | 48 | 119.1 | no | 25 Cs–H | 1.55 | 0.365 | 0.266 | 0.266 |
| (011) | 96 | 238.2 | no | 41 Cs–H | 2.03 | 0.343 | 0.267 | 0.267 |
| (0 1 −1) | 96 | 187.9 | no | 34 Cs–H | 2.75 | 0.314 | 0.269 | 0.269 |
| (010) | 48 | 114.9 | no | 22 Cs–H | 1.76 | 0.382 | 0.274 | 0.274 |
| (1 −1 0) | 96 | 188.4 | no | 37 Cs–H | 1.53 | 0.366 | 0.280 | 0.280 |
| (0 1 −1) | 96 | 187.9 | no | 34 Cs–H | 2.44 | 0.325 | 0.281 | 0.281 |
| (1 −1 0) | 96 | 188.4 | no | 34 Cs–H, 1 Ga–H | 1.68 | 0.415 | 0.306 | 0.306 |
| (1 −1 0) | 192 | 376.8 | no | 68 Cs–H, 2 Ga–H | 1.90 | 0.410 | 0.306 | rejected |
| (110) | 96 | 142.2 | no | 24 Cs–H | 2.58 | 0.400 | 0.307 | 0.307 |
| (1 −1 0) | 96 | 188.4 | no | 34 Cs–H, 1 Ga–H | 1.00 | 0.406 | 0.312 | 0.312 |
| (0 1 −1) | 192 | 375.9 | no | 68 Cs–H, 4 Sc–H, 2 Fe–H | 1.64 | 0.448 | 0.322 | 0.321 |
| (0 1 −1) | 96 | 187.9 | no | 34 Cs–H, 2 Sc–H, 1 Fe–H | 1.64 | 0.448 | 0.322 | 0.322 |
| (0 1 −1) | 96 | 187.9 | no | 32 Cs–H, 1 Co–H | 2.38 | 0.433 | 0.323 | 0.323 |
| (1 −1 0) | 96 | 188.4 | no | 35 Cs–H, 1 Sc–H, 1 Fe–H | 1.28 | 0.447 | 0.332 | 0.330 |
| (110) | 96 | 142.2 | no | 25 Cs–H, 3 Sc–H | 1.36 | 0.492 | 0.333 | 0.333 |
| (0 1 −1) | 96 | 187.9 | no | 30 Cs–H, 1 Co–H | 1.43 | 0.425 | 0.341 | 0.340 |

A face's best cut is its lowest, though a tie within 5% goes to one with like sides, and then to the one with fewest atoms.

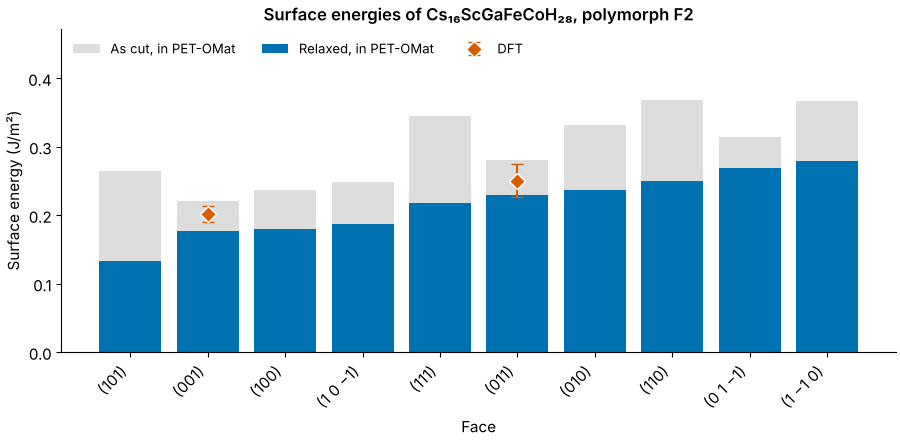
The energy of each face's best cut, before and after relaxing in PET-OMat, and in DFT for the faces that were run there, with their numerical errors where those are larger than the markers.

### The equilibrium shape

By Wulff's construction, the shape of least surface energy for its volume has each face at a distance from the centre in proportion to its γ. A face whose plane lies outside the others' doesn't appear. Where a slab's sides differ, both get their mean energy.

| Face | γ (J/m²) | Share of the area |
| --- | --- | --- |
| (101) | 0.133 | 29% |
| (001) | 0.177 | 13% |
| (100) | 0.180 | 9% |
| (1 0 −1) | 0.187 | 13% |
| (111) | 0.218 | 8% |
| (011) | 0.230 | 13% |
| (010) | 0.237 | 10% |
| (110) | 0.250 | 5% |
| (0 1 −1) | 0.269 | none |
| (1 −1 0) | 0.280 | none |

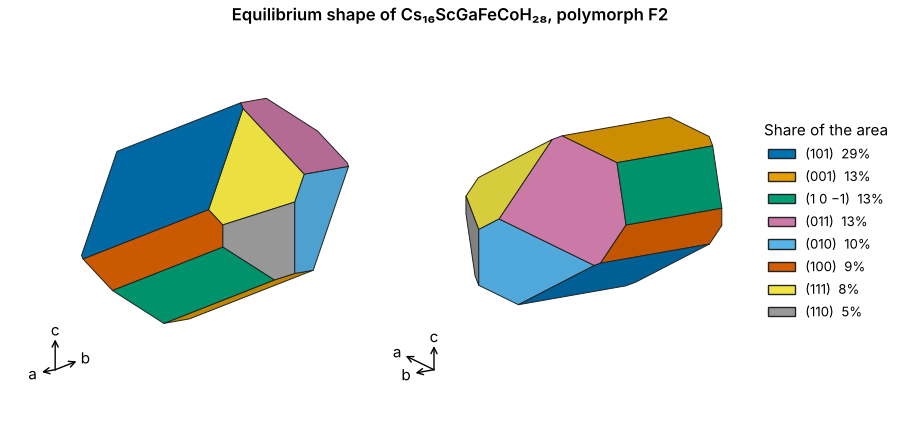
The equilibrium shape by Wulff's construction from PET-OMat's surface energies, seen from two directions. Faces that symmetry makes equal share a colour with their opposites, and the arrows are the cell's edges.

The mean over the area is Σ share × γ = 0.186 J/m², and the faces' spread about it is 22% of that. With the distances in units of γ, the shape has an area of 0.6304 and a volume of 0.03906, so its shape factor A/V^(2/3) is 5.48, against (36π)^(1/3) = 4.84 for a sphere. The crystal has 23.48 Å³ an atom, so a particle whose volume is that of a cube of side L has a surface energy per atom of 11.60 meV/Å² × 5.48 × 23.48 Å³/L, which is 30 meV for 5 nm, 7 meV for 20 nm and 1 meV for 100 nm.

### Slabs in DFT

The faces (001) and (011) are calculated in r²SCAN+rVV10+U, in VASP with a 600 eV cutoff. Each run starts from PET-OMat's slab. After each DFT point, the next geometry is the least of PET-OMat's energy with its slope corrected to DFT's forces, within 0.2 Å.

#### The (001) face

The slab has 48 atoms in 1 repeat of the crystal, and as cut is 10.2 Å thick between its outermost atoms, with 16.4 Å of vacuum. Its surface cell is 9.902 by 11.521 Å at 70.4°, with an area of 107.46 Å², and its k-mesh is 2×2×1. The cut breaks 16 Cs–H bonds in each surface cell. For speed the projectors are applied in real space, here and in the crystal's run. Its two sides differ, so a dipole correction is applied, and the energy is the mean of the two. The 22 atoms nearest the middle are held.

The crystal itself is calculated first, in a cell with the same surface vectors and a 2×2×2 mesh, so that errors of the mesh cancel. VASP printed:

```
  FREE ENERGIE OF THE ION-ELECTRON SYSTEM (eV)
  ---------------------------------------------------
  free  energy   TOTEN  =      -581.50608659 eV

  energy  without entropy=     -581.50608659  energy(sigma->0) =     -581.50608659

 POSITION                                       TOTAL-FORCE (eV/Angst)
 -----------------------------------------------------------------------------------
      6.51183     14.67446      8.38819         0.016772     -0.107084      0.062673
      4.96301     10.62148      8.46376         0.018496      0.015819      0.015050
      8.20683      5.74898      9.84980        -0.006347     -0.000243      0.000454
      8.71564      7.42088      1.88466        -0.009462     -0.007894      0.003976
      7.15628     12.34877      3.76233         0.001179      0.001568     -0.000497
      3.75202      5.03480      6.73634         0.098452      0.009379     -0.046042
      8.96363     11.52367      8.71701         0.000959     -0.000519      0.000792
      7.65327      5.06649      1.63833        -0.003910      0.001014      0.003627
      7.48727      3.28826      6.18211         0.000549      0.003467      0.000067
     11.93131      6.55312      6.81298         0.024277      0.105577     -0.054334
     12.83693      8.98477      6.78212        -0.012470     -0.023703     -0.018911
     10.91476      5.34920      8.34017        -0.100898      0.010578      0.081089
      9.94477      2.76122      1.30120         0.002291      0.000112     -0.001306
     11.95474     10.89442      3.51247         0.003234     -0.003178      0.001400
      4.03365      8.60534      8.69235        -0.001626     -0.029829      0.014060
      3.24934      6.08564      8.60314         0.067602      0.082235      0.051255
      6.96867      6.57645      3.62630        -0.009936      0.005137      0.003462
      6.22865      9.86987      1.20252        -0.002054     -0.002736     -0.001452
      4.26605      7.08591      5.06710        -0.001387      0.000505      0.016013
      5.14437      9.06428      6.88315         0.023768     -0.030986     -0.021219
      5.81914      6.60401      7.58604        -0.007907     -0.000760      0.003341
      8.73792      9.05855      5.62198        -0.000283     -0.000703     -0.002813
      9.36034      5.56411      3.54207         0.010312     -0.003429      0.005344
     13.89879     10.92384      6.61710         0.003392      0.022638     -0.018443
     11.42894      4.24337      6.61130        -0.049612     -0.067562     -0.091275
     12.77102     10.49296      8.38900        -0.019625      0.017071      0.014599
     11.93619      8.18160      1.09958        -0.000972     -0.002888      0.002058
      4.01523      4.47674      1.28859        -0.002467      0.003166      0.000286
      4.03792      7.19980      7.03437         0.008358      0.035059     -0.000286
      2.37656      5.17437      7.58149        -0.052749     -0.038382      0.005264
     13.89348      9.76821      7.63428        -0.000772     -0.008604      0.000078
      8.16174      6.15508      2.67155        -0.012679      0.000437     -0.007581
      5.12083      7.14728      0.80346         0.003242     -0.001990     -0.011169
      7.28991      8.91058      8.78916         0.002019     -0.004581      0.002294
      6.84247     12.26857      6.72438        -0.001142      0.004302      0.001176
      5.00378      4.19519      4.16750         0.003761     -0.000171     -0.004629
     10.84555     11.18152      6.28864        -0.002282      0.002102     -0.001948
     11.48741      7.91377      4.13048         0.004331     -0.000808      0.001442
     13.12685     10.81259      0.71840        -0.010028     -0.003368      0.000180
     10.94618      8.27270      9.35579         0.005638     -0.007200      0.000555
      2.74739      1.87826      0.63804         0.000712      0.002523      0.006534
      9.57303     14.69743      8.71854        -0.002918      0.001562     -0.001973
      5.92445      9.41964      4.19135        -0.007408      0.001870     -0.001094
      8.65216      6.03289      6.56595         0.003548     -0.005927      0.000703
      9.81313      2.48685      4.18732        -0.005533      0.003579     -0.003023
      9.24157     10.41411      2.21411         0.000817     -0.000890      0.001066
     11.11019      5.40876      0.74048         0.000715      0.004782      0.000194
     13.47511     13.53535      8.64343         0.020042      0.018956     -0.011036
 -----------------------------------------------------------------------------------
    total drift:                               -0.017119     -0.000578      0.014608
```

Its 48 atoms have −581.5061 eV, or −12.11471 eV each, and its largest force is 0.130 eV/Å. Those leftover forces are taken off the slab's, and the work that they do is added back to its energy, so that only the face moves the atoms.

The slab's point 1:

```
       N       E                     dE             d eps       ncg     rms          rms(c)
DAV:   1    -0.578784295816E+03   -0.57878E+03   -0.68123E+00  3780   0.122E+01    0.648E+00
DAV:   2    -0.578794067954E+03   -0.97721E-02   -0.62394E-01  5625   0.657E+00    0.570E+00
DAV:   3    -0.578774994275E+03    0.19074E-01   -0.63478E-02  4965   0.149E+00    0.455E+00
DAV:   4    -0.578768376994E+03    0.66173E-02   -0.98183E-02  5220   0.209E+00    0.206E+00
DAV:   5    -0.578768624899E+03   -0.24790E-03   -0.23365E-02  5340   0.117E+00    0.128E+00
DAV:   6    -0.578769945452E+03   -0.13206E-02   -0.74928E-03  4845   0.453E-01    0.619E-01
DAV:   7    -0.578770001740E+03   -0.56288E-04   -0.20985E-03  5100   0.304E-01    0.353E-01
DAV:   8    -0.578769694194E+03    0.30755E-03   -0.16146E-03  4575   0.248E-01    0.351E-01
DAV:   9    -0.578769633428E+03    0.60766E-04   -0.61144E-04  4575   0.145E-01    0.253E-01
DAV:  10    -0.578769656070E+03   -0.22642E-04   -0.89874E-05  3975   0.348E-02    0.238E-01
DAV:  11    -0.578769692612E+03   -0.36542E-04   -0.86472E-05  3105   0.595E-02    0.135E-01
DAV:  12    -0.578769736694E+03   -0.44082E-04   -0.20582E-04  3900   0.656E-02    0.357E-02
DAV:  13    -0.578769732570E+03    0.41236E-05   -0.25334E-05  2640   0.344E-02
   1 F= -.57876973E+03 E0= -.57876973E+03  d E =-.506792E-15  mag=     1.0000

  FREE ENERGIE OF THE ION-ELECTRON SYSTEM (eV)
  ---------------------------------------------------
  free  energy   TOTEN  =      -578.76973257 eV

  energy  without entropy=     -578.76973257  energy(sigma->0) =     -578.76973257

 dipolmoment           0.000000      0.000000      0.460721 electrons x Angstroem

 POSITION                                       TOTAL-FORCE (eV/Angst)
 -----------------------------------------------------------------------------------
      7.41241      4.95663      8.40700         0.024115      0.015071     -0.025602
      8.79567      7.24194      8.23491        -0.008202     -0.027382      0.013624
     11.98268     10.62213      9.88994         0.003038     -0.002232      0.017583
      9.38761      5.46206      9.99784        -0.040250      0.027810      0.005642
      7.18733      6.79727     10.21877        -0.004366     -0.014360      0.005807
      3.14348      1.51817     10.23194        -0.007129     -0.005813      0.011312
      4.26605      7.08591     11.61877        -0.077408     -0.059606     -0.059472
      8.73792      9.05855     12.17365         0.045404      0.076764     -0.217746
      7.48727      3.28826     12.73378        -0.005061     -0.018224     -0.157602
      1.52724      4.24337     13.16297        -0.128052     -0.149280     -0.204449
      0.13027      0.07121     13.16877         0.001011      0.208050     -0.145883
      3.75202      5.03480     13.28801         0.151275      0.027385     -0.055012
     12.83693      8.98477     13.33379        -0.099159     -0.092648     -0.122072
     11.93131      6.55312     13.36465         0.026449      0.161456     -0.059088
      5.14437      9.06428     13.43481         0.141024     -0.079642     -0.013150
      5.81914      6.60401     14.13771        -0.071146     -0.039760     -0.243196
     10.91476      5.34920     14.89184         0.001268     -0.011302      0.027433
      2.64501      3.82182     14.93985         0.000272      0.028452     -0.007912
     12.77102     10.49296     14.94067         0.042645     -0.026630      0.040992
      4.96301     10.62148     15.01543        -0.092999     -0.100386     -0.047326
      3.24934      6.08564     15.15481         0.003894      0.030509     -0.031354
      4.02239      8.61160     15.23532         0.015229     -0.000123     -0.005116
      5.21852      0.63284     15.34638        -0.026141      0.010516     -0.045343
      8.33573      5.92982     16.23993        -0.009060     -0.022239     -0.011964
      0.97341      2.14508     17.82763         0.001958      0.023519     -0.051539
      4.69441      4.01667     18.36516        -0.027043      0.012610     -0.031783
      6.64075      9.34930     18.43687        -0.021902      0.005538     -0.049487
     12.58892      7.68218     18.53899         0.030208     -0.023808     -0.064490
      4.03792      7.19980     13.58604         0.067395      0.030156      0.527337
      2.37656      5.17437     14.13316        -0.030513     -0.038158      0.067888
      3.99179      9.76821     14.18594        -0.047257      0.025693     -0.145914
      8.17179      6.11366      9.16927         0.033527      0.013554      0.039230
      9.01937     10.34151      9.24802         0.012570      0.004550      0.011375
     11.40076      7.62956     10.76793        -0.003897      0.053079      0.043103
      5.20181      4.34104     10.95013        -0.003451      0.005917      0.026281
      9.79865      2.54246     10.72627        -0.006476     -0.052461      0.023024
      5.37899      9.50698     10.70835         0.015314      0.041360      0.028852
      6.97873      0.32889     12.84031         0.053878     -0.054635      0.197375
      8.65216      6.03289     13.11762        -0.043908      0.066498      0.186014
      2.97565      1.41594     13.27605         0.087381     -0.081154      0.282328
      9.60829      2.68272     15.19510         0.029926      0.030761      0.132780
      5.71425      4.04578     15.58031        -0.004598     -0.016864     -0.001378
      7.19629      8.77261     15.57517         0.000824      0.036132      0.001830
     10.99225      8.21352     15.97181        -0.004511     -0.012568      0.059656
      5.66286      6.64840     18.99848        -0.000655      0.020177      0.017570
      1.79631      4.93334     17.86570        -0.033050     -0.001367     -0.003102
      3.87547     10.28829     17.91251         0.005744      0.024784      0.011332
      3.80740      1.26287     18.05276         0.001883     -0.049701      0.021611
 -----------------------------------------------------------------------------------
    total drift:                                0.012186     -0.026181      0.001426
```

The slab's point 2, which is its lowest:

```
       N       E                     dE             d eps       ncg     rms          rms(c)
DAV:   1    -0.578098006422E+03   -0.57810E+03   -0.19269E+02  3120   0.244E+01    0.809E+00
DAV:   2    -0.578825032888E+03   -0.72703E+00   -0.56505E+00  5040   0.135E+01    0.175E+00
DAV:   3    -0.578826432378E+03   -0.13995E-02   -0.16544E-01  4140   0.130E+00    0.173E+00
DAV:   4    -0.578820200580E+03    0.62318E-02   -0.19784E-02  5175   0.755E-01    0.155E+00
DAV:   5    -0.578804090981E+03    0.16110E-01   -0.10748E-02  3585   0.269E-01    0.720E-01
DAV:   6    -0.578798280322E+03    0.58107E-02   -0.17201E-02  4425   0.338E-01    0.363E-01
DAV:   7    -0.578798594738E+03   -0.31442E-03   -0.20695E-03  4365   0.151E-01    0.198E-01
DAV:   8    -0.578798637670E+03   -0.42932E-04   -0.44815E-04  4650   0.817E-02    0.146E-01
DAV:   9    -0.578798754384E+03   -0.11671E-03   -0.30114E-04  3945   0.655E-02    0.115E-01
DAV:  10    -0.578798888563E+03   -0.13418E-03   -0.32179E-04  4395   0.697E-02    0.808E-02
DAV:  11    -0.578798987700E+03   -0.99137E-04   -0.17652E-04  3915   0.474E-02    0.563E-02
DAV:  12    -0.578799146344E+03   -0.15864E-03   -0.14806E-04  3570   0.539E-02    0.301E-02
DAV:  13    -0.578799280400E+03   -0.13406E-03   -0.74081E-05  3375   0.345E-02    0.206E-02
DAV:  14    -0.578799488683E+03   -0.20828E-03   -0.92977E-05  3060   0.480E-02    0.165E-02
DAV:  15    -0.578799778284E+03   -0.28960E-03   -0.19017E-04  3540   0.620E-02    0.159E-02
DAV:  16    -0.578799924997E+03   -0.14671E-03   -0.72430E-05  3315   0.418E-02    0.128E-02
DAV:  17    -0.578800154911E+03   -0.22991E-03   -0.96008E-05  2865   0.492E-02    0.122E-02
DAV:  18    -0.578800274109E+03   -0.11920E-03   -0.50151E-05  2985   0.429E-02    0.108E-02
DAV:  19    -0.578800463851E+03   -0.18974E-03   -0.13076E-04  3225   0.530E-02    0.863E-03
DAV:  20    -0.578800557382E+03   -0.93531E-04   -0.11067E-04  3225   0.512E-02    0.100E-02
DAV:  21    -0.578800565180E+03   -0.77984E-05   -0.54830E-05  2940   0.389E-02
   1 F= -.57880057E+03 E0= -.57880057E+03  d E =-.393268E-21  mag=     1.0000

  FREE ENERGIE OF THE ION-ELECTRON SYSTEM (eV)
  ---------------------------------------------------
  free  energy   TOTEN  =      -578.80056518 eV

  energy  without entropy=     -578.80056518  energy(sigma->0) =     -578.80056518

 dipolmoment           0.000000      0.000000      0.356660 electrons x Angstroem

 POSITION                                       TOTAL-FORCE (eV/Angst)
 -----------------------------------------------------------------------------------
      7.58475      4.99702      8.31384         0.002724      0.003585     -0.003404
      8.89493      7.31348      8.37585        -0.002508     -0.008177      0.014866
     11.98799     10.67083      9.92015         0.002191      0.004149      0.004737
      9.37361      5.48389     10.11654         0.022130     -0.006209      0.012059
      7.12568      6.73730     10.18701         0.000634      0.002223      0.005907
      3.15377      1.50479     10.24765         0.001836      0.001180      0.004400
      4.26605      7.08591     11.61877        -0.070608     -0.039450     -0.045226
      8.73792      9.05855     12.17365         0.023272      0.089843     -0.216908
      7.48727      3.28826     12.73378        -0.010172     -0.027624     -0.145035
      1.52724      4.24337     13.16297        -0.127975     -0.140930     -0.191630
      0.13027      0.07121     13.16877        -0.000683      0.208843     -0.149726
      3.75202      5.03480     13.28801         0.139929      0.034353     -0.038947
     12.83693      8.98477     13.33379        -0.095803     -0.091626     -0.101430
     11.93131      6.55312     13.36465         0.022093      0.163745     -0.052627
      5.14437      9.06428     13.43481         0.122605     -0.075201      0.003756
      5.81914      6.60401     14.13771        -0.064484     -0.039085     -0.242866
     10.91476      5.34920     14.89184        -0.006028     -0.011096      0.027830
      2.64501      3.82182     14.93985        -0.002674      0.037947     -0.016662
     12.77102     10.49296     14.94067         0.028316     -0.027842      0.051346
      4.96301     10.62148     15.01543        -0.103440     -0.102085     -0.058668
      3.24934      6.08564     15.15481         0.006277      0.031268     -0.033720
      4.03470      8.61806     15.23543        -0.006197     -0.028815      0.013968
      5.17640      0.66406     15.29493        -0.001770      0.000329      0.011446
      8.31663      5.89199     16.26128        -0.006837      0.003711      0.004703
      1.03018      2.13988     17.74614         0.008272     -0.010363      0.007107
      4.64364      4.01921     18.33083        -0.002719     -0.006206      0.003212
      6.61547      9.35476     18.36400        -0.000549      0.000628      0.001625
      2.76125      7.65207     18.43140         0.005999      0.000125     -0.002044
      4.03792      7.19980     13.58604         0.057269      0.016808      0.537018
      2.37656      5.17437     14.13316        -0.028012     -0.043209      0.071068
      3.99179      9.76821     14.18594        -0.024090      0.044458     -0.162955
      8.22456      6.13020      9.20638        -0.010168      0.021836     -0.014476
      9.06133     10.39773      9.23516         0.004437      0.007706     -0.000496
     11.39745      7.71350     10.81416         0.005990      0.002099      0.000973
      5.20188      4.34725     10.97224        -0.002268     -0.001605     -0.002578
      9.80090      2.49121     10.76081        -0.001772     -0.001573      0.001358
      5.46604      9.49895     10.73952         0.011466     -0.002258      0.000038
      6.97873      0.32889     12.84031         0.048203     -0.035030      0.213622
      8.65216      6.03289     13.11762        -0.040115      0.051330      0.209270
      2.97565      1.41594     13.27605         0.069428     -0.046919      0.287753
      9.60829      2.68272     15.19510         0.026483      0.045474      0.089337
      5.69835      4.02267     15.56718        -0.007903     -0.000323     -0.016422
      7.20900      8.80015     15.53695         0.002374     -0.008438     -0.012316
     11.00022      8.20098     15.99880         0.012673     -0.017351     -0.002300
      5.68249      6.64307     18.91653         0.005313     -0.003056     -0.019575
      1.77234      4.92379     17.85270        -0.018797      0.001023     -0.014049
      3.87599     10.31116     17.90144        -0.002989      0.006452     -0.012873
      3.83774      1.22895     18.08205         0.008645     -0.004643     -0.020463
 -----------------------------------------------------------------------------------
    total drift:                                0.027792     -0.014296     -0.018200

 magnetization (x)

# of ion       s       p       d       f       tot
--------------------------------------------------
    1       -0.000  -0.000   0.000   0.000  -0.000
    2       -0.000  -0.000  -0.000   0.000  -0.000
    3       -0.000  -0.000   0.000   0.000  -0.000
    4        0.000  -0.000   0.000   0.000   0.000
    5       -0.000  -0.000   0.000   0.000  -0.000
    6        0.000  -0.000   0.000   0.000   0.000
    7        0.001  -0.000   0.000   0.000   0.001
    8       -0.000  -0.000   0.000   0.000  -0.000
    9        0.000  -0.000  -0.000   0.000   0.000
   10       -0.016   0.000   0.000   0.000  -0.015
   11        0.000  -0.000   0.000   0.000   0.000
   12       -0.007   0.001   0.000   0.000  -0.007
   13        0.000  -0.000  -0.000   0.000   0.000
   14       -0.007   0.000   0.000   0.000  -0.007
   15        0.000  -0.000  -0.000   0.000  -0.000
   16        0.000  -0.000   0.000   0.000   0.000
   17       -0.017   0.001   0.000   0.000  -0.016
   18       -0.016   0.001   0.000   0.000  -0.015
   19       -0.000  -0.000  -0.000   0.000  -0.000
   20        0.000  -0.000  -0.000   0.000   0.000
   21       -0.008   0.000   0.000   0.000  -0.008
   22        0.000  -0.000  -0.000   0.000   0.000
   23       -0.000  -0.000  -0.000   0.000  -0.000
   24       -0.001  -0.000   0.000   0.000  -0.001
   25       -0.000  -0.000   0.000   0.000  -0.000
   26       -0.000  -0.000   0.000   0.000  -0.000
   27       -0.000  -0.000   0.000   0.000  -0.000
   28       -0.000  -0.000   0.000   0.000  -0.000
   29       -0.001  -0.001  -0.021  -0.000  -0.024
   30        0.008   0.021   1.117  -0.000   1.145
   31       -0.000  -0.000  -0.001  -0.000  -0.002
   32       -0.000  -0.000  -0.000   0.000  -0.000
   33       -0.000  -0.000  -0.000  -0.000  -0.000
   34       -0.000  -0.000  -0.000  -0.000  -0.001
   35       -0.000  -0.000  -0.000  -0.000  -0.001
   36       -0.000  -0.000  -0.000  -0.000  -0.001
   37        0.000   0.000  -0.000   0.000   0.000
   38       -0.000   0.000  -0.000  -0.000  -0.000
   39       -0.001  -0.001  -0.001  -0.000  -0.003
   40       -0.001  -0.001  -0.001  -0.000  -0.004
   41       -0.001  -0.001  -0.001  -0.000  -0.003
   42       -0.000  -0.000  -0.001  -0.000  -0.002
   43       -0.000  -0.000  -0.000  -0.000  -0.000
   44       -0.000  -0.000  -0.001  -0.000  -0.002
   45       -0.000  -0.000  -0.000  -0.000  -0.000
   46        0.001   0.002   0.001   0.000   0.003
   47       -0.000  -0.000  -0.000  -0.000  -0.000
   48        0.000  -0.000  -0.000  -0.000  -0.000
--------------------------------------------------
tot         -0.068   0.020   1.088  -0.001   1.039
```

For each point the relaxation's driver returned the following. Its force is the largest on a free atom, after the crystal's are taken off.

| Point | Energy (eV) | Work added back (eV) | Largest force (eV/Å) | Surface energy (J/m²) | Expected further fall (J/m²) | Electronic cycles |
| --- | --- | --- | --- | --- | --- | --- |
| 1 | −578.7697 | 0.0021 | 0.073 | 0.2041 | 0.0022 | 13 |
| 2 | −578.8006 | 0.0002 | 0.023 | 0.2017 | 0.0003 | 21 |

At the lowest point, γ = (E_slab + W − N e_crystal)/2A = (−578.8006 + (0.0002) − 48 × (−12.11471))/(2 × 107.46) = 0.01259 eV/Å², or 0.202 J/m². PET-OMat gave 0.177. The largest force on a held atom is 0.54 eV/Å. The relaxation ends here, since the forces on free atoms are under 0.04 eV/Å.

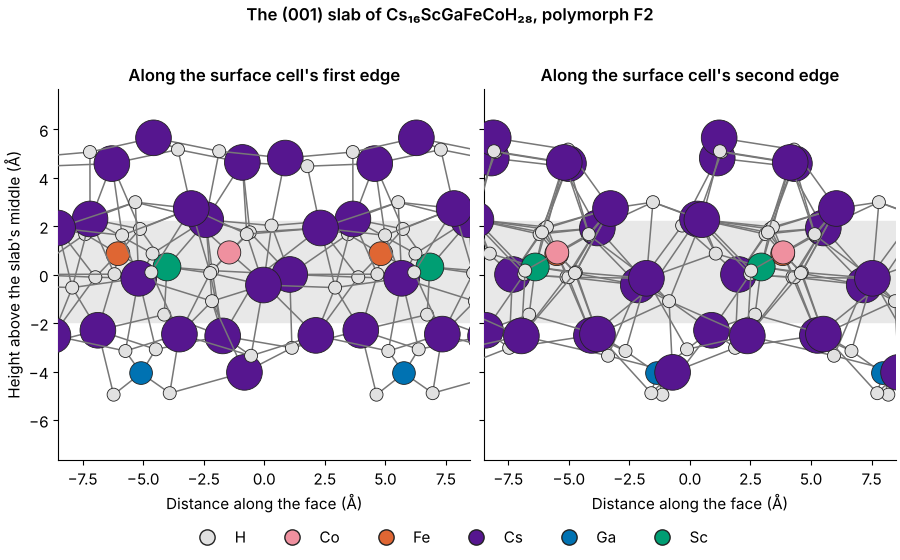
The (001) slab at its lowest point in DFT, seen edge on from two directions, with vacuum above and below. The grey band spans the atoms that were held where the crystal has them.

To test the thickness, the same cut is relaxed in PET-OMat with more repeats and a deeper skin of free atoms, in the cut's own symmetry. It returned:

| Atoms | Thickness (Å) | Energy (eV) | Crystal's energy per atom (eV) | γ (J/m²) |
| --- | --- | --- | --- | --- |
| 48 | 10.15 | −143.5240 | −3.039690 | 0.1775 |
| 96 | 20.64 | −289.4422 | −3.039690 | 0.1765 |
| 144 | 31.13 | −435.3729 | −3.039690 | 0.1746 |

In the search for molecules' sites, one side of this face fell by 0.076 eV in 107.5 Å² of PET-OMat's slab, or 0.011 J/m². That is added to its error bar.

To test the mesh, the first point is run again on 3×3×1, with the crystal on 3×3×3. The crystal's energy and then the slab's:

```
  FREE ENERGIE OF THE ION-ELECTRON SYSTEM (eV)
  ---------------------------------------------------
  free  energy   TOTEN  =      -581.50680772 eV

  energy  without entropy=     -581.50680772  energy(sigma->0) =     -581.50680772

  FREE ENERGIE OF THE ION-ELECTRON SYSTEM (eV)
  ---------------------------------------------------
  free  energy   TOTEN  =      -578.77073489 eV

  energy  without entropy=     -578.77073489  energy(sigma->0) =     -578.77073489
```

With 0.0024 eV of work added back, they give 0.2041 J/m² against 0.2041, a change of 0.0000.

Once relaxed it has Cs and H outermost on top and H below. The atom that moved most is Cs 45, by 1.33 Å. The atoms are numbered in the order of VASP's output. In the table x and y lie in the face and z is the height above the slab's middle, all in Å. The move is from the atom's place in the crystal, and a positive outward move is away from the middle. Neighbours are counted out to the bonds' cutoffs.

| Atom | x | y | z | Move | Outward | Neighbours in the crystal, as cut and relaxed |
| --- | --- | --- | --- | --- | --- | --- |
| H 1 | 7.585 | 4.997 | −4.952 | 0.158 | −0.124 | 5, 2, 2 |
| H 2 | 8.895 | 7.313 | −4.890 | 0.218 | +0.060 | 5, 3, 3 |
| H 3 | 8.121 | −0.182 | −3.345 | 0.268 | +0.144 | 5, 4, 5 |
| H 4 | 9.374 | 5.484 | −3.149 | 0.084 | −0.023 | 5, 4, 4 |
| H 5 | 7.126 | 6.737 | −3.078 | 0.225 | −0.009 | 5, 4, 4 |
| H 6 | 3.154 | 1.505 | −3.018 | 0.151 | +0.066 | 6, 5, 5 |
| H 7 | 4.266 | 7.086 | −1.647 | held |  | 4, 4, 4 |
| H 8 | 8.738 | 9.059 | −1.092 | held |  | 6, 6, 6 |
| H 9 | 7.487 | 3.288 | −0.532 | held |  | 6, 6, 6 |
| H 10 | 1.527 | 4.243 | −0.102 | held |  | 5, 5, 5 |
| H 11 | 0.130 | 0.071 | −0.097 | held |  | 6, 6, 6 |
| H 12 | 3.752 | 5.035 | 0.023 | held |  | 5, 5, 5 |
| H 13 | 12.837 | 8.985 | 0.068 | held |  | 5, 5, 6 |
| H 14 | 11.931 | 6.553 | 0.099 | held |  | 5, 5, 5 |
| H 15 | 5.144 | 9.064 | 0.169 | held |  | 5, 5, 5 |
| H 16 | 5.819 | 6.604 | 0.872 | held |  | 5, 5, 4 |
| H 17 | 10.915 | 5.349 | 1.626 | held |  | 5, 5, 5 |
| H 18 | 2.645 | 3.822 | 1.674 | held |  | 5, 5, 5 |
| H 19 | 12.771 | 10.493 | 1.675 | held |  | 5, 5, 5 |
| H 20 | 4.963 | 10.621 | 1.750 | held |  | 5, 5, 5 |
| H 21 | 3.249 | 6.086 | 1.889 | held |  | 6, 6, 5 |
| H 22 | 4.035 | 8.618 | 1.970 | 0.015 | −0.009 | 6, 6, 5 |
| H 23 | 5.176 | 0.664 | 2.030 | 0.084 | +0.026 | 5, 5, 5 |
| H 24 | 8.317 | 5.892 | 2.996 | 0.228 | −0.140 | 7, 6, 5 |
| H 25 | 10.932 | 2.140 | 4.481 | 0.553 | −0.393 | 6, 4, 4 |
| H 26 | 4.644 | 4.019 | 5.065 | 0.244 | +0.089 | 6, 4, 4 |
| H 27 | 6.615 | 9.355 | 5.099 | 0.134 | +0.036 | 5, 4, 4 |
| H 28 | 12.663 | 7.652 | 5.166 | 0.243 | +0.091 | 5, 4, 4 |
| Sc 29 | 4.038 | 7.200 | 0.321 | held |  | 8, 8, 8 |
| Fe 30 | 2.377 | 5.174 | 0.868 | held |  | 6, 6, 6 |
| Co 31 | 3.992 | 9.768 | 0.921 | held |  | 6, 6, 6 |
| Ga 32 | 8.225 | 6.130 | −4.059 | 0.070 | +0.017 | 4, 4, 4 |
| Cs 33 | 9.061 | 10.398 | −4.030 | 0.503 | −0.469 | 7, 4, 4 |
| Cs 34 | 11.397 | 7.713 | −2.451 | 0.256 | −0.132 | 8, 7, 7 |
| Cs 35 | 5.202 | 4.347 | −2.293 | 0.356 | −0.253 | 7, 6, 6 |
| Cs 36 | 9.801 | 2.491 | −2.505 | 0.025 | −0.022 | 7, 6, 6 |
| Cs 37 | 5.466 | 9.499 | −2.526 | 0.465 | +0.003 | 7, 6, 8 |
| Cs 38 | 6.979 | 0.329 | −0.425 | held |  | 7, 7, 7 |
| Cs 39 | 8.652 | 6.033 | −0.148 | held |  | 9, 9, 9 |
| Cs 40 | 2.976 | 1.416 | 0.011 | held |  | 8, 8, 8 |
| Cs 41 | 9.608 | 2.683 | 1.930 | held |  | 9, 9, 9 |
| Cs 42 | 5.698 | 4.023 | 2.302 | 0.346 | +0.297 | 8, 8, 8 |
| Cs 43 | 7.209 | 8.800 | 2.272 | 0.239 | +0.196 | 8, 8, 8 |
| Cs 44 | 11.000 | 8.201 | 2.733 | 0.128 | +0.091 | 9, 8, 8 |
| Cs 45 | 5.682 | 6.643 | 5.651 | 1.327 | +1.239 | 8, 7, 3 |
| Cs 46 | 1.772 | 4.924 | 4.587 | 0.133 | +0.095 | 7, 6, 6 |
| Cs 47 | 3.876 | 10.311 | 4.636 | 0.212 | +0.121 | 9, 6, 6 |
| Cs 48 | 3.838 | 1.229 | 4.817 | 0.253 | +0.239 | 7, 4, 4 |

These are the cut slab's bonds that have an atom within 2 Å of the outermost ones, with the same pairs of atoms after relaxing.

| Bond | Count | Mean and range as cut (Å) | Relaxed (Å) |
| --- | --- | --- | --- |
| Cs–H | 46 | 3.148 (2.91 to 3.77) | 3.232 (2.87 to 4.78) |
| Ga–H | 4 | 1.589 (1.58 to 1.59) | 1.592 (1.58 to 1.60) |

No surface stress is taken from this slab, since a held atom is under more than 0.5 eV/Å or has lost a neighbour.

By Tersoff and Hamann's rule, an STM's current follows the density of the states between the Fermi level and the bias, at the tip. The tip is set to follow the density that those states have on average 2.5 Å above the outermost atom, or 8 times their largest near 5 Å if that is more. From VASP's partial densities the program returned:

| States | Window on the slab's zero (eV) | Levels in it | Density followed (e/Å³) | Lowest and highest tip (Å) | Corrugation (Å) |
| --- | --- | --- | --- | --- | --- |
| filled | −1.69 to −1.18 | 36 | 7.32e−05 | 0.14 and 3.28 | 3.14 |
| empty | 0.76 to 1.27 | 37 | 4.79e−05 | −1.38 and 3.14 | at least 4.52 |

The tip is kept between −2.0 and 5 Å. An image that rests on few levels depends on the k-mesh. A crystal with a gap would have to be doped, or be a thin film on a conductor, to be imaged.

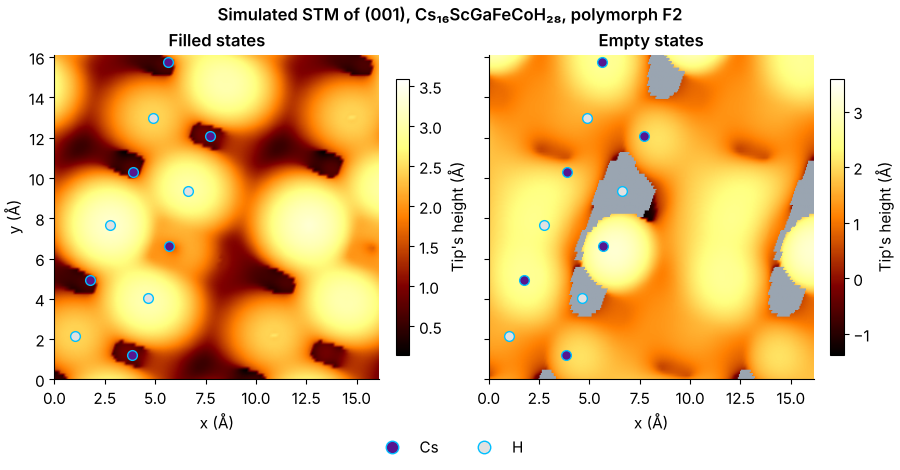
The (001) slab's upper side in a simulated constant-current STM, from its filled and empty states within 0.5 eV of the gap. Heights are from the outermost atom, and the atoms within 1.2 Å of that are marked in the left half. In the grey areas the tip came within 1.5 Å of an atom, or within 0.15 Å of its lowest allowed height, before it reached that current, and gaps of under about 1 Å between such areas are grey too.

#### The (011) face

The slab has 48 atoms in 1 repeat of the crystal, and as cut is 9.3 Å thick between its outermost atoms, with 16.4 Å of vacuum. Its surface cell is 9.902 by 12.103 Å at 83.5°, with an area of 119.08 Å², and its k-mesh is 2×2×1. The cut breaks 20 Cs–H bonds in each surface cell. For speed the projectors are applied in real space, here and in the crystal's run. Its two sides differ, so a dipole correction is applied, and the energy is the mean of the two. The 19 atoms nearest the middle are held.

The crystal itself is calculated first, in a cell with the same surface vectors and a 2×2×2 mesh, so that errors of the mesh cancel. VASP printed:

```
  FREE ENERGIE OF THE ION-ELECTRON SYSTEM (eV)
  ---------------------------------------------------
  free  energy   TOTEN  =      -581.50619210 eV

  energy  without entropy=     -581.50619210  energy(sigma->0) =     -581.50619210

 POSITION                                       TOTAL-FORCE (eV/Angst)
 -----------------------------------------------------------------------------------
      4.00510      4.20254      1.20668         0.024563     -0.115529     -0.063460
      6.32311      7.46404      7.17356         0.017757     -0.004880      0.020029
      9.56693      3.87094      3.60257        -0.006977      0.000399     -0.000836
     10.07573     11.63538      1.16287        -0.008850     -0.005937     -0.003810
      8.51638     12.40935      6.37925         0.000467     -0.001427      0.000784
      5.11212      6.23666      1.45617         0.091042      0.043141     -0.003453
     10.32372      7.68468      8.08427        -0.000014      0.000426     -0.000925
     12.88018     16.00882      8.45354        -0.004382     -0.001817      0.001019
     12.71419     11.17607      9.12626         0.000355     -0.001728      0.003862
      3.38971      6.91281      2.81778         0.008804      0.102375      0.069619
      4.29533      8.12966      4.92329        -0.012665      0.004225     -0.028913
      2.37316      4.99183      2.51519        -0.094073     -0.058785      0.039746
      5.26999     15.17474      6.27816         0.002553      0.002357     -0.002193
      3.41314     11.91557      4.98867         0.003596     -0.004542     -0.003023
      5.39374      6.27809      5.52717        -0.001734     -0.025779     -0.018373
      4.60943      5.12287      3.28611         0.070206     -0.001832      0.094206
      8.32877      9.70329      1.27872        -0.011113     -0.001300      0.007893
      7.58874     13.42868      2.96479        -0.002967      0.000646     -0.003116
      5.62614      8.69609      2.42807        -0.003005     -0.014935      0.009899
      6.50447      8.08046      5.04207         0.023131      0.002613     -0.036064
      7.17924      6.26354      3.24045        -0.007538     -0.002552      0.002403
     10.09802      9.17750      4.41992        -0.000466      0.000534      0.000010
     10.72043      9.28136      0.35465         0.011272     -0.007809      0.000447
      5.35719      9.22245      6.53358         0.003431      0.025272      0.010601
      2.88734      5.95842      0.70479        -0.063582      0.050749     -0.093448
      4.22942      7.46635      7.02489        -0.018786     -0.004063      0.021173
      3.39459     12.69230      1.44211        -0.000608     -0.002218     -0.001271
      9.24215     16.02522      7.76807        -0.003161      0.002974      0.001890
      5.39802      7.03620      3.49008         0.017559      0.013615      0.026650
      3.73665      5.56791      1.99146        -0.038321     -0.020389     -0.046293
      5.35188      7.76988      6.02352         0.001186     -0.005309     -0.016701
      9.52183     10.32972      0.44404        -0.010863      0.007749      0.005822
      5.12083      0.41825      0.39518         0.002656      0.009946     -0.007318
      8.65000      6.34304      5.84073         0.002920     -0.004177     -0.004042
      8.20257      9.78694      7.75880        -0.002322      0.000370      0.001188
     10.23070     13.37679      8.93133         0.002366      0.002225     -0.000561
     12.20565      9.63499      6.59757        -0.002347      0.001471      0.001472
      2.94581      9.91803      2.69170         0.004027     -0.000642      0.001656
      3.22515      2.28605      3.55003        -0.010868     -0.000714     -0.001552
     12.30628      5.53674      5.56173         0.003722     -0.004319     -0.007324
      6.61421      3.29485      5.18363         0.000675     -0.003527      0.004339
      7.06630      3.92568      1.38838        -0.003182      0.004555      0.002697
      7.28455     10.60184      4.03474        -0.007507      0.000617      0.001548
     10.01225      6.87367      2.24321         0.007423     -0.008276     -0.003817
      5.13835     12.52353      7.45121        -0.005150      0.003137      0.001872
     10.60167     12.81281      3.93443         0.000571     -0.000390     -0.000060
      5.07531      4.93317      8.31266         0.001141      0.002980      0.003025
      1.06669      3.42252      0.33818         0.019057      0.020502      0.012704
 -----------------------------------------------------------------------------------
    total drift:                               -0.009247      0.001414      0.000480
```

Its 48 atoms have −581.5062 eV, or −12.11471 eV each, and its largest force is 0.134 eV/Å. Those leftover forces are taken off the slab's, and the work that they do is added back to its energy, so that only the face moves the atoms.

The slab's point 1:

```
       N       E                     dE             d eps       ncg     rms          rms(c)
DAV:   1    -0.577754177672E+03   -0.57775E+03   -0.10613E-04  3045   0.613E-02    0.209E-01
DAV:   2    -0.577754199872E+03   -0.22200E-04   -0.26295E-05  3075   0.391E-02    0.158E-01
DAV:   3    -0.577754281406E+03   -0.81534E-04   -0.12647E-04  3240   0.511E-02    0.697E-02
DAV:   4    -0.577754349732E+03   -0.68326E-04   -0.63046E-05  3150   0.472E-02    0.532E-02
DAV:   5    -0.577754380612E+03   -0.30880E-04   -0.29682E-05  2565   0.355E-02    0.213E-02
DAV:   6    -0.577754444587E+03   -0.63975E-04   -0.71167E-05  2820   0.481E-02    0.237E-02
DAV:   7    -0.577754519493E+03   -0.74906E-04   -0.12998E-04  2895   0.520E-02    0.233E-02
DAV:   8    -0.577754557306E+03   -0.37813E-04   -0.49594E-05  2955   0.419E-02    0.185E-02
DAV:   9    -0.577754672485E+03   -0.11518E-03   -0.70610E-04  3690   0.104E-01    0.197E-02
DAV:  10    -0.577754711848E+03   -0.39363E-04   -0.64627E-04  4005   0.958E-02    0.286E-02
DAV:  11    -0.577754700526E+03    0.11322E-04   -0.15118E-04  2820   0.571E-02    0.310E-02
DAV:  12    -0.577754703307E+03   -0.27809E-05   -0.99947E-06  3165   0.212E-02
   1 F= -.57775470E+03 E0= -.57775470E+03  d E =-.652710E-78  mag=     1.0000

  FREE ENERGIE OF THE ION-ELECTRON SYSTEM (eV)
  ---------------------------------------------------
  free  energy   TOTEN  =      -577.75470331 eV

  energy  without entropy=     -577.75470331  energy(sigma->0) =     -577.75470331

 dipolmoment           0.000000      0.000000     -0.136419 electrons x Angstroem

 POSITION                                       TOTAL-FORCE (eV/Angst)
 -----------------------------------------------------------------------------------
      1.31787      4.04945      8.12634         0.026779     -0.023463      0.018133
      2.72938     10.83811      8.95950         0.006496      0.028468     -0.006932
      3.26875      2.91669      9.54513        -0.017730      0.034208     -0.030784
      6.75864     11.36909      9.97376        -0.090702     -0.004231     -0.082895
      2.31876      5.32340     10.15454        -0.019539     -0.103004     -0.026338
      7.90980      9.58032     10.30394         0.015571     -0.220283     -0.062811
      0.87766      3.20431     10.47165        -0.021436      0.016723     -0.012388
      6.13749      5.96876     10.47910        -0.013692      0.007284     -0.025778
      8.98386     11.57770     10.72519         0.095181      0.022319     -0.027906
      8.13287      1.98069     11.62898         0.046770      0.003130     -0.076919
      6.23998     10.30257     11.71609        -0.129944     -0.130764     -0.040093
      5.89643      0.19741     12.01869        -0.026792      0.132720      0.144179
     10.09547      6.71327     12.16570        -0.130397     -0.049686     -0.127507
     11.04606     11.57428     12.44136         0.036010     -0.004100     -0.102392
      8.47625     10.43361     12.48702         0.148749     -0.100322      0.215899
      3.53205      9.18168     12.80348        -0.038281     -0.063938      0.000894
      2.70305      2.46210     13.62083         0.076660      0.097142      0.081366
      6.80206      1.41425     14.12420        -0.105016      0.062729     -0.096567
      5.91987      5.20016     14.18958         0.033230      0.030133      0.020102
      9.01119      1.36506     14.24297         0.214824     -0.014388     -0.166991
      9.25258     11.59569     14.73929        -0.001471     -0.017989      0.003777
      7.69061      8.54324     15.78995         0.037356      0.004598     -0.020620
      0.76834      5.50904     15.52560         0.035023      0.016866      0.010806
      7.90688      2.52907     15.70464         0.008533      0.047344      0.009007
      6.77608      0.80137     16.24968        -0.024469     -0.021353      0.006157
      8.83834      0.76004     16.34443         0.007467     -0.000862     -0.011280
      1.55612      9.47104     16.92532         0.023303     -0.023740      0.034042
      3.16757      0.87315     16.90123        -0.032710     -0.013789      0.001216
      7.90474      0.32079     12.69099        -0.047372     -0.045618      0.247974
      7.60348     10.87865     11.19237         0.127021      0.188094      0.107444
      7.86728      1.06969     15.21576         0.010712     -0.017638      0.049252
      2.01625      3.87336      9.55185        -0.010677      0.012077      0.058212
      9.23942      0.96876      8.94659         0.020212      0.007156      0.033558
      5.12650      8.91032      9.33932         0.027635      0.080393      0.119480
      8.91054      5.78228      9.62832         0.041984     -0.009354      0.010490
     10.93155      9.21963     10.66267        -0.038646      0.032571      0.041889
      2.61729      0.15827     11.44412         0.129506      0.026889     -0.049345
      5.45254      3.20262     11.89260        -0.029079     -0.024601     -0.126186
      7.09197      7.59679     12.75093        -0.078586      0.194193      0.056192
      3.20670      6.09741     13.13534        -0.078208     -0.023256      0.005647
      9.79127      3.88644     13.23565        -0.025476     -0.143655     -0.119533
     10.48104      8.60559     14.38453        -0.141290     -0.014064      0.175527
      6.28746     10.99191     14.81321        -0.024058     -0.024888     -0.077497
      2.61883     11.47158     15.15712         0.010436      0.032255     -0.045653
      4.91580      2.92025     15.92382        -0.001623      0.020376     -0.035035
      7.86368      5.76019     16.40053        -0.037589     -0.009767     -0.021121
      0.92751      2.77792     16.83302         0.008955     -0.023658     -0.061770
      9.02039     10.50190     17.74258        -0.023626      0.030742      0.003098
 -----------------------------------------------------------------------------------
    total drift:                                0.003856     -0.030370     -0.000695
```

The slab's point 2, which is its lowest:

```
       N       E                     dE             d eps       ncg     rms          rms(c)
DAV:   1    -0.576923324842E+03   -0.57692E+03   -0.17047E+02  3135   0.319E+01    0.867E+00
DAV:   2    -0.577773596364E+03   -0.85027E+00   -0.60247E+00  4890   0.157E+01    0.132E+00
DAV:   3    -0.577791832922E+03   -0.18237E-01   -0.21668E-01  4350   0.176E+00    0.151E+00
DAV:   4    -0.577790264589E+03    0.15683E-02   -0.22701E-02  5475   0.867E-01    0.153E+00
DAV:   5    -0.577787225512E+03    0.30391E-02   -0.43767E-03  3945   0.295E-01    0.958E-01
DAV:   6    -0.577785848263E+03    0.13772E-02   -0.12295E-02  4365   0.511E-01    0.249E-01
DAV:   7    -0.577786384860E+03   -0.53660E-03   -0.28569E-03  4950   0.183E-01    0.188E-01
DAV:   8    -0.577786501695E+03   -0.11683E-03   -0.36798E-04  4110   0.923E-02    0.136E-01
DAV:   9    -0.577786623982E+03   -0.12229E-03   -0.19738E-04  4500   0.612E-02    0.106E-01
DAV:  10    -0.577786853189E+03   -0.22921E-03   -0.18282E-04  3900   0.665E-02    0.690E-02
DAV:  11    -0.577787008753E+03   -0.15556E-03   -0.10186E-04  3900   0.437E-02    0.360E-02
DAV:  12    -0.577787084494E+03   -0.75741E-04   -0.21917E-05  2595   0.369E-02    0.212E-02
DAV:  13    -0.577787189100E+03   -0.10461E-03   -0.46337E-05  3270   0.394E-02    0.166E-02
DAV:  14    -0.577787249690E+03   -0.60590E-04   -0.20926E-05  2520   0.394E-02    0.161E-02
DAV:  15    -0.577787315520E+03   -0.65830E-04   -0.33206E-05  2895   0.356E-02    0.886E-03
DAV:  16    -0.577787359312E+03   -0.43792E-04   -0.20386E-05  2535   0.416E-02    0.794E-03
DAV:  17    -0.577787411022E+03   -0.51710E-04   -0.59977E-05  3240   0.399E-02    0.120E-02
DAV:  18    -0.577787432231E+03   -0.21209E-04   -0.21324E-05  2745   0.391E-02    0.926E-03
DAV:  19    -0.577787445659E+03   -0.13428E-04   -0.14814E-05  2655   0.277E-02
   1 F= -.57778745E+03 E0= -.57778745E+03  d E =-.122069E-17  mag=     1.0000

  FREE ENERGIE OF THE ION-ELECTRON SYSTEM (eV)
  ---------------------------------------------------
  free  energy   TOTEN  =      -577.78744566 eV

  energy  without entropy=     -577.78744566  energy(sigma->0) =     -577.78744566

 dipolmoment           0.000000      0.000000     -0.131240 electrons x Angstroem

 POSITION                                       TOTAL-FORCE (eV/Angst)
 -----------------------------------------------------------------------------------
      1.33453      3.99510      8.14894        -0.003429     -0.006928      0.007587
      2.70917     10.89077      8.98243         0.001349     -0.000792      0.009434
      3.25873      2.84116      9.54908         0.005207     -0.007409      0.008310
      6.74088     11.30331      9.96180        -0.042456      0.063261     -0.060262
      2.34083      5.23891     10.19076        -0.001433     -0.011137      0.003385
      7.87800      9.51159     10.38581         0.033872     -0.102913     -0.063650
      0.86215      3.16296     10.48636        -0.010089     -0.011941      0.012167
      6.14538      5.96297     10.46096        -0.002125     -0.002498     -0.001291
      8.98643     11.56384     10.70347         0.072040      0.044805      0.012602
      8.13287      1.98069     11.62898         0.038557      0.001726     -0.067685
      6.23998     10.30257     11.71609        -0.089131     -0.077891      0.005254
      5.89643      0.19741     12.01869        -0.027706      0.156439      0.115810
     10.09547      6.71327     12.16570        -0.122945     -0.052718     -0.127588
     11.04606     11.57428     12.44136         0.020769      0.008079     -0.096952
      8.47625     10.43361     12.48702         0.153780     -0.063523      0.210461
      3.53205      9.18168     12.80348        -0.017870     -0.056943     -0.018385
      2.70305      2.46210     13.62083         0.061518      0.094671      0.072827
      6.80206      1.41425     14.12420        -0.118877      0.067925     -0.133629
      5.91987      5.20016     14.18958         0.033621      0.027913      0.004393
      9.01119      1.36506     14.24297         0.217255     -0.012067     -0.166337
      9.25004     11.59776     14.74745        -0.000399     -0.026695     -0.028417
      7.72629      8.53892     15.74043         0.000342      0.007532     -0.007266
      0.83006      5.52342     15.50435        -0.004076      0.004671     -0.005001
      7.90433      2.53423     15.70465         0.000547      0.018972      0.011738
      6.76074      0.79071     16.23048        -0.013043      0.004246      0.024108
      8.83450      0.75971     16.34076         0.010415     -0.001750      0.019972
      1.55914      9.45782     16.94902         0.002150      0.002335      0.001260
      3.15679      0.84436     16.85500         0.003770     -0.004811     -0.009032
      7.90474      0.32079     12.69099        -0.034643     -0.019650      0.245900
      7.60348     10.87865     11.19237         0.049711     -0.022614      0.092713
      7.86454      1.07134     15.21567        -0.007744     -0.017806     -0.032451
      2.01895      3.80748      9.57779         0.000425     -0.017470     -0.038952
      9.24524      1.01020      8.95782         0.005747     -0.016206     -0.014250
      5.07823      8.91806      9.46383        -0.002559      0.013116      0.028878
      8.94126      5.74235      9.64067         0.001417      0.008990     -0.005312
     10.88735      9.24890     10.67048         0.005560     -0.001056      0.000151
      2.61729      0.15827     11.44412         0.111038      0.050548     -0.046941
      5.45254      3.20262     11.89260        -0.032648     -0.011731     -0.137009
      7.09197      7.59679     12.75093        -0.066257      0.154089      0.051577
      3.20670      6.09741     13.13534        -0.085107     -0.021653      0.022143
      9.79127      3.88644     13.23565        -0.025754     -0.126263     -0.132013
     10.48104      8.60559     14.38453        -0.123152     -0.033141      0.195678
      6.26973     10.97366     14.73986         0.001223     -0.009135      0.016721
      2.61301     11.46154     15.13510        -0.000545     -0.002644     -0.000096
      4.90759      2.91734     15.89555        -0.003021      0.004960      0.005453
      7.86986      5.75128     16.37326         0.004802     -0.002247      0.000169
      0.95723      2.76034     16.74374         0.002214      0.004521      0.000195
      8.99475     10.51446     17.73003        -0.002319      0.002829      0.013634
 -----------------------------------------------------------------------------------
    total drift:                                0.004307     -0.036546     -0.031341

 magnetization (x)

# of ion       s       p       d       f       tot
--------------------------------------------------
    1       -0.000  -0.000   0.000   0.000  -0.000
    2       -0.000  -0.000  -0.000   0.000  -0.000
    3       -0.000  -0.000   0.000   0.000  -0.000
    4       -0.020   0.001   0.000   0.000  -0.019
    5       -0.000  -0.000   0.000   0.000  -0.000
    6       -0.014   0.001   0.000   0.000  -0.013
    7       -0.000  -0.000   0.000   0.000  -0.000
    8       -0.000  -0.000   0.000   0.000  -0.000
    9       -0.007   0.000   0.000   0.000  -0.007
   10        0.001  -0.000   0.000   0.000   0.001
   11       -0.016   0.001   0.000   0.000  -0.015
   12       -0.008   0.001   0.000   0.000  -0.007
   13       -0.000  -0.000   0.000   0.000  -0.000
   14        0.000  -0.000   0.000   0.000   0.000
   15       -0.006   0.000   0.000   0.000  -0.006
   16       -0.001  -0.000   0.000   0.000  -0.001
   17        0.000  -0.000   0.000   0.000   0.000
   18        0.000  -0.000  -0.000   0.000   0.000
   19        0.000   0.000   0.000   0.000   0.000
   20        0.000  -0.000  -0.000   0.000   0.000
   21        0.000  -0.000  -0.000   0.000   0.000
   22       -0.000  -0.000   0.000   0.000  -0.000
   23        0.000  -0.000   0.000   0.000   0.000
   24        0.000  -0.000   0.000   0.000   0.000
   25        0.000  -0.000  -0.000   0.000  -0.000
   26        0.000  -0.000  -0.000   0.000   0.000
   27       -0.000  -0.000   0.000   0.000  -0.000
   28        0.000  -0.000   0.000   0.000   0.000
   29       -0.001  -0.001  -0.022  -0.000  -0.024
   30        0.008   0.021   1.122  -0.000   1.150
   31       -0.000  -0.000  -0.002  -0.000  -0.002
   32       -0.000  -0.000  -0.000   0.000  -0.000
   33       -0.000  -0.000  -0.000  -0.000  -0.001
   34       -0.001  -0.001  -0.002  -0.000  -0.005
   35       -0.000  -0.000  -0.000  -0.000  -0.000
   36       -0.001  -0.001  -0.001  -0.000  -0.003
   37       -0.001  -0.001  -0.001  -0.000  -0.003
   38       -0.000  -0.000  -0.000  -0.000  -0.001
   39        0.001   0.002   0.000   0.000   0.003
   40       -0.000  -0.000  -0.000  -0.000  -0.000
   41        0.000   0.000   0.000   0.000   0.000
   42       -0.000  -0.000  -0.000  -0.000  -0.000
   43       -0.000  -0.000  -0.001  -0.000  -0.002
   44       -0.000  -0.000  -0.000  -0.000  -0.000
   45       -0.000   0.000  -0.000   0.000   0.000
   46       -0.000   0.000   0.000   0.000  -0.000
   47       -0.000  -0.000  -0.000   0.000  -0.000
   48       -0.000  -0.000  -0.000  -0.000  -0.000
--------------------------------------------------
tot         -0.067   0.021   1.092  -0.001   1.046
```

For each point the relaxation's driver returned the following. Its force is the largest on a free atom, after the crystal's are taken off.

| Point | Energy (eV) | Work added back (eV) | Largest force (eV/Å) | Surface energy (J/m²) | Expected further fall (J/m²) | Electronic cycles |
| --- | --- | --- | --- | --- | --- | --- |
| 1 | −577.7547 | 0.0047 | 0.126 | 0.2527 | 0.0021 | 12 |
| 2 | −577.7874 | 0.0073 | 0.051 | 0.2507 | 0.0003 | 19 |

At the lowest point, γ = (E_slab + W − N e_crystal)/2A = (−577.7874 + (0.0073) − 48 × (−12.11471))/(2 × 119.08) = 0.01565 eV/Å², or 0.251 J/m². PET-OMat gave 0.230. The largest force on a held atom is 0.27 eV/Å. The relaxation ends here, since a further step is expected to gain under 0.004 J/m².

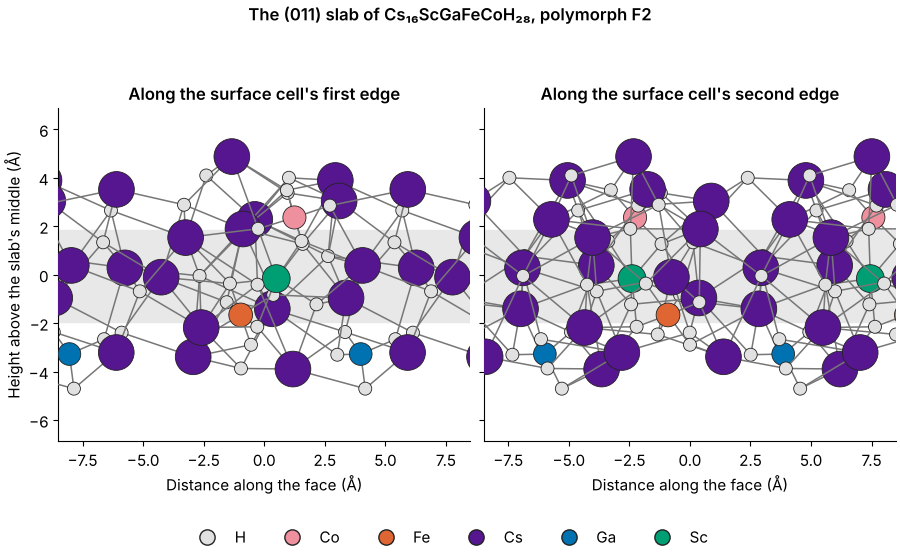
The (011) slab at its lowest point in DFT, seen edge on from two directions, with vacuum above and below. The grey band spans the atoms that were held where the crystal has them.

To test the thickness, the same cut is relaxed in PET-OMat with more repeats and a deeper skin of free atoms, in the cut's own symmetry. It returned:

| Atoms | Thickness (Å) | Energy (eV) | Crystal's energy per atom (eV) | γ (J/m²) |
| --- | --- | --- | --- | --- |
| 48 | 9.32 | −142.5088 | −3.040033 | 0.2296 |
| 96 | 18.79 | −288.6600 | −3.040033 | 0.2141 |
| 144 | 28.25 | −434.7167 | −3.040033 | 0.2051 |

Once relaxed it has Cs outermost on top and H below. The atom that moved most is Cs 33, by 0.58 Å. The atoms are numbered in the order of VASP's output. In the table x and y lie in the face and z is the height above the slab's middle, all in Å. The move is from the atom's place in the crystal, and a positive outward move is away from the middle. Neighbours are counted out to the bonds' cutoffs.

| Atom | x | y | z | Move | Outward | Neighbours in the crystal, as cut and relaxed |
| --- | --- | --- | --- | --- | --- | --- |
| H 1 | 1.335 | 3.995 | −4.703 | 0.287 | +0.041 | 5, 3, 3 |
| H 2 | 2.709 | 10.891 | −3.869 | 0.326 | −0.120 | 6, 4, 4 |
| H 3 | 3.259 | 2.841 | −3.303 | 0.283 | +0.006 | 5, 3, 3 |
| H 4 | 6.741 | 11.303 | −2.890 | 0.067 | −0.056 | 5, 3, 3 |
| H 5 | 2.341 | 5.239 | −2.661 | 0.497 | +0.173 | 5, 4, 3 |
| H 6 | 7.878 | 9.512 | −2.466 | 0.023 | +0.022 | 5, 4, 4 |
| H 7 | 0.862 | 3.163 | −2.365 | 0.189 | −0.007 | 5, 5, 5 |
| H 8 | 6.145 | 5.963 | −2.391 | 0.305 | +0.182 | 6, 5, 4 |
| H 9 | 8.986 | 11.564 | −2.148 | 0.050 | −0.046 | 5, 4, 4 |
| H 10 | 8.133 | 1.981 | −1.223 | held |  | 4, 4, 4 |
| H 11 | 6.240 | 10.303 | −1.136 | held |  | 5, 5, 5 |
| H 12 | 5.896 | 0.197 | −0.833 | held |  | 5, 5, 5 |
| H 13 | 10.095 | 6.713 | −0.686 | held |  | 6, 6, 6 |
| H 14 | 11.046 | 11.574 | −0.410 | held |  | 5, 5, 6 |
| H 15 | 8.476 | 10.434 | −0.365 | held |  | 6, 6, 6 |
| H 16 | 3.532 | 9.182 | −0.048 | held |  | 7, 7, 7 |
| H 17 | 2.703 | 2.462 | 0.769 | held |  | 6, 6, 7 |
| H 18 | 6.802 | 1.414 | 1.272 | held |  | 5, 5, 5 |
| H 19 | 5.920 | 5.200 | 1.338 | held |  | 5, 5, 5 |
| H 20 | 9.011 | 1.365 | 1.391 | held |  | 5, 5, 5 |
| H 21 | 9.250 | 11.598 | 1.896 | 0.024 | +0.019 | 6, 6, 6 |
| H 22 | 7.726 | 8.539 | 2.889 | 0.278 | +0.261 | 5, 5, 5 |
| H 23 | 0.830 | 5.523 | 2.653 | 0.346 | −0.076 | 6, 5, 5 |
| H 24 | 7.904 | 2.534 | 2.853 | 0.057 | −0.030 | 6, 5, 5 |
| H 25 | 6.761 | 0.791 | 3.379 | 0.047 | +0.005 | 5, 4, 4 |
| H 26 | 8.835 | 0.760 | 3.489 | 0.036 | −0.034 | 5, 4, 4 |
| H 27 | 1.559 | 9.458 | 4.097 | 0.324 | −0.020 | 5, 3, 3 |
| H 28 | 3.157 | 0.844 | 4.003 | 0.503 | −0.430 | 5, 3, 4 |
| Sc 29 | 7.905 | 0.321 | −0.161 | held |  | 8, 8, 8 |
| Fe 30 | 7.603 | 10.879 | −1.659 | held |  | 6, 6, 6 |
| Co 31 | 7.865 | 1.071 | 2.364 | 0.020 | −0.009 | 6, 6, 6 |
| Ga 32 | 2.019 | 3.807 | −3.274 | 0.231 | +0.067 | 4, 4, 4 |
| Cs 33 | 9.245 | 1.010 | −3.894 | 0.583 | −0.290 | 7, 5, 6 |
| Cs 34 | 5.078 | 8.918 | −3.388 | 0.246 | +0.075 | 9, 6, 6 |
| Cs 35 | 8.941 | 5.742 | −3.211 | 0.066 | −0.045 | 7, 5, 5 |
| Cs 36 | 10.887 | 9.249 | −2.181 | 0.094 | −0.081 | 8, 7, 7 |
| Cs 37 | 2.617 | 0.158 | −1.408 | held |  | 9, 9, 9 |
| Cs 38 | 5.453 | 3.203 | −0.959 | held |  | 8, 8, 7 |
| Cs 39 | 7.092 | 7.597 | −0.101 | held |  | 7, 7, 7 |
| Cs 40 | 3.207 | 6.097 | 0.284 | held |  | 7, 7, 6 |
| Cs 41 | 9.791 | 3.886 | 0.384 | held |  | 7, 7, 7 |
| Cs 42 | 10.481 | 8.606 | 1.533 | held |  | 8, 8, 8 |
| Cs 43 | 6.270 | 10.974 | 1.888 | 0.128 | −0.023 | 9, 8, 9 |
| Cs 44 | 2.613 | 11.462 | 2.283 | 0.214 | +0.093 | 8, 8, 8 |
| Cs 45 | 4.908 | 2.917 | 3.044 | 0.137 | +0.097 | 7, 6, 6 |
| Cs 46 | 7.870 | 5.751 | 3.521 | 0.363 | −0.279 | 7, 4, 4 |
| Cs 47 | 0.957 | 2.760 | 3.892 | 0.407 | −0.216 | 8, 5, 6 |
| Cs 48 | 8.995 | 10.514 | 4.878 | 0.350 | +0.216 | 9, 5, 5 |

These are the cut slab's bonds that have an atom within 2 Å of the outermost ones, with the same pairs of atoms after relaxing.

| Bond | Count | Mean and range as cut (Å) | Relaxed (Å) |
| --- | --- | --- | --- |
| Cs–H | 49 | 3.146 (2.90 to 3.77) | 3.067 (2.79 to 3.69) |
| Ga–H | 4 | 1.589 (1.58 to 1.59) | 1.591 (1.57 to 1.61) |
| Co–H | 2 | 1.535 (1.53 to 1.54) | 1.522 (1.52 to 1.53) |
| Fe–H | 1 | 1.590 (1.59) | 1.562 (1.56) |

The surface stress f is the face's pull on the crystal along it. VASP printed these stresses for the slab's lowest point and then for the crystal, where a negative one is tension. x and y are those of the coordinates above, in which the surface cell's edges are (9.902, 0.000) and (1.360, 12.026) Å.

```
  Direction    XX          YY          ZZ          XY          YZ          ZX
  in kB      -0.86044    -0.95528    -0.85831     0.49742     0.06993    -0.10155

  Direction    XX          YY          ZZ          XY          YZ          ZX
  in kB      -2.91355    -2.82000    -3.07636     0.08714    -0.03905     0.03770
```

With the slab's cell of 3060.8 Å³, and the 1127.0 Å³ that its atoms fill in the crystal, f = −0.01 (σ_slab V_slab − σ_crystal V_crystal)/2A in N/m. So f_xx = −0.01 × (−0.860 × 3060.8 − (−2.914) × 1127.0)/(2 × 119.08) = −0.03 N/m, and likewise f_yy = −0.01 and f_xy = −0.06. Its principal values are −0.08 and 0.04 N/m. A positive value means that the face would shrink, and each is the mean of the slab's two sides.

At point 1, one step from the lowest, the slab's stress was:

```
  Direction    XX          YY          ZZ          XY          YZ          ZX
  in kB      -0.98442    -1.37061    -1.24757     0.55254     0.05071    -0.20890
```

That step changes a principal value by at most 0.05 N/m.

The error bar of this face's principal stresses, in N/m, is 0.046 for the last step. It leaves out the mesh, the thickness and the held atoms.

By Tersoff and Hamann's rule, an STM's current follows the density of the states between the Fermi level and the bias, at the tip. The tip is set to follow the density that those states have on average 2.5 Å above the outermost atom, or 8 times their largest near 5 Å if that is more. From VASP's partial densities the program returned:

| States | Window on the slab's zero (eV) | Levels in it | Density followed (e/Å³) | Lowest and highest tip (Å) | Corrugation (Å) |
| --- | --- | --- | --- | --- | --- |
| filled | −1.75 to −1.24 | 38 | 4.58e−05 | −1.70 and 3.31 | at least 5.01 |

The tip is kept between −2.0 and 5 Å. An image that rests on few levels depends on the k-mesh. A crystal with a gap would have to be doped, or be a thin film on a conductor, to be imaged.

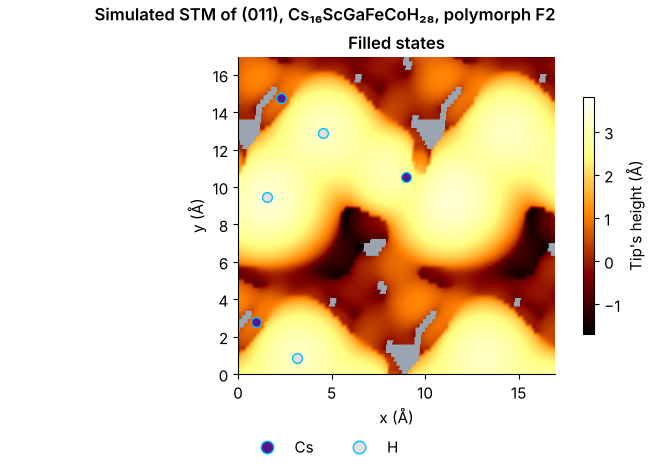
The (011) slab's upper side in a simulated constant-current STM, from its filled states within 0.5 eV of the gap. Heights are from the outermost atom, and the atoms within 1.2 Å of that are marked up to x = 9 Å. In the grey areas the tip came within 1.5 Å of an atom, or within 0.15 Å of its lowest allowed height, before it reached that current, and gaps of under about 1 Å between such areas are grey too.

### What the slabs give

| Face | DFT (J/m²) | PET-OMat (J/m²) | Ratio | 2γ in DFT (meV/Å²) |
| --- | --- | --- | --- | --- |
| (001) | 0.202 | 0.177 | 1.14 | 25.2 |
| (011) | 0.251 | 0.230 | 1.09 | 31.3 |

The errors of (001) in J/m² are 0.000 for further relaxation, 0.003 for the thickness, 0.011 for a rearrangement that molecules set off and 0.000 for the mesh, which combine as √(0.000² + 0.003² + 0.011² + 0.000²) = 0.011. The errors of (011) in J/m² are 0.000 for further relaxation, 0.024 for the thickness and 0.000 for the mesh, which combine as √(0.000² + 0.024² + 0.000²) = 0.024. The mesh's was found on (001), and is taken for every face. The error bars cover further relaxation, the thickness and the mesh, and on (001) alone a rearrangement that molecules set off. They don't cover any difference between the slab's and the crystal's filling of the orbitals or the functional's own error.

The least work that parts the crystal along (001) is that of making two faces, 2γ = 0.403 J/m². A real crack takes more.

### Other orderings of this polymorph

Each of these is ranked in the same way, and the faces below are calculated in DFT. Its indices refer to its own conventional cell, so they needn't name the same plane.

#### F2-2

It stands for 36% of the weight, and its P1 cell has a = 9.871, b = 11.500 and c = 11.843 Å, α = 62.3°, β = 77.7° and γ = 70.7°. In PET-OMat its faces have (001) 0.170, (100) 0.184, (101) 0.190, (1 0 −1) 0.195, (111) 0.216, (011) 0.233, (110) 0.238, (010) 0.246, (1 −1 0) 0.257 and (0 1 −1) 0.275 J/m².

##### The (001) face of F2-2

The slab has 48 atoms in 1 repeat of the crystal, and as cut is 10.2 Å thick between its outermost atoms, with 16.4 Å of vacuum. Its surface cell is 9.871 by 11.500 Å at 70.7°, with an area of 107.16 Å², and its k-mesh is 2×2×1. The cut breaks 16 Cs–H bonds in each surface cell. For speed the projectors are applied in real space, here and in the crystal's run. Its two sides differ, so a dipole correction is applied, and the energy is the mean of the two. The 21 atoms nearest the middle are held.

The crystal itself is calculated first, in a cell with the same surface vectors and a 2×2×2 mesh, so that errors of the mesh cancel. VASP printed:

```
  FREE ENERGIE OF THE ION-ELECTRON SYSTEM (eV)
  ---------------------------------------------------
  free  energy   TOTEN  =      -581.49661200 eV

  energy  without entropy=     -581.49661200  energy(sigma->0) =     -581.49661200

 POSITION                                       TOTAL-FORCE (eV/Angst)
 -----------------------------------------------------------------------------------
      6.43852     14.75223      8.38769         0.000087     -0.000019     -0.000872
      4.90328     10.69848      8.45841         0.080525      0.050587      0.056645
      8.20774      5.77972      9.80753         0.001664     -0.000537      0.003572
      8.70337      7.43762      1.96626        -0.006271     -0.005472     -0.002385
      7.13828     12.33686      3.76750        -0.000398      0.000856     -0.000864
      3.67660      5.01157      6.72402         0.008122      0.004632     -0.002421
      8.84704     11.59187      8.68837         0.001986     -0.003855      0.003539
      7.64692      5.09167      1.64046        -0.001640     -0.000531      0.011277
      7.47099      3.28151      6.19669        -0.000996      0.002294     -0.003625
     11.85150      6.47926      6.80044         0.003413      0.003736     -0.000211
     12.73768      8.88920      6.77348        -0.050563     -0.069399     -0.011841
     10.97598      5.32834      8.40275         0.002083      0.000345     -0.003661
      9.94101      2.73521      1.34481        -0.000349      0.002503     -0.001543
     11.85974     10.91258      3.53650         0.003044     -0.002664     -0.000156
      3.97838      8.54455      8.68405        -0.008264     -0.072284      0.014675
      3.18758      6.02417      8.63147         0.000494     -0.001358     -0.003185
      6.94095      6.54684      3.66272         0.001712     -0.002920      0.000871
      6.22213      9.85927      1.22209        -0.001156     -0.000081      0.002180
      4.24259      7.07121      5.05049        -0.000663      0.003840      0.005822
      5.06527      9.00938      6.85099         0.067251     -0.063903     -0.059855
      5.77667      6.60135      7.56828        -0.007280     -0.001085      0.001024
      8.71459      9.01386      5.67289        -0.006191      0.001983     -0.005662
      9.33641      5.53649      3.57433        -0.002920      0.001019     -0.002709
     13.87923     10.98168      6.57672        -0.013435      0.092999     -0.050529
     11.42420      4.31732      6.59495         0.000509      0.001917     -0.001651
     12.66003     10.52997      8.48894        -0.082199      0.041863      0.038048
     11.86734      8.18544      1.12499        -0.001411     -0.001154      0.002525
      4.04295      4.45836      1.28410        -0.001867     -0.000017      0.003145
      3.97758      7.15279      7.01485        -0.007093     -0.035672      0.021540
     13.78011      9.78779      7.62912         0.024843      0.046650      0.004678
     12.24509      5.18127      7.57930         0.003450      0.010477      0.004700
      8.14405      6.14996      2.71078         0.008261      0.005174     -0.010682
      5.09632      7.13775      0.84626         0.000351     -0.002556     -0.000376
      7.26259      8.94328      8.72153        -0.001227     -0.000631      0.003819
      6.76263     12.36315      6.71952        -0.001716     -0.001775     -0.000503
      4.99199      4.19598      4.18104         0.003515     -0.002094     -0.006915
     10.75066     11.17746      6.31305        -0.000842      0.004946     -0.002069
     11.42648      7.92260      4.15123        -0.002974     -0.003988     -0.004337
     13.13140     10.77190      0.77516        -0.002556      0.001758      0.002759
     10.88566      8.18203      9.41743         0.002915      0.006597     -0.000269
      2.77893      1.88073      0.64951        -0.002798      0.000381      0.003219
      9.47875     14.71559      8.69380         0.002084     -0.003894      0.005706
      5.96101      9.39555      4.21638        -0.005813      0.007111     -0.005532
      8.66309      6.01001      6.59716         0.000082      0.000739     -0.003060
      9.77944      2.47134      4.21519        -0.000843      0.000750     -0.000565
      9.21942     10.43246      2.18373        -0.002876     -0.003512      0.000386
     11.08902      5.39691      0.79972        -0.003058      0.000481     -0.002917
     13.39435     13.56274      8.66794         0.001008     -0.014236     -0.001732
 -----------------------------------------------------------------------------------
    total drift:                                0.013114      0.005327     -0.003152
```

Its 48 atoms have −581.4966 eV, or −12.11451 eV each, and its largest force is 0.111 eV/Å. Those leftover forces are taken off the slab's, and the work that they do is added back to its energy, so that only the face moves the atoms.

The slab's point 1:

```
       N       E                     dE             d eps       ncg     rms          rms(c)
DAV:   1    -0.578818534374E+03   -0.57882E+03   -0.33037E-04  3450   0.945E-02    0.515E-02
DAV:   2    -0.578818536147E+03   -0.17731E-05   -0.43155E-05  2850   0.436E-02    0.418E-02
DAV:   3    -0.578818558097E+03   -0.21950E-04   -0.17222E-04  2970   0.702E-02    0.205E-02
DAV:   4    -0.578818573915E+03   -0.15818E-04   -0.74737E-05  2940   0.453E-02    0.185E-02
DAV:   5    -0.578818587983E+03   -0.14068E-04   -0.45819E-05  2925   0.339E-02
   1 F= -.57881859E+03 E0= -.57881859E+03  d E =-.206923E-20  mag=     1.0000

  FREE ENERGIE OF THE ION-ELECTRON SYSTEM (eV)
  ---------------------------------------------------
  free  energy   TOTEN  =      -578.81858798 eV

  energy  without entropy=     -578.81858798  energy(sigma->0) =     -578.81858798

 dipolmoment           0.000000      0.000000      0.447590 electrons x Angstroem

 POSITION                                       TOTAL-FORCE (eV/Angst)
 -----------------------------------------------------------------------------------
      7.22897      5.05497      8.44018         0.028400      0.032417     -0.011916
      8.78494      7.20908      8.18726        -0.012630     -0.006648      0.025723
     11.87050     10.58476      9.94312         0.007736      0.006360      0.003377
      9.21337      5.47775     10.03820        -0.053741      0.039320     -0.000638
      7.11895      6.99651     10.17341         0.023187     -0.038981     -0.019140
      3.12161      1.52138     10.24186        -0.009955     -0.010205      0.009764
      4.24259      7.07121     11.60003        -0.097243     -0.049325     -0.045183
      8.71459      9.01386     12.22243         0.057558      0.073238     -0.170443
      7.47099      3.28151     12.74623        -0.010621     -0.007958     -0.131154
      0.21498      0.12554     13.12626        -0.031367      0.275400     -0.150951
      1.55288      4.31732     13.14449        -0.094560     -0.085130     -0.064848
      3.67660      5.01157     13.27356         0.089524      0.007135      0.000372
     12.73768      8.88920     13.32302        -0.127901     -0.122828     -0.155504
     11.85150      6.47926     13.34998        -0.004904      0.062415      0.015930
      5.06527      9.00938     13.40053         0.159634     -0.093242     -0.141551
      5.77667      6.60135     14.11782        -0.068887     -0.057468     -0.242884
      2.64559      3.89609     14.93723        -0.000058      0.141460     -0.035792
     10.97598      5.32834     14.95229         0.145500     -0.015753     -0.015326
      4.90328     10.69848     15.00795        -0.045575     -0.052131      0.001557
     12.66003     10.52997     15.03848        -0.001424      0.027578      0.065206
      3.18758      6.02417     15.18101        -0.066976     -0.047685     -0.114109
      3.96198      8.54779     15.21483        -0.012498     -0.084519      0.045948
      5.14696      0.72079     15.31466        -0.027795      0.011658     -0.051070
      8.33283      5.86352     16.17679         0.005988      0.002592     -0.046393
      1.24180      2.17845     18.05693        -0.012224      0.003400     -0.051316
      5.24182      4.08553     18.42310        -0.001451     -0.003107     -0.056283
      6.86612      9.17430     18.33678        -0.004189     -0.002414     -0.042831
     11.99644      7.88185     18.56593        -0.041924      0.008259     -0.039875
      3.97758      7.15279     13.56439         0.032387     -0.058969      0.527449
      3.90879      9.78779     14.17866         0.005344      0.121088      0.025156
      2.37377      5.18127     14.12884         0.024965      0.035562     -0.012194
      8.05697      6.18954      9.16738         0.046509      0.002131      0.035597
      8.87564     10.26119      9.32639         0.009419      0.004984      0.004676
     11.32762      7.60204     10.76567        -0.012018      0.011097      0.044801
      5.19426      4.35983     10.94903        -0.011423      0.009057      0.013291
      9.75193      2.57224     10.78420        -0.000434     -0.050582      0.024195
      5.14753      9.58146     10.68930         0.039823      0.041527     -0.038460
      6.95774      0.32133     12.86259         0.073463     -0.018248      0.218422
      8.66309      6.01001     13.14671        -0.041965      0.029679      0.149546
      2.96971      1.50702     13.26906         0.044220     -0.060161      0.265665
      9.67843      2.76323     15.53169         0.003492     -0.023911     -0.008610
      5.71957      4.00791     15.45855        -0.015447     -0.007497      0.003673
      7.17485      8.84615     15.38462         0.004357      0.010650      0.027231
     10.86550      8.18276     15.95011        -0.019309     -0.002074      0.011458
      7.20458      6.30167     18.85778         0.031654     -0.023723      0.076775
      2.42450      5.02987     17.94790        -0.039590     -0.032733      0.005762
      4.03525     10.08082     18.03805         0.014493      0.035485     -0.018978
      4.06178      1.21259     18.14438         0.018456     -0.037200      0.063874
 -----------------------------------------------------------------------------------
    total drift:                               -0.004757      0.005000      0.007079
```

The slab's point 2, which is its lowest:

```
       N       E                     dE             d eps       ncg     rms          rms(c)
DAV:   1    -0.577507872768E+03   -0.57751E+03   -0.29634E+02  3000   0.301E+01    0.205E+01
DAV:   2    -0.578848720844E+03   -0.13408E+01   -0.13050E+01  4875   0.225E+01    0.231E+00
DAV:   3    -0.578883853313E+03   -0.35132E-01   -0.45932E-01  4155   0.225E+00    0.328E+00
DAV:   4    -0.578878721539E+03    0.51318E-02   -0.55072E-02  5415   0.138E+00    0.369E+00
DAV:   5    -0.578865257493E+03    0.13464E-01   -0.79036E-03  3645   0.243E-01    0.235E+00
DAV:   6    -0.578854474119E+03    0.10783E-01   -0.31290E-02  4275   0.451E-01    0.419E-01
DAV:   7    -0.578855258624E+03   -0.78451E-03   -0.60822E-03  4440   0.211E-01    0.326E-01
DAV:   8    -0.578855291194E+03   -0.32570E-04   -0.73109E-04  4725   0.123E-01    0.237E-01
DAV:   9    -0.578855328922E+03   -0.37728E-04   -0.27059E-04  4275   0.524E-02    0.186E-01
DAV:  10    -0.578855498282E+03   -0.16936E-03   -0.35930E-04  3630   0.726E-02    0.124E-01
DAV:  11    -0.578855657296E+03   -0.15901E-03   -0.43238E-04  4365   0.767E-02    0.101E-01
DAV:  12    -0.578855726573E+03   -0.69277E-04   -0.11658E-04  3690   0.363E-02    0.782E-02
DAV:  13    -0.578855807329E+03   -0.80756E-04   -0.43313E-05  2880   0.319E-02    0.590E-02
DAV:  14    -0.578856118278E+03   -0.31095E-03   -0.44284E-04  3975   0.829E-02    0.299E-02
DAV:  15    -0.578856173652E+03   -0.55374E-04   -0.83552E-05  3930   0.324E-02    0.260E-02
DAV:  16    -0.578856249759E+03   -0.76107E-04   -0.31040E-05  2355   0.302E-02    0.225E-02
DAV:  17    -0.578856520267E+03   -0.27051E-03   -0.29766E-04  3555   0.688E-02    0.151E-02
DAV:  18    -0.578856617651E+03   -0.97384E-04   -0.10532E-04  3315   0.469E-02    0.149E-02
DAV:  19    -0.578856707225E+03   -0.89574E-04   -0.81337E-05  2790   0.451E-02    0.153E-02
DAV:  20    -0.578856796821E+03   -0.89595E-04   -0.14940E-04  3015   0.569E-02    0.175E-02
DAV:  21    -0.578856848299E+03   -0.51478E-04   -0.18216E-04  3615   0.562E-02    0.158E-02
DAV:  22    -0.578856858306E+03   -0.10007E-04   -0.80060E-05  3015   0.435E-02
   1 F= -.57885686E+03 E0= -.57885686E+03  d E =-.199101E-27  mag=     1.0000

  FREE ENERGIE OF THE ION-ELECTRON SYSTEM (eV)
  ---------------------------------------------------
  free  energy   TOTEN  =      -578.85685831 eV

  energy  without entropy=     -578.85685831  energy(sigma->0) =     -578.85685831

 dipolmoment           0.000000      0.000000      0.358123 electrons x Angstroem

 POSITION                                       TOTAL-FORCE (eV/Angst)
 -----------------------------------------------------------------------------------
      7.38953      5.10722      8.30681         0.003116      0.000628      0.001352
      8.86070      7.31966      8.36539        -0.000208     -0.012698      0.013006
     11.90846     10.62870      9.95614         0.004221      0.001547      0.005081
      9.20222      5.47286     10.11640         0.006187     -0.001768      0.002494
      7.04567      6.88660     10.17206         0.007964     -0.006594      0.006071
      3.13155      1.49968     10.24976         0.001941      0.000068      0.003188
      4.24259      7.07121     11.60003        -0.092957     -0.033132     -0.032786
      8.71459      9.01386     12.22243         0.047954      0.082234     -0.184419
      7.47099      3.28151     12.74623        -0.010669     -0.024474     -0.122671
      0.21498      0.12554     13.12626        -0.024928      0.266072     -0.158587
      1.55288      4.31732     13.14449        -0.085877     -0.080045     -0.057140
      3.67660      5.01157     13.27356         0.081968      0.011203      0.008144
     12.73768      8.88920     13.32302        -0.122781     -0.120860     -0.148275
     11.85150      6.47926     13.34998         0.001262      0.055642      0.020939
      5.06527      9.00938     13.40053         0.150155     -0.094677     -0.133071
      5.77667      6.60135     14.11782        -0.075929     -0.054969     -0.253037
      2.64559      3.89609     14.93723        -0.007970      0.151052     -0.046534
     10.97598      5.32834     14.95229         0.143564     -0.030469     -0.020594
      4.90328     10.69848     15.00795        -0.060733     -0.059820      0.000906
     12.66003     10.52997     15.03848        -0.007502      0.031132      0.060886
      3.18758      6.02417     15.18101        -0.068899     -0.044924     -0.107963
      3.95348      8.54931     15.22111        -0.008402     -0.073757      0.020119
      5.10193      0.72826     15.27778        -0.003531     -0.000649      0.017540
      8.34800      5.85917     16.13907         0.002323     -0.001748      0.012527
      1.23989      2.14622     17.98887         0.008461     -0.009941     -0.000543
      5.25170      4.10185     18.39260         0.000812      0.007042      0.009977
      6.80860      9.12050     18.33405         0.015572     -0.012883      0.013366
     11.79644      7.89840     18.50735        -0.027507      0.004823      0.017360
      3.97758      7.15279     13.56439         0.046586     -0.050849      0.515101
      3.90879      9.78779     14.17866        -0.002876      0.108697      0.018872
      2.37377      5.18127     14.12884         0.020402      0.028834     -0.011126
      8.10029      6.19609      9.20017        -0.006863      0.032053     -0.035023
      8.94331     10.32554      9.31142         0.007666      0.015450     -0.000388
     11.32439      7.64089     10.80392         0.000825      0.001760      0.000837
      5.19838      4.37176     10.97142         0.001131      0.001247     -0.013369
      9.75333      2.50797     10.80865         0.003546     -0.004439      0.005028
      5.24721      9.56460     10.68381         0.013680     -0.004622      0.004678
      6.95774      0.32133     12.86259         0.064909     -0.009388      0.228535
      8.66309      6.01001     13.14671        -0.054308      0.018534      0.146306
      2.96971      1.50702     13.26906         0.040712     -0.057738      0.268981
      9.67426      2.74177     15.48319        -0.001239     -0.012597     -0.016600
      5.70200      4.00866     15.46034         0.002248     -0.005493     -0.001406
      7.15298      8.83812     15.41440        -0.009004      0.000180     -0.002945
     10.82578      8.17770     15.87223        -0.009712      0.013914     -0.013287
      7.39885      6.26275     18.90707        -0.023372     -0.007462     -0.003232
      2.35309      5.01337     17.92646         0.031702     -0.000164     -0.014770
      3.99294     10.06005     18.01147        -0.010944     -0.004598     -0.017012
      4.08059      1.16150     18.21047         0.007307     -0.011353     -0.006515
 -----------------------------------------------------------------------------------
    total drift:                               -0.011657      0.009520     -0.022540

 magnetization (x)

# of ion       s       p       d       f       tot
--------------------------------------------------
    1       -0.000   0.000   0.000   0.000  -0.000
    2       -0.000  -0.000   0.000   0.000  -0.000
    3       -0.000  -0.000   0.000   0.000  -0.000
    4       -0.000  -0.000   0.000   0.000  -0.000
    5       -0.000  -0.000   0.000   0.000  -0.000
    6       -0.000  -0.000  -0.000   0.000  -0.000
    7        0.000  -0.000   0.000   0.000   0.000
    8        0.000  -0.000   0.000   0.000   0.000
    9        0.000  -0.000   0.000   0.000   0.000
   10       -0.014   0.001   0.000   0.000  -0.013
   11        0.000  -0.000  -0.000   0.000   0.000
   12        0.000  -0.000  -0.000   0.000   0.000
   13       -0.007   0.000   0.000   0.000  -0.007
   14        0.000  -0.000   0.000   0.000   0.000
   15       -0.008   0.001   0.000   0.000  -0.007
   16        0.000  -0.000   0.000   0.000   0.000
   17        0.000  -0.000  -0.000   0.000   0.000
   18        0.000  -0.000  -0.000   0.000  -0.000
   19       -0.019   0.000   0.000   0.000  -0.019
   20       -0.015   0.001   0.000   0.000  -0.014
   21        0.000  -0.000   0.000   0.000   0.000
   22       -0.008   0.001   0.000   0.000  -0.008
   23       -0.000  -0.000   0.000   0.000  -0.000
   24       -0.000  -0.000   0.000   0.000  -0.000
   25       -0.000  -0.000  -0.000   0.000  -0.000
   26        0.000  -0.000   0.000   0.000   0.000
   27       -0.000  -0.000   0.000   0.000  -0.000
   28       -0.000  -0.000  -0.000   0.000  -0.000
   29       -0.001  -0.001  -0.021  -0.000  -0.023
   30        0.008   0.022   1.115  -0.000   1.144
   31       -0.000  -0.000  -0.002  -0.000  -0.002
   32        0.000  -0.000  -0.000   0.000  -0.000
   33       -0.000  -0.000  -0.000  -0.000  -0.000
   34       -0.000  -0.000  -0.000  -0.000  -0.000
   35       -0.000  -0.000  -0.000  -0.000  -0.000
   36       -0.000  -0.000  -0.000  -0.000  -0.001
   37       -0.001  -0.000  -0.001  -0.000  -0.003
   38        0.001   0.002   0.001   0.000   0.005
   39        0.000   0.000   0.000  -0.000   0.000
   40       -0.001  -0.001  -0.001  -0.000  -0.004
   41       -0.000  -0.001  -0.001  -0.000  -0.002
   42        0.000   0.000   0.000  -0.000   0.000
   43        0.000   0.001   0.000   0.000   0.001
   44       -0.001  -0.000  -0.001  -0.000  -0.002
   45       -0.000  -0.000  -0.000  -0.000  -0.000
   46        0.000   0.000  -0.000  -0.000  -0.000
   47       -0.000  -0.000  -0.001  -0.000  -0.002
   48        0.000  -0.000  -0.000  -0.000  -0.000
--------------------------------------------------
tot         -0.066   0.023   1.088  -0.001   1.044
```

For each point the relaxation's driver returned the following. Its force is the largest on a free atom, after the crystal's are taken off.

| Point | Energy (eV) | Work added back (eV) | Largest force (eV/Å) | Surface energy (J/m²) | Expected further fall (J/m²) | Electronic cycles |
| --- | --- | --- | --- | --- | --- | --- |
| 1 | −578.8186 | 0.0049 | 0.086 | 0.2006 | 0.0028 | 5 |
| 2 | −578.8569 | 0.0030 | 0.040 | 0.1976 | 0.0004 | 22 |

At the lowest point, γ = (E_slab + W − N e_crystal)/2A = (−578.8569 + (0.0030) − 48 × (−12.11451))/(2 × 107.16) = 0.01233 eV/Å², or 0.198 J/m². PET-OMat gave 0.170. The largest force on a held atom is 0.52 eV/Å. The relaxation ends here, since the forces on free atoms are under 0.04 eV/Å.

To test the thickness, the same cut is relaxed in PET-OMat with more repeats and a deeper skin of free atoms, in the cut's own symmetry. It returned:

| Atoms | Thickness (Å) | Energy (eV) | Crystal's energy per atom (eV) | γ (J/m²) |
| --- | --- | --- | --- | --- |
| 48 | 10.16 | −143.6519 | −3.040091 | 0.1699 |
| 96 | 20.62 | −289.5042 | −3.040091 | 0.1753 |
| 144 | 31.08 | −435.4566 | −3.040091 | 0.1732 |

Once relaxed it has Cs and H outermost on top and H below. The atom that moved most is Cs 45, by 2.52 Å. The atoms are numbered in the order of VASP's output. In the table x and y lie in the face and z is the height above the slab's middle, all in Å. The move is from the atom's place in the crystal, and a positive outward move is away from the middle. Neighbours are counted out to the bonds' cutoffs.

| Atom | x | y | z | Move | Outward | Neighbours in the crystal, as cut and relaxed |
| --- | --- | --- | --- | --- | --- | --- |
| H 1 | 7.390 | 5.107 | −4.964 | 0.283 | −0.117 | 5, 2, 2 |
| H 2 | 8.861 | 7.320 | −4.905 | 0.248 | +0.150 | 5, 3, 3 |
| H 3 | 8.116 | −0.227 | −3.315 | 0.316 | +0.130 | 5, 4, 5 |
| H 4 | 9.202 | 5.473 | −3.154 | 0.149 | +0.007 | 5, 4, 4 |
| H 5 | 7.046 | 6.887 | −3.099 | 0.358 | +0.040 | 5, 4, 4 |
| H 6 | 3.132 | 1.500 | −3.021 | 0.225 | +0.067 | 6, 5, 5 |
| H 7 | 4.243 | 7.071 | −1.671 | held |  | 4, 4, 4 |
| H 8 | 8.715 | 9.014 | −1.048 | held |  | 6, 6, 6 |
| H 9 | 7.471 | 3.282 | −0.524 | held |  | 6, 6, 6 |
| H 10 | 0.215 | 0.126 | −0.144 | held |  | 6, 6, 6 |
| H 11 | 1.553 | 4.317 | −0.126 | held |  | 5, 5, 5 |
| H 12 | 3.677 | 5.012 | 0.003 | held |  | 5, 5, 5 |
| H 13 | 12.738 | 8.889 | 0.052 | held |  | 5, 5, 6 |
| H 14 | 11.851 | 6.479 | 0.079 | held |  | 5, 5, 5 |
| H 15 | 5.065 | 9.009 | 0.130 | held |  | 5, 5, 5 |
| H 16 | 5.777 | 6.601 | 0.847 | held |  | 5, 5, 4 |
| H 17 | 2.646 | 3.896 | 1.667 | held |  | 5, 5, 5 |
| H 18 | 10.976 | 5.328 | 1.682 | held |  | 5, 5, 5 |
| H 19 | 4.903 | 10.698 | 1.737 | held |  | 5, 5, 5 |
| H 20 | 12.660 | 10.530 | 1.768 | held |  | 5, 5, 5 |
| H 21 | 3.188 | 6.024 | 1.910 | held |  | 6, 6, 5 |
| H 22 | 3.953 | 8.549 | 1.950 | 0.028 | −0.012 | 6, 6, 5 |
| H 23 | 5.102 | 0.728 | 2.007 | 0.063 | +0.040 | 5, 5, 5 |
| H 24 | 8.348 | 5.859 | 2.868 | 0.271 | −0.218 | 7, 6, 6 |
| H 25 | 11.111 | 2.146 | 4.718 | 0.560 | −0.143 | 6, 4, 4 |
| H 26 | 5.252 | 4.102 | 5.122 | 0.376 | +0.164 | 6, 4, 4 |
| H 27 | 6.809 | 9.120 | 5.063 | 0.391 | +0.043 | 5, 4, 4 |
| H 28 | 11.796 | 7.898 | 5.237 | 0.707 | +0.156 | 5, 4, 3 |
| Sc 29 | 3.978 | 7.153 | 0.294 | held |  | 8, 8, 8 |
| Fe 30 | 3.909 | 9.788 | 0.908 | held |  | 6, 6, 6 |
| Co 31 | 2.374 | 5.181 | 0.858 | held |  | 6, 6, 6 |
| Ga 32 | 8.100 | 6.196 | −4.071 | 0.088 | +0.060 | 4, 4, 4 |
| Cs 33 | 8.943 | 10.326 | −3.959 | 0.650 | −0.578 | 7, 4, 4 |
| Cs 34 | 11.324 | 7.641 | −2.467 | 0.317 | −0.103 | 8, 7, 7 |
| Cs 35 | 5.198 | 4.372 | −2.299 | 0.363 | −0.241 | 7, 6, 6 |
| Cs 36 | 9.753 | 2.508 | −2.462 | 0.063 | −0.044 | 7, 6, 6 |
| Cs 37 | 5.247 | 9.565 | −2.587 | 0.738 | +0.082 | 7, 6, 8 |
| Cs 38 | 6.958 | 0.321 | −0.408 | held |  | 7, 7, 7 |
| Cs 39 | 8.663 | 6.010 | −0.124 | held |  | 9, 9, 9 |
| Cs 40 | 2.970 | 1.507 | −0.002 | held |  | 8, 8, 8 |
| Cs 41 | 9.674 | 2.742 | 2.212 | 0.278 | +0.266 | 9, 9, 9 |
| Cs 42 | 5.702 | 4.009 | 2.190 | 0.264 | +0.217 | 8, 8, 8 |
| Cs 43 | 7.153 | 8.838 | 2.144 | 0.209 | +0.143 | 8, 8, 8 |
| Cs 44 | 10.826 | 8.178 | 2.602 | 0.112 | −0.095 | 9, 8, 8 |
| Cs 45 | 7.399 | 6.263 | 5.636 | 2.516 | +1.251 | 8, 7, 3 |
| Cs 46 | 2.353 | 5.013 | 4.656 | 0.422 | +0.145 | 7, 6, 6 |
| Cs 47 | 3.993 | 10.060 | 4.741 | 0.444 | +0.205 | 9, 6, 6 |
| Cs 48 | 4.081 | 1.161 | 4.940 | 0.451 | +0.358 | 7, 4, 4 |

These are the cut slab's bonds that have an atom within 2 Å of the outermost ones, with the same pairs of atoms after relaxing.

| Bond | Count | Mean and range as cut (Å) | Relaxed (Å) |
| --- | --- | --- | --- |
| Cs–H | 46 | 3.140 (2.90 to 3.80) | 3.352 (2.82 to 5.73) |
| Ga–H | 4 | 1.588 (1.58 to 1.59) | 1.592 (1.58 to 1.61) |

### Result

Of the 2 faces calculated in r²SCAN+rVV10+U, the lowest is (001) at 0.20 ± 0.01 J/m², with Cs and H outermost on top and H below. Its cut breaks 16 Cs–H bonds in each surface cell. Making two such faces takes 2γ = 0.40 J/m², or 25 meV/Å². Next comes (011) at 0.25 ± 0.02 J/m². PET-OMat gives 0.18 and 0.23 for these. The error bars cover further relaxation, the thickness and the mesh, and on (001) alone a rearrangement that molecules set off. They don't cover any difference between the slab's and the crystal's filling of the orbitals or the functional's own error. In PET-OMat the 10 faces run from 0.13 to 0.28 J/m².

By PET-OMat's energies the equilibrium crystal has the most area on (101) (29% of its area), (001) (13%) and (1 0 −1) (13%), with a mean of 0.19 J/m².

### Limits

The faces are clean, in vacuum and at 0 K, and have the crystal's own composition. A rearrangement that one shake missed, a reconstruction in a larger cell, another termination or adsorbed molecules could lower them. The two sides of (001) differ, so its energy is their mean. The two sides of (011) differ, so its energy is their mean. In PET-OMat an atom moves over 2 Å on (101), (010), (110) and (0 1 −1), which may be a reaction. DFT didn't check that, and the ranking depends on it. (101) has no DFT value, since its run didn't finish. PET-OMat's lowest face, (101), has no DFT value, so the lowest in DFT may not be the lowest.

### The slabs' thickness

Low cuts with no value in DFT are relaxed again in PET-OMat, and then with more repeats and a deeper skin of free atoms. They aren't shaken, so they can lie above the ranking's values. It returned:

| Face | Atoms | Thickness (Å) | Energy (eV) | Crystal's energy per atom (eV) | γ (J/m²) |
| --- | --- | --- | --- | --- | --- |
| (101) | 96 | 13.60 | −289.2472 | −3.039686 | 0.1312 |
| (101) | 144 | 20.80 | −434.0872 | −3.039686 | 0.1857 |

In a thicker slab, with no shake, PET-OMat's γ goes from 0.13 to 0.19 J/m² on (101) (96 to 144 atoms), so its ranking is unsure, and so is the shape.

Further known sources of error: the slab's atoms that were held still.

## Band edges against the vacuum of Cs₁₆ScGaFeCoH₂₈, polymorph F2

### Set-up

The slabs are cut from F2-1, the ordering of polymorph F2 that stands for the most weight at 300 K, 64%. All the spins start parallel. No other order or filling of the orbitals was tried in the slabs. U is 1.5 eV on Fe, as calculated for this crystal. The crystal's cell and atoms were relaxed without U, and are kept. The slabs are those of the surface energies, with the same indices.

A crystal's levels have no zero of their own, so a slab ties them to the vacuum. A thin slab's own levels are moved by its faces and by confinement, so the crystal's edges are carried into it instead, by the potential at the cores of the atoms in its middle. The ionisation energy runs from the valence top to the vacuum, and the electron affinity from the conduction bottom. Both depend on the face, through its dipole.

### The crystal

In r²SCAN+rVV10+U on a 3×3×2 mesh, VASP printed the potential at each atom's core, and the levels at the k-points of the two edges:

```
 average (electrostatic) potential at core
       1 -32.6335       2 -32.8721       3 -30.8603       4 -34.0147       5 -30.8899
       6 -32.9710       7 -30.9094       8 -33.9014       9 -30.9253      10 -33.1727
      11 -33.2411      12 -32.7038      13 -30.7296      14 -30.7120      15 -33.2099
      16 -33.2233      17 -34.0816      18 -30.8444      19 -31.8453      20 -33.2074
      21 -31.8725      22 -30.8742      23 -34.1289      24 -32.7455      25 -32.5034
      26 -32.7837      27 -30.8669      28 -30.7922      29-105.8317      30 -93.2249
      31 -93.4438      32-119.1723      33 -77.2179      34 -77.1409      35 -77.3136
      36 -77.1668      37 -76.7277      38 -77.2277      39 -76.7799      40 -77.2672
      41 -76.9762      42 -77.0282      43 -77.0464      44 -77.0197      45 -77.2338
      46 -77.3063      47 -76.8995      48 -77.3419

 spin component 2
 k-point     1 :       0.0000    0.0000    0.0000
  band No.  band energies     occupation 
    112       0.9781      1.00000
    113       1.2058      1.00000
    114       1.3549      1.00000
    115       3.6207      0.00000
    116       3.7870      0.00000
    117       3.8899      0.00000

 spin component 2
 k-point     6 :       0.0000    0.0000    0.5000
  band No.  band energies     occupation 
    112       1.0101      1.00000
    113       1.2033      1.00000
    114       1.3540      1.00000
    115       3.5891      0.00000
    116       3.7774      0.00000
    117       3.8549      0.00000
```

The highest filled level is 1.355 eV and the lowest empty one 3.589, on the crystal's own zero. The gap on this mesh is 2.234 eV.

### The (001) face

The slab has 48 atoms in 1 repeat of the crystal, and as cut is 10.2 Å thick. No thicker one was run in DFT.

This is VASP's electrostatic energy of an electron, averaged over planes, on the slab's own zero. Each pair is a height above the slab's middle in Å and the energy in eV.

```
−12.77 1.586; −12.27 1.586; −11.77 1.586; −11.27 1.586; −10.77 1.586; −10.27 1.586; −9.77 1.586; −9.27 1.586; −8.77 1.586; −8.27 1.586; −7.77 1.585; −7.27 1.584; −6.77 1.578; −6.27 1.555; −5.77 1.451; −5.27 1.007; −4.77 −0.130; −4.27 −1.770; −3.77 −2.257; −3.27 −3.007; −2.77 −5.219; −2.27 −5.305; −1.77 −2.570; −1.27 −0.604; −0.77 −1.899; −0.27 −4.264; 0.23 −4.748; 0.73 −3.045; 1.23 −1.940; 1.73 −3.321; 2.23 −4.167; 2.73 −2.848; 3.23 −0.574; 3.73 0.065; 4.23 −1.900; 4.73 −3.328; 5.23 −2.569; 5.73 −0.304; 6.23 1.055; 6.73 1.901; 7.23 2.121; 7.73 2.167; 8.23 2.178; 8.73 2.181; 9.23 2.183; 9.73 2.183; 10.23 2.184; 10.73 2.184; 11.23 2.185; 11.73 2.185; 12.23 2.185; 12.73 2.185
```

The vacuum level, read 1.5 Å from the cell's edge, is 1.586 eV below the slab and 2.185 above it. It changes by 0.000 eV over the next 0.7 Å inward.

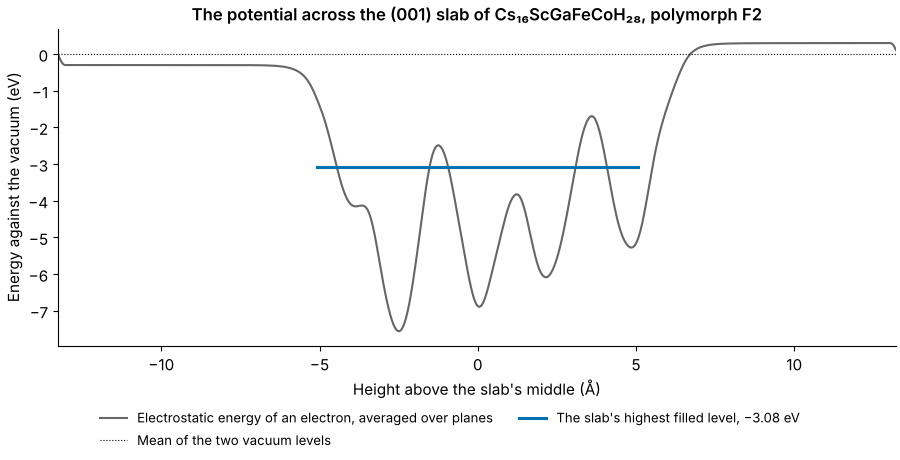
The potential across the (001) slab in r²SCAN+rVV10+U, with the slab's own highest filled level. The step at the cell's edge is the dipole correction.

VASP printed the potential at each atom's core, and the levels at the k-points of the slab's highest filled one and its lowest empty one:

```
 average (electrostatic) potential at core
       1 -36.8307       2 -36.9782       3 -34.0383       4 -37.0509       5 -36.8991
       6 -34.1369       7 -35.0205       8 -33.8915       9 -33.9527      10 -35.2913
      11 -35.6117      12 -35.8075      13 -36.0821      14 -36.0513      15 -36.0097
      16 -34.5555      17 -35.3708      18 -35.2436      19 -35.4677      20 -35.5033
      21 -35.8206      22 -35.8727      23 -33.5247      24 -33.1639      25 -33.0330
      26 -32.9958      27 -33.0722      28 -32.9619      29-108.6353      30 -95.9323
      31 -96.1852      32-122.0951      33 -81.1154      34 -80.6527      35 -80.6122
      36 -80.9014      37 -80.5433      38 -79.7977      39 -79.7886      40 -80.1412
      41 -79.7905      42 -79.5280      43 -79.4881      44 -79.9101      45 -79.7907
      46 -79.3142      47 -79.3993      48 -79.5584

 spin component 2
 k-point     2 :       0.5000    0.0000    0.0000
  band No.  band energies     occupation 
    112      -1.3593      1.00000
    113      -1.2659      1.00000
    114      -1.1911      1.00000
    115       0.8149      0.00000
    116       0.9752      0.00000
    117       1.0087      0.00000

 spin component 2
 k-point     3 :       0.0000    0.5000    0.0000
  band No.  band energies     occupation 
    112      -1.5377      1.00000
    113      -1.4923      1.00000
    114      -1.3573      1.00000
    115       0.7730      0.00000
    116       0.9703      0.00000
    117       1.0660      0.00000
```

The potential at each atom's core, in eV, is compared with that at the same site of the crystal. The atoms marked as inner give the shift between the two zeros, and the others show how far the face's influence reaches.

| Atom | Height (Å) | In the slab | In the crystal | Shift | Inner |
| --- | --- | --- | --- | --- | --- |
| H 1 | −4.95 | −36.831 | −33.901 | −2.929 |  |
| H 2 | −4.89 | −36.978 | −34.015 | −2.964 |  |
| Ga 32 | −4.06 | −122.095 | −119.172 | −2.923 |  |
| Cs 33 | −4.03 | −81.115 | −77.306 | −3.809 |  |
| H 3 | −3.35 | −34.038 | −30.712 | −3.326 |  |
| H 4 | −3.15 | −37.051 | −34.129 | −2.922 |  |
| H 5 | −3.08 | −36.899 | −34.082 | −2.817 |  |
| H 6 | −3.02 | −34.137 | −30.890 | −3.247 |  |
| Cs 37 | −2.53 | −80.543 | −77.046 | −3.497 |  |
| Cs 36 | −2.50 | −80.901 | −77.234 | −3.668 |  |
| Cs 34 | −2.45 | −80.653 | −77.228 | −3.425 |  |
| Cs 35 | −2.29 | −80.612 | −77.167 | −3.445 |  |
| H 7 | −1.65 | −35.020 | −31.845 | −3.175 | yes |
| H 8 | −1.09 | −33.892 | −30.874 | −3.017 | yes |
| H 9 | −0.53 | −33.953 | −30.925 | −3.027 | yes |
| Cs 38 | −0.43 | −79.798 | −76.728 | −3.070 | yes |
| Cs 39 | −0.15 | −79.789 | −77.020 | −2.769 | yes |
| H 10 | −0.10 | −35.291 | −32.503 | −2.788 | yes |
| H 11 | −0.10 | −35.612 | −32.745 | −2.866 | yes |
| Cs 40 | 0.01 | −80.141 | −77.314 | −2.828 | yes |
| H 12 | 0.02 | −35.807 | −32.971 | −2.837 | yes |
| H 13 | 0.07 | −36.082 | −33.241 | −2.841 | yes |
| H 14 | 0.10 | −36.051 | −33.173 | −2.879 | yes |
| H 15 | 0.17 | −36.010 | −33.207 | −2.802 | yes |
| Sc 29 | 0.32 | −108.635 | −105.832 | −2.804 | yes |
| Fe 30 | 0.87 | −95.932 | −93.225 | −2.707 | yes |
| H 16 | 0.87 | −34.556 | −31.872 | −2.683 | yes |
| Co 31 | 0.92 | −96.185 | −93.444 | −2.741 | yes |
| H 17 | 1.63 | −35.371 | −32.704 | −2.667 | yes |
| H 18 | 1.67 | −35.244 | −32.633 | −2.610 | yes |
| H 19 | 1.68 | −35.468 | −32.784 | −2.684 | yes |
| H 20 | 1.75 | −35.503 | −32.872 | −2.631 | yes |
| H 21 | 1.89 | −35.821 | −33.223 | −2.597 | yes |
| Cs 41 | 1.93 | −79.790 | −77.342 | −2.449 | yes |
| H 22 | 1.97 | −35.873 | −33.210 | −2.663 |  |
| H 23 | 2.03 | −33.525 | −30.909 | −2.615 |  |
| Cs 43 | 2.27 | −79.488 | −77.141 | −2.347 |  |
| Cs 42 | 2.30 | −79.528 | −77.028 | −2.500 |  |
| Cs 44 | 2.73 | −79.910 | −77.267 | −2.643 |  |
| H 24 | 3.00 | −33.164 | −30.860 | −2.304 |  |
| H 25 | 4.48 | −33.033 | −30.867 | −2.166 |  |
| Cs 46 | 4.59 | −79.314 | −76.780 | −2.534 |  |
| Cs 47 | 4.64 | −79.399 | −76.900 | −2.500 |  |
| Cs 48 | 4.82 | −79.558 | −77.218 | −2.341 |  |
| H 26 | 5.07 | −32.996 | −30.844 | −2.151 |  |
| H 27 | 5.10 | −33.072 | −30.792 | −2.280 |  |
| H 28 | 5.17 | −32.962 | −30.730 | −2.232 |  |
| Cs 45 | 5.65 | −79.791 | −76.976 | −2.814 |  |

The 22 inner atoms' mean shift is −2.794 eV, with a scatter of 0.062 about a slope that, if it went on, would drop 0.80 eV from the middle to a side.

No band edges are taken from this face, since its two sides differ, and its middle holds a field of about 0.2 V/Å, in a slab 10 Å thick. Its own highest filled level lies 2.78 and 3.38 eV under the vacuum below and above.

### The (011) face

The slab has 48 atoms in 1 repeat of the crystal, and as cut is 9.3 Å thick. No thicker one was run in DFT.

This is VASP's electrostatic energy of an electron, averaged over planes, on the slab's own zero. Each pair is a height above the slab's middle in Å and the energy in eV.

```
−12.35 1.720; −11.85 1.720; −11.35 1.720; −10.85 1.720; −10.35 1.721; −9.85 1.721; −9.35 1.721; −8.85 1.722; −8.35 1.722; −7.85 1.722; −7.35 1.722; −6.85 1.720; −6.35 1.713; −5.85 1.683; −5.35 1.555; −4.85 1.016; −4.35 −0.288; −3.85 −2.591; −3.35 −3.951; −2.85 −3.017; −2.35 −2.082; −1.85 −2.381; −1.35 −2.804; −0.85 −2.934; −0.35 −4.067; 0.15 −4.194; 0.65 −2.787; 1.15 −2.145; 1.65 −2.844; 2.15 −3.440; 2.65 −3.176; 3.15 −2.657; 3.65 −2.324; 4.15 −1.459; 4.65 −0.488; 5.15 0.169; 5.65 0.950; 6.15 1.404; 6.65 1.498; 7.15 1.517; 7.65 1.522; 8.15 1.523; 8.65 1.523; 9.15 1.522; 9.65 1.522; 10.15 1.522; 10.65 1.521; 11.15 1.521; 11.65 1.521; 12.15 1.520
```

The vacuum level, read 1.5 Å from the cell's edge, is 1.720 eV below the slab and 1.521 above it. It changes by 0.000 eV over the next 0.7 Å inward.

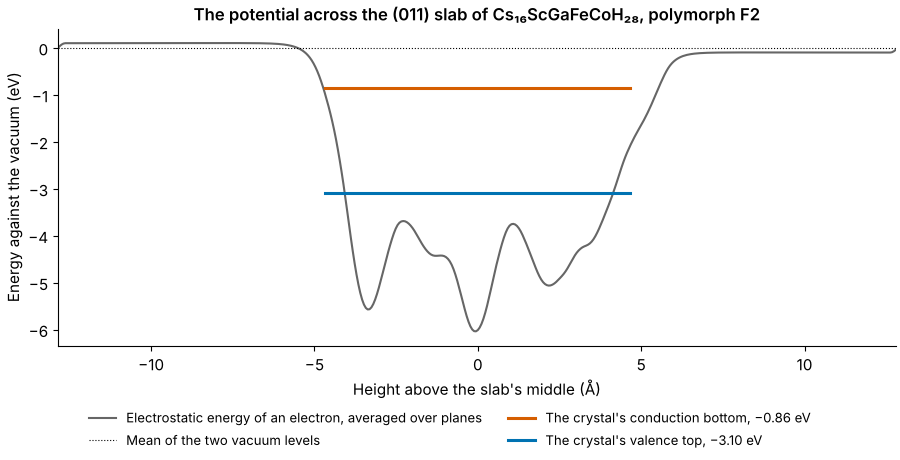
The potential across the (011) slab in r²SCAN+rVV10+U, with the crystal's band edges placed on it.

VASP printed the potential at each atom's core, and the levels at the k-points of the slab's highest filled one and its lowest empty one:

```
 average (electrostatic) potential at core
       1 -36.6003       2 -33.4752       3 -36.7003       4 -35.0679       5 -36.6783
       6 -35.2544       7 -36.7322       8 -33.6570       9 -35.7575      10 -34.7326
      11 -35.3865      12 -35.9591      13 -33.8739      14 -34.7209      15 -35.9375
      16 -33.6776      17 -33.6801      18 -35.9839      19 -33.7461      20 -35.9242
      21 -35.8845      22 -33.7341      23 -33.6272      24 -35.4391      25 -35.4393
      26 -35.5930      27 -32.9335      28 -33.2341      29-108.5724      30 -95.8620
      31 -96.1017      32-121.8303      33 -80.5619      34 -80.1878      35 -80.9300
      36 -79.9132      37 -79.8322      38 -80.0284      39 -79.8828      40 -80.3183
      41 -79.8071      42 -79.8065      43 -79.8971      44 -79.5843      45 -79.8680
      46 -80.6167      47 -80.3830      48 -80.0222

 spin component 2
 k-point     3 :       0.0000    0.5000    0.0000
  band No.  band energies     occupation 
    112      -1.4690      1.00000
    113      -1.4150      1.00000
    114      -1.2465      1.00000
    115       0.8443      0.00000
    116       1.0298      0.00000
    117       1.0883      0.00000
```

The potential at each atom's core, in eV, is compared with that at the same site of the crystal. The atoms marked as inner give the shift between the two zeros, and the others show how far the face's influence reaches.

| Atom | Height (Å) | In the slab | In the crystal | Shift | Inner |
| --- | --- | --- | --- | --- | --- |
| H 1 | −4.70 | −36.600 | −33.901 | −2.699 |  |
| Cs 33 | −3.89 | −80.562 | −77.167 | −3.395 |  |
| H 2 | −3.87 | −33.475 | −30.925 | −2.550 |  |
| Cs 34 | −3.39 | −80.188 | −77.342 | −2.846 |  |
| H 3 | −3.30 | −36.700 | −34.129 | −2.571 |  |
| Ga 32 | −3.27 | −121.830 | −119.172 | −2.658 |  |
| Cs 35 | −3.21 | −80.930 | −77.218 | −3.712 |  |
| H 4 | −2.89 | −35.068 | −32.503 | −2.565 |  |
| H 5 | −2.66 | −36.678 | −34.015 | −2.664 |  |
| H 6 | −2.47 | −35.254 | −32.633 | −2.621 |  |
| H 8 | −2.39 | −33.657 | −30.867 | −2.790 |  |
| H 7 | −2.37 | −36.732 | −34.082 | −2.651 |  |
| Cs 36 | −2.18 | −79.913 | −77.028 | −2.885 |  |
| H 9 | −2.15 | −35.758 | −32.971 | −2.787 |  |
| Fe 30 | −1.66 | −95.862 | −93.225 | −2.637 | yes |
| Cs 37 | −1.41 | −79.832 | −77.020 | −2.812 | yes |
| H 10 | −1.22 | −34.733 | −31.845 | −2.887 | yes |
| H 11 | −1.14 | −35.386 | −32.704 | −2.683 | yes |
| Cs 38 | −0.96 | −80.028 | −77.228 | −2.801 | yes |
| H 12 | −0.83 | −35.959 | −33.173 | −2.786 | yes |
| H 13 | −0.69 | −33.874 | −30.844 | −3.029 | yes |
| H 14 | −0.41 | −34.721 | −31.872 | −2.848 | yes |
| H 15 | −0.36 | −35.938 | −33.223 | −2.714 | yes |
| Sc 29 | −0.16 | −108.572 | −105.832 | −2.741 | yes |
| Cs 39 | −0.10 | −79.883 | −76.780 | −3.103 | yes |
| H 16 | −0.05 | −33.678 | −30.860 | −2.817 | yes |
| Cs 40 | 0.28 | −80.318 | −77.306 | −3.012 | yes |
| Cs 41 | 0.38 | −79.807 | −77.046 | −2.761 | yes |
| H 17 | 0.77 | −33.680 | −30.874 | −2.806 | yes |
| H 18 | 1.27 | −35.984 | −33.241 | −2.743 | yes |
| H 19 | 1.34 | −33.746 | −30.712 | −3.034 | yes |
| H 20 | 1.39 | −35.924 | −33.207 | −2.717 | yes |
| Cs 42 | 1.53 | −79.806 | −76.976 | −2.830 | yes |
| Cs 43 | 1.89 | −79.897 | −77.267 | −2.630 |  |
| H 21 | 1.90 | −35.885 | −33.210 | −2.675 |  |
| Cs 44 | 2.28 | −79.584 | −77.141 | −2.443 |  |
| Co 31 | 2.36 | −96.102 | −93.444 | −2.658 |  |
| H 23 | 2.65 | −33.627 | −30.890 | −2.737 |  |
| H 24 | 2.85 | −35.439 | −32.745 | −2.694 |  |
| H 22 | 2.89 | −33.734 | −30.730 | −3.004 |  |
| Cs 45 | 3.04 | −79.868 | −76.728 | −3.140 |  |
| H 25 | 3.38 | −35.439 | −32.784 | −2.656 |  |
| H 26 | 3.49 | −35.593 | −32.872 | −2.721 |  |
| Cs 46 | 3.52 | −80.617 | −77.234 | −3.383 |  |
| Cs 47 | 3.89 | −80.383 | −77.314 | −3.069 |  |
| H 28 | 4.00 | −33.234 | −30.909 | −2.325 |  |
| H 27 | 4.10 | −32.934 | −30.792 | −2.141 |  |
| Cs 48 | 4.88 | −80.022 | −76.900 | −3.123 |  |

The 19 inner atoms' mean shift is −2.830 eV, with a scatter of 0.124 about a slope that, if it went on, would drop 0.10 eV from the middle to a side.

So the crystal's valence top lies at 1.355 + (−2.830) = −1.475 eV on the slab's zero. The ionisation energy is 1.620 − (−1.475) = 3.096 eV, as the mean of 3.20 below and 3.00 above. The electron affinity is that less the gap, 3.096 − 2.234 = 0.862 eV.

At each point of the relaxation the driver returned the mean vacuum level and the held cores' mean potential, in eV.

| Point | Vacuum | Cores | Difference |
| --- | --- | --- | --- |
| 1 | 1.599 | −56.135 | 57.734 |
| 2 | 1.620 | −56.196 | 57.816 |

For both energies the error in eV is 0.124 for the inner cores' scatter, 0.103 for the field inside, 0.082 for the last step of the relaxation and 0.002 for the mesh, which combine as √(0.124² + 0.103² + 0.082² + 0.002²) = 0.181, with the mesh's taken from (001). The slab's highest filled level lies 0.23 eV above the crystal's valence top. Within the atoms' spheres it is 93% Fe d and 2% H s, with 2% on the 48% of the atoms that lie within 2.5 Å of the outermost. The slab's lowest empty level lies 0.09 eV above the crystal's conduction bottom. Within the atoms' spheres it is 43% Fe d, 37% Sc d and 6% Cs d, with 4% on the 48% of the atoms that lie within 2.5 Å of the outermost.

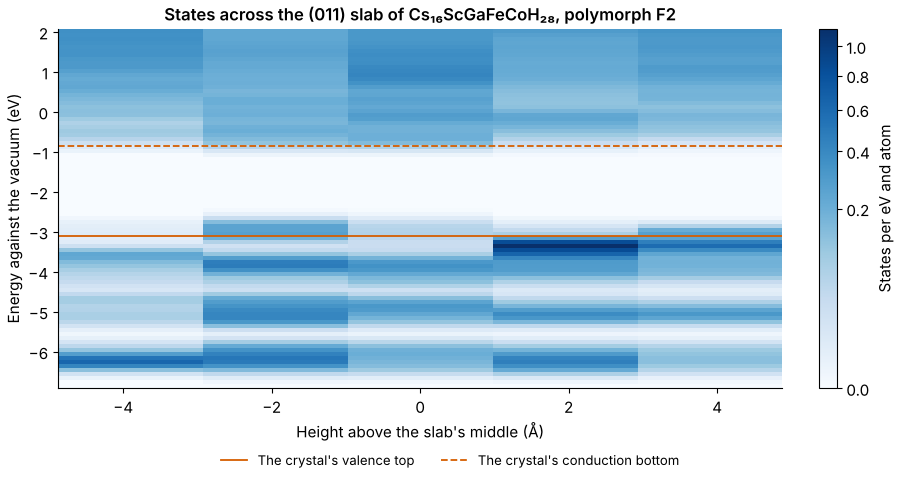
The density of states in slices across the (011) slab in r²SCAN+rVV10+U, counting only what lies within the atoms' spheres, with each atom shared between its two nearest slices. It comes from a 2×2×1 mesh with each level broadened by a Gaussian of 0.1 eV, so edges are blurred and a wide band can show false dips. The colour scale is stretched at its low end, so that faint states show.

These are the states per eV and atom near the edges, by slices of height in Å. Energies are in eV from the crystal's valence top.

| Energy | −4.9 to −2.9 | −2.9 to −1.0 | −1.0 to 1.0 | 1.0 to 2.9 | 2.9 to 4.9 |
| --- | --- | --- | --- | --- | --- |
| −2.37 | 0.003 | 0.025 | 0.007 | 0.006 | 0.005 |
| −2.17 | 0.049 | 0.317 | 0.111 | 0.160 | 0.117 |
| −1.97 | 0.076 | 0.419 | 0.233 | 0.381 | 0.317 |
| −1.77 | 0.061 | 0.335 | 0.315 | 0.169 | 0.141 |
| −1.57 | 0.085 | 0.215 | 0.136 | 0.042 | 0.025 |
| −1.37 | 0.012 | 0.026 | 0.023 | 0.009 | 0.004 |
| −1.17 | 0.036 | 0.071 | 0.126 | 0.065 | 0.035 |
| −0.97 | 0.057 | 0.186 | 0.227 | 0.231 | 0.150 |
| −0.77 | 0.113 | 0.483 | 0.349 | 0.293 | 0.184 |
| −0.57 | 0.222 | 0.283 | 0.181 | 0.416 | 0.183 |
| −0.37 | 0.112 | 0.038 | 0.036 | 0.854 | 0.385 |
| −0.17 | 0.005 | 0.062 | 0.031 | 0.844 | 0.462 |
| 0.03 | 0.005 | 0.268 | 0.064 | 0.075 | 0.272 |
| 0.23 | 0.004 | 0.253 | 0.053 | 0.014 | 0.063 |
| 0.43 | 0.000 | 0.031 | 0.006 | 0.000 | 0.000 |
| 0.63 | 0.000 | 0.000 | 0.000 | 0.000 | 0.000 |
| 0.83 | 0.000 | 0.000 | 0.000 | 0.000 | 0.000 |
| 1.03 | 0.000 | 0.000 | 0.000 | 0.000 | 0.000 |
| 1.23 | 0.000 | 0.000 | 0.000 | 0.000 | 0.000 |
| 1.43 | 0.000 | 0.000 | 0.000 | 0.000 | 0.000 |
| 1.63 | 0.000 | 0.000 | 0.000 | 0.000 | 0.000 |
| 1.83 | 0.000 | 0.000 | 0.000 | 0.000 | 0.000 |
| 2.03 | 0.000 | 0.001 | 0.001 | 0.000 | 0.000 |
| 2.23 | 0.007 | 0.056 | 0.065 | 0.012 | 0.004 |
| 2.43 | 0.056 | 0.149 | 0.196 | 0.063 | 0.037 |
| 2.63 | 0.097 | 0.204 | 0.185 | 0.135 | 0.112 |
| 2.83 | 0.067 | 0.164 | 0.216 | 0.207 | 0.138 |
| 3.03 | 0.130 | 0.195 | 0.292 | 0.230 | 0.167 |
| 3.23 | 0.128 | 0.185 | 0.228 | 0.125 | 0.127 |
| 3.43 | 0.160 | 0.204 | 0.261 | 0.125 | 0.176 |
| 3.63 | 0.205 | 0.169 | 0.238 | 0.138 | 0.175 |
| 3.83 | 0.227 | 0.198 | 0.349 | 0.177 | 0.213 |
| 4.03 | 0.230 | 0.200 | 0.423 | 0.211 | 0.272 |
| 4.23 | 0.307 | 0.223 | 0.396 | 0.217 | 0.295 |
| 4.43 | 0.317 | 0.238 | 0.362 | 0.223 | 0.267 |
| 4.63 | 0.341 | 0.260 | 0.366 | 0.242 | 0.303 |

### The hybrid's correction

A semilocal functional usually puts a crystal's filled levels too high and its gap too narrow. The effect of the hybrid HSE06 is found on a thin slab of 48 atoms cut on (101) and relaxed in PET-OMat, and on the crystal. Each is run in both functionals at one geometry, cutoff (500 eV) and mesh, so that those errors cancel. The slab gives the move of the valence top against the vacuum, and the crystal the change of the gap. The hybrid has no U.

The thin slab in r²SCAN+rVV10+U, with its cycles, its levels at the two edges and its planar average:

```
       N       E                     dE             d eps       ncg     rms          rms(c)
DAV:   1    -0.577521842615E+03   -0.57752E+03   -0.12683E-03   870   0.192E-01    0.495E-02
DAV:   2    -0.577521869399E+03   -0.26783E-04   -0.58481E-04   960   0.114E-01    0.464E-02
DAV:   3    -0.577521857597E+03    0.11801E-04   -0.38495E-05   720   0.490E-02    0.421E-02
DAV:   4    -0.577521872039E+03   -0.14442E-04   -0.31022E-04   900   0.837E-02    0.303E-02
DAV:   5    -0.577521872671E+03   -0.63196E-06   -0.54593E-05   675   0.449E-02
   1 F= -.57752187E+03 E0= -.57752187E+03  d E =-.105863E-36  mag=     1.0000

 spin component 2
 k-point     1 :       0.0000    0.0000    0.0000
  band No.  band energies     occupation 
    112      -1.7678      1.00000
    113      -1.7076      1.00000
    114      -1.5803      1.00000
    115       0.6782      0.00000
    116       0.8283      0.00000
    117       0.9205      0.00000

−10.89 1.369; −10.39 1.369; −9.89 1.369; −9.39 1.369; −8.89 1.369; −8.39 1.369; −7.89 1.369; −7.39 1.369; −6.89 1.369; −6.39 1.369; −5.89 1.367; −5.39 1.361; −4.89 1.337; −4.39 1.218; −3.89 0.612; −3.39 −1.227; −2.89 −3.177; −2.39 −3.814; −1.89 −3.259; −1.39 −3.383; −0.89 −3.137; −0.39 −3.509; 0.11 −2.919; 0.61 −1.675; 1.11 −1.637; 1.61 −3.388; 2.11 −5.063; 2.61 −4.482; 3.11 −1.635; 3.61 0.495; 4.11 1.217; 4.61 1.388; 5.11 1.433; 5.61 1.446; 6.11 1.450; 6.61 1.452; 7.11 1.452; 7.61 1.452; 8.11 1.452; 8.61 1.452; 9.11 1.452; 9.61 1.452; 10.11 1.452; 10.61 1.452; 11.11 1.452
```

The crystal in r²SCAN+rVV10+U:

```
       N       E                     dE             d eps       ncg     rms          rms(c)
DAV:   1    -0.581327234749E+03   -0.58133E+03   -0.66991E+00  3570   0.118E+01    0.607E+00
DAV:   2    -0.581338080783E+03   -0.10846E-01   -0.52260E-01  5085   0.571E+00    0.540E+00
DAV:   3    -0.581320936573E+03    0.17144E-01   -0.51074E-02  4875   0.148E+00    0.445E+00
DAV:   4    -0.581312720584E+03    0.82160E-02   -0.11022E-01  4545   0.287E+00    0.223E+00
DAV:   5    -0.581310473391E+03    0.22472E-02   -0.44629E-02  4995   0.227E+00    0.126E+00
DAV:   6    -0.581310029332E+03    0.44406E-03   -0.86985E-03  4500   0.919E-01    0.659E-01
DAV:   7    -0.581310305927E+03   -0.27659E-03   -0.29819E-03  4815   0.309E-01    0.348E-01
DAV:   8    -0.581309912453E+03    0.39347E-03   -0.13468E-03  4155   0.230E-01    0.120E-01
DAV:   9    -0.581309895970E+03    0.16483E-04   -0.79091E-04  4125   0.174E-01    0.974E-02
DAV:  10    -0.581309908843E+03   -0.12873E-04   -0.12935E-04  3750   0.637E-02
   1 F= -.58130991E+03 E0= -.58130991E+03  d E =-.444152E-77  mag=     1.0000

 spin component 2
 k-point     1 :       0.0000    0.0000    0.0000
  band No.  band energies     occupation 
    112       0.9766      1.00000
    113       1.1993      1.00000
    114       1.3483      1.00000
    115       3.6232      0.00000
    116       3.7874      0.00000
    117       3.8915      0.00000

 spin component 2
 k-point     3 :       0.0000    0.5000    0.0000
  band No.  band energies     occupation 
    112       0.9731      1.00000
    113       1.2016      1.00000
    114       1.3437      1.00000
    115       3.6054      0.00000
    116       3.7677      0.00000
    117       3.9838      0.00000
```

The thin slab in HSE06, with its cycles, its levels at the two edges and its planar average:

```
       N       E                     dE             d eps       ncg     rms          rms(c)
DAV:   1    -0.194041123720E+03   -0.19404E+03   -0.32161E-03  1110   0.659E-01    0.171E-01
DAV:   2    -0.194040535487E+03    0.58823E-03   -0.27220E-03  1080   0.614E-01    0.526E-02
DAV:   3    -0.194040607954E+03   -0.72468E-04   -0.34525E-04  1140   0.930E-02    0.637E-02
DAV:   4    -0.194040548999E+03    0.58955E-04   -0.54750E-04  1020   0.245E-01    0.344E-02
DAV:   5    -0.194040534283E+03    0.14717E-04   -0.14919E-04  1170   0.827E-02    0.202E-02
DAV:   6    -0.194040542228E+03   -0.79450E-05   -0.77844E-05  1050   0.706E-02    0.155E-02
DAV:   7    -0.194040543823E+03   -0.15954E-05   -0.18679E-05   900   0.217E-02
   1 F= -.19404054E+03 E0= -.19404054E+03  d E =-.326766E-20  mag=     1.0000

 spin component 2
 k-point     1 :       0.0000    0.0000    0.0000
  band No.  band energies     occupation 
    112      -2.5260      1.00000
    113      -2.3785      1.00000
    114      -2.2181      1.00000
    115       0.7803      0.00000
    116       0.8411      0.00000
    117       1.0466      0.00000

 spin component 1
 k-point     1 :       0.0000    0.0000    0.0000
  band No.  band energies     occupation 
    113      -2.5330      1.00000
    114      -2.3862      1.00000
    115      -2.2183      1.00000
    116       0.7802      0.00000
    117       0.8382      0.00000
    118       1.0720      0.00000

−10.89 1.373; −10.39 1.373; −9.89 1.373; −9.39 1.373; −8.89 1.373; −8.39 1.373; −7.89 1.373; −7.39 1.373; −6.89 1.373; −6.39 1.372; −5.89 1.371; −5.39 1.365; −4.89 1.340; −4.39 1.222; −3.89 0.619; −3.39 −1.208; −2.89 −3.148; −2.39 −3.782; −1.89 −3.234; −1.39 −3.372; −0.89 −3.139; −0.39 −3.512; 0.11 −2.919; 0.61 −1.675; 1.11 −1.637; 1.61 −3.375; 2.11 −5.044; 2.61 −4.464; 3.11 −1.629; 3.61 0.490; 4.11 1.207; 4.61 1.375; 5.11 1.418; 5.61 1.431; 6.11 1.435; 6.61 1.437; 7.11 1.437; 7.61 1.437; 8.11 1.437; 8.61 1.437; 9.11 1.437; 9.61 1.437; 10.11 1.437; 10.61 1.437; 11.11 1.437
```

The crystal in HSE06:

```
       N       E                     dE             d eps       ncg     rms          rms(c)
DAV:   1    -0.195791196722E+03   -0.19579E+03   -0.94381E+00  4200   0.176E+01    0.412E+01
DAV:   2    -0.195948833146E+03   -0.15764E+00   -0.91314E-01  5100   0.619E+00    0.424E+01
DAV:   3    -0.196085887277E+03   -0.13705E+00   -0.20914E-01  4650   0.379E+00    0.578E+01
DAV:   4    -0.196015869641E+03    0.70018E-01   -0.59671E-01  4470   0.564E+00    0.331E+00
DAV:   5    -0.195929819870E+03    0.86050E-01   -0.28118E-01  4635   0.616E+00    0.258E+00
DAV:   6    -0.195944037786E+03   -0.14218E-01   -0.56213E-02  5145   0.117E+00    0.269E+00
DAV:   7    -0.195939494898E+03    0.45429E-02   -0.26701E-02  4380   0.186E+00    0.282E+00
DAV:   8    -0.195980460510E+03   -0.40966E-01   -0.25756E-02  4500   0.153E+00    0.293E+00
DAV:   9    -0.195950847199E+03    0.29613E-01   -0.13901E-01  4440   0.345E+00    0.187E+00
DAV:  10    -0.196203935050E+03   -0.25309E+00   -0.63954E-01  4650   0.846E+00    0.524E+00
DAV:  11    -0.196281334206E+03   -0.77399E-01   -0.16690E-01  4965   0.275E+00    0.610E+00
DAV:  12    -0.196315438543E+03   -0.34104E-01   -0.30583E-02  4935   0.139E+00    0.655E+00
DAV:  13    -0.196275123522E+03    0.40315E-01   -0.24905E-03  4215   0.400E-01    0.642E+00
DAV:  14    -0.196288603467E+03   -0.13480E-01   -0.48096E-03  4380   0.432E-01    0.655E+00
DAV:  15    -0.196204266421E+03    0.84337E-01   -0.43982E-02  4545   0.184E+00    0.589E+00
DAV:  16    -0.196200828104E+03    0.34383E-02   -0.13125E-02  5115   0.744E-01    0.563E+00
DAV:  17    -0.196212876197E+03   -0.12048E-01   -0.33422E-03  4575   0.346E-01    0.558E+00
DAV:  18    -0.196165310556E+03    0.47566E-01   -0.68215E-03  4740   0.952E-01    0.531E+00
DAV:  19    -0.196054829157E+03    0.11048E+00   -0.10850E-01  4500   0.234E+00    0.468E+00
DAV:  20    -0.195980638023E+03    0.74191E-01   -0.13167E-01  4815   0.300E+00    0.358E+00
DAV:  21    -0.195979989095E+03    0.64893E-03   -0.31070E-02  5130   0.127E+00    0.320E+00
DAV:  22    -0.195983079793E+03   -0.30907E-02   -0.52109E-03  4965   0.481E-01    0.309E+00
DAV:  23    -0.195977594883E+03    0.54849E-02   -0.24033E-03  4110   0.461E-01    0.298E+00
DAV:  24    -0.195982519225E+03   -0.49243E-02   -0.55567E-04  4260   0.135E-01    0.297E+00
DAV:  25    -0.195979360159E+03    0.31591E-02   -0.50044E-04  4470   0.160E-01    0.303E+00
DAV:  26    -0.195979476805E+03   -0.11665E-03   -0.45878E-04  4050   0.769E-02    0.304E+00
DAV:  27    -0.195982117817E+03   -0.26410E-02   -0.17762E-04  3675   0.113E-01    0.306E+00
DAV:  28    -0.195977910858E+03    0.42070E-02   -0.50737E-04  3825   0.155E-01    0.301E+00
DAV:  29    -0.195982033801E+03   -0.41229E-02   -0.23446E-03  4305   0.370E-01    0.303E+00
DAV:  30    -0.195986090078E+03   -0.40563E-02   -0.67906E-03  4605   0.414E-01    0.307E+00
DAV:  31    -0.195954009493E+03    0.32081E-01   -0.18428E-02  4425   0.104E+00    0.274E+00
DAV:  32    -0.195946111026E+03    0.78985E-02   -0.34198E-02  4680   0.106E+00    0.244E+00
DAV:  33    -0.195939584597E+03    0.65264E-02   -0.10509E-02  5160   0.868E-01    0.199E+00
DAV:  34    -0.195940679163E+03   -0.10946E-02   -0.12587E-03  4080   0.247E-01    0.188E+00
DAV:  35    -0.195937943656E+03    0.27355E-02   -0.12590E-03  4605   0.324E-01    0.175E+00
DAV:  36    -0.195938724462E+03   -0.78081E-03   -0.49754E-04  4185   0.106E-01    0.160E+00
DAV:  37    -0.195929835885E+03    0.88886E-02   -0.51427E-03  4695   0.816E-01    0.115E+00
DAV:  38    -0.195929183778E+03    0.65211E-03   -0.20903E-03  4590   0.317E-01    0.103E+00
DAV:  39    -0.195927674465E+03    0.15093E-02   -0.77454E-04  4050   0.283E-01    0.917E-01
DAV:  40    -0.195926353074E+03    0.13214E-02   -0.64968E-04  4260   0.266E-01    0.811E-01
DAV:  41    -0.195923849003E+03    0.25041E-02   -0.15188E-03  4410   0.472E-01    0.630E-01
DAV:  42    -0.195923066809E+03    0.78219E-03   -0.11117E-03  4215   0.328E-01    0.495E-01
DAV:  43    -0.195922694186E+03    0.37262E-03   -0.48329E-04  3855   0.228E-01    0.411E-01
DAV:  44    -0.195922421955E+03    0.27223E-03   -0.30221E-04  3660   0.169E-01    0.344E-01
DAV:  45    -0.195922058982E+03    0.36297E-03   -0.31420E-04  3840   0.191E-01    0.276E-01
DAV:  46    -0.195921596960E+03    0.46202E-03   -0.69938E-04  4020   0.301E-01    0.164E-01
DAV:  47    -0.195921491248E+03    0.10571E-03   -0.79997E-04  4080   0.307E-01    0.491E-02
DAV:  48    -0.195921602547E+03   -0.11130E-03   -0.24748E-04  3630   0.141E-01    0.190E-02
DAV:  49    -0.195921645169E+03   -0.42622E-04   -0.67985E-05  3660   0.826E-02    0.422E-02
DAV:  50    -0.195921657406E+03   -0.12237E-04   -0.17687E-05  3330   0.407E-02    0.546E-02
DAV:  51    -0.195921655800E+03    0.16061E-05   -0.15654E-06  1965   0.200E-02
   1 F= -.19592166E+03 E0= -.19592166E+03  d E =-.701142E-23  mag=     1.0000

 spin component 2
 k-point     2 :       0.5000   -0.0000    0.0000
  band No.  band energies     occupation 
    112       0.3789      1.00000
    113       0.4553      1.00000
    114       0.5470      1.00000
    115       4.1494      0.00000
    116       4.2536      0.00000
    117       4.3577      0.00000

 spin component 1
 k-point     2 :       0.5000   -0.0000    0.0000
  band No.  band energies     occupation 
    113       0.3479      1.00000
    114       0.4551      1.00000
    115       0.5453      1.00000
    116       4.0843      0.00000
    117       4.2109      0.00000
    118       4.4215      0.00000
```

| eV | r²SCAN+rVV10+U | HSE06 |
| --- | --- | --- |
| Slab (1×1×1): vacuum level | 1.411 | 1.405 |
| Slab: highest filled level | −1.580 | −2.218 |
| Slab: their difference | 2.991 | 3.623 |
| Crystal (2×2×1): highest filled level | 1.348 | 0.547 |
| Crystal: lowest empty level | 3.605 | 4.084 |
| Crystal: gap on that mesh | 2.257 | 3.537 |

HSE06 changes the ionisation energy by 3.623 − 2.991 = +0.632 eV, and the gap by +1.280 eV, to 3.51. The electron affinity therefore changes by −0.648 eV. These changes are applied to every face, which assumes that the thin slab's levels respond as the crystal's do. As a test, the thin slab's own gap goes from 2.258 to 2.998 eV, a change that differs from the crystal's by 0.540 eV. That is taken as the error of the shift, though it tests the gap and not the valence top alone.

### The alignment

| Face | Ionisation energy, r²SCAN+rVV10+U (eV) | Electron affinity (eV) | Ionisation energy, shifted by HSE06 (eV) | Electron affinity (eV) |
| --- | --- | --- | --- | --- |
| (011) | 3.10 | 0.86 | 3.73 | 0.21 |

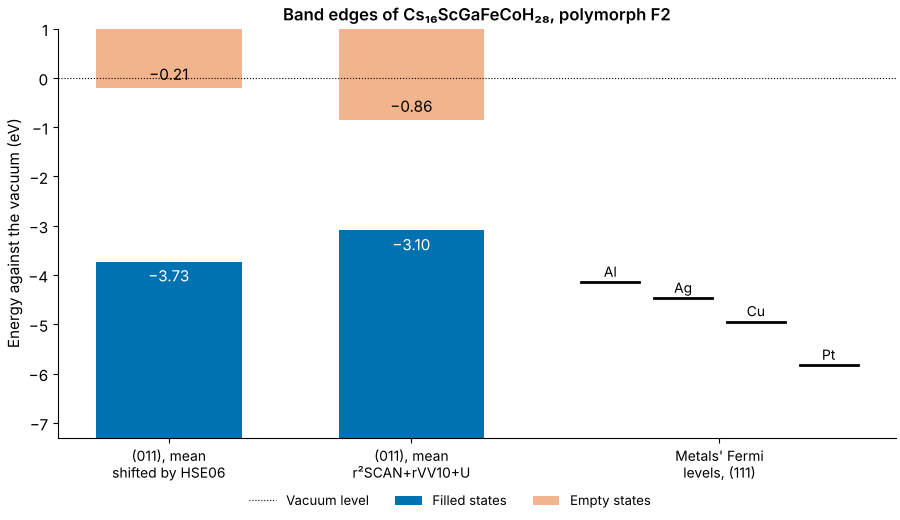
The band edges against the vacuum, face by face, beside the Fermi levels of metals as calculated in r²SCAN+rVV10. A mean is that of a slab's two unlike sides.

In r²SCAN+rVV10+U the (011) slab has a filled level 0.23 eV above the valence top, with 2% of it on the outer 46% of the atoms.

By the Schottky–Mott rule a metal of work function Φ has a barrier of Φ less the affinity for electrons, and of the ionisation energy less Φ for holes. A negative barrier means that carriers spill in. Real interfaces have states of their own, which draw the barriers toward a common value. The metals' work functions come from (111) slabs, calculated in r²SCAN+rVV10 by the same method. For each, the Fermi level and the planar average were:

```
Al, 9 layers, 20×20×1 mesh

 E-fermi :   4.0038     XC(G=0):  -7.6679     alpha+bet : -9.9940

−14.64 8.146; −13.14 8.146; −11.64 8.032; −10.14 3.371; −8.64 −3.695; −7.14 −11.490; −5.64 3.044; −4.14 −6.661; −2.64 −9.401; −1.14 3.188; 0.36 −9.142; 1.86 −6.858; 3.36 3.047; 4.86 −11.383; 6.36 −4.547; 7.86 2.814; 9.36 −13.411; 10.86 7.278; 12.36 8.130; 13.86 8.147; 15.36 8.145
```

So Al has 8.146 − (4.004) = 4.14 eV.

```
Ag, 9 layers, 20×20×1 mesh

 E-fermi :   3.0705     XC(G=0):  -8.9833     alpha+bet : -6.3007

−15.12 7.538; −13.62 7.537; −12.12 7.489; −10.62 5.384; −9.12 −10.134; −7.62 −4.396; −6.12 2.654; −4.62 −13.264; −3.12 0.235; −1.62 −0.237; −0.12 −13.071; 1.38 2.918; 2.88 −5.026; 4.38 −9.917; 5.88 3.656; 7.38 −9.875; 8.88 −4.741; 10.38 3.585; 11.88 7.450; 13.38 7.536; 14.88 7.538
```

So Ag has 7.538 − (3.070) = 4.47 eV.

```
Cu, 10 layers, 22×22×1 mesh

 E-fermi :   1.7365     XC(G=0):  -9.4817     alpha+bet : -7.3724

−14.81 6.679; −13.31 6.674; −11.81 6.627; −10.31 4.255; −8.81 −5.879; −7.31 −8.695; −5.81 −1.137; −4.31 0.255; −2.81 −7.567; −1.31 −7.301; 0.19 0.661; 1.69 −1.623; 3.19 −9.003; 4.69 −5.147; 6.19 1.355; 7.69 −3.765; 9.19 −9.046; 10.69 5.743; 12.19 6.656; 13.69 6.675; 15.19 6.680
```

So Cu has 6.679 − (1.736) = 4.94 eV.

```
Pt, 9 layers, 20×20×1 mesh

 E-fermi :   4.3449     XC(G=0): -10.1580     alpha+bet : -9.2344

−14.69 10.172; −13.19 10.170; −11.69 10.127; −10.19 6.765; −8.69 −10.223; −7.19 −10.721; −5.69 3.965; −4.19 −12.144; −2.69 −10.215; −1.19 3.995; 0.31 −12.902; 1.81 −9.117; 3.31 3.831; 4.81 −13.684; 6.31 −8.427; 7.81 4.113; 9.31 −14.334; 10.81 9.616; 12.31 10.164; 13.81 10.171; 15.31 10.172
```

So Pt has 10.172 − (4.345) = 5.83 eV.

The barriers are those on (011), as the mean of its two sides, in the HSE06-shifted levels, whose ionisation energy is 3.73 eV and affinity 0.21 eV.

| Metal | Φ on (111) (eV) | Barrier for electrons (eV) | Barrier for holes (eV) |
| --- | --- | --- | --- |
| Al | 4.14 | 3.93 | −0.41 |
| Ag | 4.47 | 4.25 | −0.74 |
| Cu | 4.94 | 4.73 | −1.22 |
| Pt | 5.83 | 5.61 | −2.10 |

### Other orderings of this polymorph

#### F2-2

It stands for 36% of the weight at 300 K. For its crystal VASP printed:

```
 average (electrostatic) potential at core
       1 -32.7226       2 -32.6595       3 -30.8562       4 -33.9941       5 -30.8629
       6 -32.9207       7 -30.8790       8 -33.8892       9 -30.8959      10 -33.1393
      11 -33.1908      12 -32.7202      13 -30.7070      14 -30.6651      15 -33.1987
      16 -33.1523      17 -34.0653      18 -30.8287      19 -31.7886      20 -33.2524
      21 -31.8251      22 -30.8500      23 -34.1078      24 -32.6534      25 -32.6116
      26 -32.6931      27 -30.8461      28 -30.7698      29-105.7648      30 -93.3036
      31 -93.3327      32-119.1537      33 -77.1916      34 -77.1324      35 -77.2724
      36 -77.1284      37 -76.7259      38 -77.1529      39 -76.7352      40 -77.2115
      41 -76.9484      42 -76.9734      43 -77.0132      44 -76.9644      45 -77.1837
      46 -77.2584      47 -76.8695      48 -77.3098

 spin component 2
 k-point     1 :       0.0000    0.0000    0.0000
  band No.  band energies     occupation 
    112       1.1018      1.00000
    113       1.1431      1.00000
    114       1.2759      1.00000
    115       3.6476      0.00000
    116       3.8201      0.00000
    117       3.8912      0.00000

 spin component 2
 k-point     7 :       0.3333    0.0000    0.3333
  band No.  band energies     occupation 
    112       1.0942      1.00000
    113       1.1465      1.00000
    114       1.2749      1.00000
    115       3.6118      0.00000
    116       3.7792      0.00000
    117       3.9229      0.00000
```

On this mesh its valence top is 1.276 eV, and its gap is 2.336 eV.

##### The (001) face of F2-2

The slab has 48 atoms in 1 repeat of the crystal, and as cut is 10.2 Å thick. No thicker one was run in DFT.

This is VASP's electrostatic energy of an electron, averaged over planes, on the slab's own zero. Each pair is a height above the slab's middle in Å and the energy in eV.

```
−12.77 1.619; −12.27 1.619; −11.77 1.619; −11.27 1.619; −10.77 1.619; −10.27 1.618; −9.77 1.618; −9.27 1.618; −8.77 1.617; −8.27 1.617; −7.77 1.617; −7.27 1.615; −6.77 1.609; −6.27 1.586; −5.77 1.484; −5.27 1.054; −4.77 −0.001; −4.27 −1.705; −3.77 −2.346; −3.27 −3.210; −2.77 −5.313; −2.27 −5.323; −1.77 −2.553; −1.27 −0.533; −0.77 −1.866; −0.27 −4.368; 0.23 −4.844; 0.73 −3.050; 1.23 −1.796; 1.73 −3.549; 2.23 −4.615; 2.73 −2.992; 3.23 −0.261; 3.73 0.432; 4.23 −1.418; 4.73 −3.446; 5.23 −3.192; 5.73 −0.719; 6.23 0.979; 6.73 1.907; 7.23 2.148; 7.73 2.201; 8.23 2.214; 8.73 2.218; 9.23 2.219; 9.73 2.220; 10.23 2.220; 10.73 2.220; 11.23 2.221; 11.73 2.221; 12.23 2.221; 12.73 2.221
```

The vacuum level, read 1.5 Å from the cell's edge, is 1.619 eV below the slab and 2.221 above it. It changes by 0.000 eV over the next 0.7 Å inward.

VASP printed the potential at each atom's core, and the levels at the k-points of the slab's highest filled one and its lowest empty one:

```
 average (electrostatic) potential at core
       1 -36.8285       2 -36.9853       3 -34.0596       4 -37.0516       5 -36.8889
       6 -34.1306       7 -35.0075       8 -33.8731       9 -33.9735      10 -35.5780
      11 -35.4621      12 -35.8197      13 -36.1180      14 -36.0802      15 -36.0910
      16 -34.5808      17 -35.4367      18 -35.4385      19 -35.3441      20 -35.3670
      21 -35.8781      22 -35.9184      23 -33.5295      24 -33.3869      25 -33.1189
      26 -33.1478      27 -33.2023      28 -32.8813      29-108.6385      30 -96.0911
      31 -96.1229      32-122.0949      33 -81.0754      34 -80.6792      35 -80.6344
      36 -80.9205      37 -80.5383      38 -79.8463      39 -79.7880      40 -80.1115
      41 -79.8371      42 -79.5575      43 -79.5692      44 -79.6754      45 -80.0330
      46 -79.5071      47 -79.5364      48 -79.8531

 spin component 1
 k-point     1 :       0.0000    0.0000    0.0000
  band No.  band energies     occupation 
    113      -1.6967      1.00000
    114      -1.5622      1.00000
    115      -1.2421      1.00000
    116       0.8409      0.00000
    117       0.9074      0.00000
    118       1.0630      0.00000

 spin component 2
 k-point     2 :       0.5000    0.0000    0.0000
  band No.  band energies     occupation 
    112      -1.5668      1.00000
    113      -1.5134      1.00000
    114      -1.2619      1.00000
    115       0.7717      0.00000
    116       0.9147      0.00000
    117       1.0282      0.00000
```

The potential at each atom's core, in eV, is compared with that at the same site of the crystal. The atoms marked as inner give the shift between the two zeros, and the others show how far the face's influence reaches.

| Atom | Height (Å) | In the slab | In the crystal | Shift | Inner |
| --- | --- | --- | --- | --- | --- |
| H 1 | −4.96 | −36.828 | −33.889 | −2.939 |  |
| H 2 | −4.91 | −36.985 | −33.994 | −2.991 |  |
| Ga 32 | −4.07 | −122.095 | −119.154 | −2.941 |  |
| Cs 33 | −3.96 | −81.075 | −77.258 | −3.817 |  |
| H 3 | −3.31 | −34.060 | −30.665 | −3.395 |  |
| H 4 | −3.15 | −37.052 | −34.108 | −2.944 |  |
| H 5 | −3.10 | −36.889 | −34.065 | −2.824 |  |
| H 6 | −3.02 | −34.131 | −30.863 | −3.268 |  |
| Cs 37 | −2.59 | −80.538 | −77.013 | −3.525 |  |
| Cs 34 | −2.47 | −80.679 | −77.153 | −3.526 |  |
| Cs 36 | −2.46 | −80.921 | −77.184 | −3.737 |  |
| Cs 35 | −2.30 | −80.634 | −77.128 | −3.506 |  |
| H 7 | −1.67 | −35.008 | −31.789 | −3.219 | yes |
| H 8 | −1.05 | −33.873 | −30.850 | −3.023 | yes |
| H 9 | −0.52 | −33.974 | −30.896 | −3.078 | yes |
| Cs 38 | −0.41 | −79.846 | −76.726 | −3.120 | yes |
| H 10 | −0.14 | −35.578 | −32.653 | −2.925 | yes |
| H 11 | −0.13 | −35.462 | −32.612 | −2.850 | yes |
| Cs 39 | −0.12 | −79.788 | −76.964 | −2.824 | yes |
| Cs 40 | 0.00 | −80.112 | −77.272 | −2.839 | yes |
| H 12 | 0.00 | −35.820 | −32.921 | −2.899 | yes |
| H 13 | 0.05 | −36.118 | −33.191 | −2.927 | yes |
| H 14 | 0.08 | −36.080 | −33.139 | −2.941 | yes |
| H 15 | 0.13 | −36.091 | −33.252 | −2.839 | yes |
| Sc 29 | 0.29 | −108.638 | −105.765 | −2.874 | yes |
| H 16 | 0.85 | −34.581 | −31.825 | −2.756 | yes |
| Co 31 | 0.86 | −96.123 | −93.333 | −2.790 | yes |
| Fe 30 | 0.91 | −96.091 | −93.304 | −2.787 | yes |
| H 17 | 1.67 | −35.437 | −32.723 | −2.714 | yes |
| H 18 | 1.68 | −35.438 | −32.720 | −2.718 | yes |
| H 19 | 1.74 | −35.344 | −32.660 | −2.685 | yes |
| H 20 | 1.77 | −35.367 | −32.693 | −2.674 | yes |
| H 21 | 1.91 | −35.878 | −33.152 | −2.726 | yes |
| H 22 | 1.95 | −35.918 | −33.199 | −2.720 |  |
| H 23 | 2.01 | −33.529 | −30.879 | −2.650 |  |
| Cs 43 | 2.14 | −79.569 | −77.132 | −2.437 |  |
| Cs 42 | 2.19 | −79.558 | −76.973 | −2.584 |  |
| Cs 41 | 2.21 | −79.837 | −77.310 | −2.527 |  |
| Cs 44 | 2.60 | −79.675 | −77.212 | −2.464 |  |
| H 24 | 2.87 | −33.387 | −30.856 | −2.531 |  |
| Cs 46 | 4.66 | −79.507 | −76.735 | −2.772 |  |
| H 25 | 4.72 | −33.119 | −30.846 | −2.273 |  |
| Cs 47 | 4.74 | −79.536 | −76.870 | −2.667 |  |
| Cs 48 | 4.94 | −79.853 | −77.192 | −2.662 |  |
| H 27 | 5.06 | −33.202 | −30.770 | −2.433 |  |
| H 26 | 5.12 | −33.148 | −30.829 | −2.319 |  |
| H 28 | 5.24 | −32.881 | −30.707 | −2.174 |  |
| Cs 45 | 5.64 | −80.033 | −76.948 | −3.085 |  |

The 21 inner atoms' mean shift is −2.867 eV, with a scatter of 0.060 about a slope that, if it went on, would drop 0.69 eV from the middle to a side.

No band edges are taken from this face, since its two sides differ, and its middle holds a field of about 0.1 V/Å, in a slab 10 Å thick. Its own highest filled level lies 2.86 and 3.46 eV under the vacuum below and above.

### Result

On (011), the lowest of the faces that give band edges in DFT, the ionisation energy is 3.73 ± 0.57 eV and the electron affinity 0.21 ± 0.57 eV in the HSE06-shifted levels, with a gap of 3.51 eV. These are the means of its two unlike sides. The error in eV is 0.124 for the inner cores' scatter, 0.103 for the field inside, 0.082 for the last step of the relaxation, 0.002 for the mesh and 0.540 for the hybrid's shift, which combine as √(0.124² + 0.103² + 0.082² + 0.002² + 0.540²) = 0.569, and leaves out the functional's own. In r²SCAN+rVV10+U they are 3.10 and 0.86 eV.

By the Schottky–Mott rule, which ignores the interface's own states, the barrier for electrons from Al is 3.93 eV, and that for holes from Pt is none. Water's redox levels weren't simulated, so nothing is claimed about splitting it.

### Limits

The faces are clean and in vacuum. Water, adsorbates or another termination add dipoles, which would move these levels. Spin–orbit coupling is left out, and would move an edge that lies on a heavy element. An edge that lies in a shell with a U moves with that U, whose own error isn't in the bar, and multiplets are left out. (001) gives no band edges, since its two sides differ, and its middle holds a field of about 0.2 V/Å, in a slab 10 Å thick. No other ordering gave band edges, so these are for F2-1 alone.

## Adsorption of small molecules on Cs₁₆ScGaFeCoH₂₈, polymorph F2

### Set-up

The slabs are cut from F2-1, the ordering of polymorph F2 that stands for the most weight at 300 K, 64%. Its indices are those of the surface energies.

The adsorption energy is E = E_both − E_slab − E_molecule, which is negative where the molecule binds. It bears on how the crystal takes to air, and on its use as a sensor or a catalyst.

The face is (001), on its best cut. It is the upper side of the (001) slab, whose other side differs and isn't searched. It is in a slab of 48 atoms whose surface cell is 9.90 by 11.52 Å at 70.4°, with one molecule in it. The sites are searched in PET-MAD, an open machine-learned potential trained on r²SCAN, with the D3 dispersion correction added. In each try the molecule is turned at random, lowered at a random place until it touches, and relaxed together with 16 of the slab's atoms. Those over 4 Å under the top are held. So are the magnetic atoms and their nearest neighbours, out to 1.15 times each one's shortest distance, where PET-OMat had relaxed them, since PET-MAD has no spin. Any binding to them is therefore unsure, in either direction. Water is also started split, as OH and H. A molecule counts as split if its own bonds have changed. After each try the molecule is taken away and the face relaxed again. If that lies over 0.05 eV under the clean face, the molecule has also set off a change of the face, and E_slab is the changed face's energy. A try doesn't count if it gains over 6 eV, if it only swaps an H with the slab, or if the molecule or a piece of it ends over 4.5 Å from the slab.

### The search

PET-MAD returned −152.8853 eV for the clean slab, and the following for the molecules alone.

| Molecule | Energy (eV) | Bonds (Å) |
| --- | --- | --- |
| H₂O | −15.3019 | O–H 0.96, O–H 0.96 |
| CO₂ | −24.7570 | C–O 1.16, C–O 1.16 |
| CO | −16.0395 | O–C 1.13 |
| NH₃ | −20.7768 | N–H 1.01, N–H 1.01, N–H 1.01 |

#### H₂O

The contacts are the shortest distance from each of the molecule's elements to the slab, and name the molecule's atom first. The height is its mean above the face's outermost atom.

| Started | Ended | Energy (eV) | E_slab (eV) | Adsorption energy (eV) | Its bonds (Å) | Closest contacts (Å) | Height (Å) | Face's largest move (Å) | Counts |
| --- | --- | --- | --- | --- | --- | --- | --- | --- | --- |
| split | split | −169.5659 | −152.9587 | −1.305 | H–H 0.76 | O–H 0.97, H–Cs 3.00 | −0.90 | 1.71 | yes |
| whole | split | −169.4706 | −152.8853 | −1.283 | O–H 0.96 | H–H 0.76, O–Cs 2.78 | −1.00 | 1.95 | yes |
| split | split | −169.3444 | −152.8853 | −1.157 | H–H 0.76 | O–H 0.96, H–H 2.52 | 0.43 | 1.07 | yes |
| split | split | −169.3179 | −152.8853 | −1.131 | O–H 0.96 | H–H 0.82, O–Cs 2.89 | −0.78 | 4.01 | yes |
| split | whole | −169.3129 | −152.8853 | −1.126 | O–H 1.00, O–H 1.01 | H–H 1.55, O–H 2.56 | −1.52 | 0.92 | yes |
| split | split | −169.2884 | −152.8853 | −1.101 | O–H 0.96 | H–H 0.77, O–Cs 2.89 | −1.19 | 2.88 | yes |
| split | whole | −169.1187 | −152.8853 | −0.931 | O–H 0.96, O–H 1.03 | H–H 1.41, O–H 2.44 | −0.67 | 0.88 | yes |
| whole | whole | −169.1179 | −152.8853 | −0.931 | O–H 0.96, O–H 1.03 | H–H 1.40, O–H 2.43 | −0.63 | 0.87 | yes |
| whole | whole | −169.0928 | −152.8853 | −0.906 | O–H 0.96, O–H 1.07 | H–H 1.30, O–H 2.36 | 0.14 | 0.80 | yes |
| whole | whole | −169.1667 | −152.9601 | −0.905 | O–H 0.96, O–H 1.07 | H–H 1.30, O–H 2.36 | −0.11 | 1.86 | yes |
| split | whole | −169.0835 | −152.8853 | −0.896 | O–H 0.96, O–H 1.07 | H–H 1.30, O–H 2.37 | 0.08 | 0.77 | yes |
| whole | whole | −169.1555 | −152.9614 | −0.892 | O–H 0.96, O–H 1.06 | H–H 1.31, O–H 2.37 | 0.78 | 1.71 | yes |
| whole | whole | −169.0782 | −152.8853 | −0.891 | O–H 0.96, O–H 1.07 | H–H 1.28, O–H 2.35 | −0.18 | 0.54 | yes, though still falling |
| whole | whole | −169.0712 | −152.8853 | −0.884 | O–H 0.96, O–H 1.05 | H–H 1.32, O–H 2.37 | −0.22 | 0.60 | yes |
| whole | whole | −168.9323 | −152.8853 | −0.745 | O–H 0.96, O–H 1.06 | H–H 1.29, O–H 2.33 | 0.71 | 0.68 | yes |
| whole | whole | −168.8891 | −152.8853 | −0.702 | O–H 0.96, O–H 1.04 | H–H 1.32, O–H 2.36 | 1.32 | 0.65 | yes |
| whole | whole | −168.8737 | −152.8853 | −0.686 | O–H 0.96, O–H 1.05 | H–H 1.30, O–H 2.34 | 1.22 | 0.34 | yes |
| whole | whole | −168.8734 | −152.8853 | −0.686 | O–H 0.96, O–H 1.04 | H–H 1.31, O–H 2.35 | 1.26 | 0.48 | yes |
| whole | whole | −168.8649 | −152.8853 | −0.678 | O–H 0.96, O–H 1.04 | H–H 1.33, O–H 2.36 | 1.35 | 0.57 | yes |
| split | whole | −168.8646 | −152.8853 | −0.677 | O–H 0.96, O–H 1.04 | H–H 1.32, O–H 2.36 | 1.29 | 0.63 | yes |
| whole | whole | −168.8639 | −152.8853 | −0.677 | O–H 0.96, O–H 1.04 | H–H 1.33, O–H 2.36 | 1.41 | 0.64 | yes |
| whole | whole | −168.8254 | −152.8853 | −0.638 | O–H 0.96, O–H 1.04 | H–H 1.35, O–H 2.38 | 1.04 | 0.41 | yes |
| split | split | −168.2256 | −152.8853 | −0.038 | O–H 0.97 | H–H 0.75, O–Cs 2.80 | 0.43 | 1.59 | yes, though still falling |
| split | split | −165.6142 | −152.8853 | 2.573 | O–H 1.01 | H–H 1.62, O–H 2.61 | −1.77 | 2.95 | yes, though still falling |
| split | split | −165.2466 | −152.8853 | 2.941 | O–H 0.99 | H–H 1.88, O–Cs 2.78 | 0.29 | 1.62 | yes, though still falling |
| split | split | −164.5447 | −152.8853 | 3.643 | O–H 0.96 | H–H 2.19, O–Cs 2.65 | 1.00 | 1.26 | yes, though still falling |
| split | split | −164.0587 | −152.8853 | 4.129 | O–H 1.00 | O–H 2.14, H–H 2.46 | 1.18 | 0.47 | yes, though still falling |
| split | split | −163.8967 | −152.8853 | 4.291 | O–H 0.94 | H–Cs 2.78, O–Cs 2.82 | 1.09 | 0.25 | yes, though still falling |

#### CO₂

| Started | Ended | Energy (eV) | E_slab (eV) | Adsorption energy (eV) | Its bonds (Å) | Closest contacts (Å) | Height (Å) | Face's largest move (Å) | Counts |
| --- | --- | --- | --- | --- | --- | --- | --- | --- | --- |
| whole | whole | −180.5700 | −152.9598 | −2.853 | C–O 1.25, C–O 1.25 | C–H 1.12, O–H 2.02 | −1.03 | 1.75 | yes, though still falling |
| whole | whole | −180.2719 | −152.8853 | −2.630 | C–O 1.25, C–O 1.25 | C–H 1.13, O–H 2.01 | −1.05 | 2.96 | yes |
| whole | whole | −180.0527 | −152.8853 | −2.410 | C–O 1.24, C–O 1.26 | C–H 1.12, O–H 2.00 | −1.02 | 2.32 | yes |
| whole | whole | −177.9591 | −152.8853 | −0.317 | C–O 1.17, C–O 1.18 | C–H 2.28, O–H 2.68 | 1.74 | 0.46 | yes, though still falling |
| whole | whole | −177.9554 | −152.8853 | −0.313 | C–O 1.17, C–O 1.17 | C–H 2.39, O–H 2.79 | 1.96 | 0.63 | yes, though still falling |
| whole | whole | −177.9387 | −152.8853 | −0.296 | C–O 1.16, C–O 1.17 | O–Cs 3.63, C–Cs 4.69 | 4.03 | 0.43 | yes |
| whole | whole | −177.9022 | −152.8853 | −0.260 | C–O 1.17, C–O 1.18 | C–H 2.38, O–H 2.75 | 1.35 | 0.52 | yes, though still falling |
| whole | whole | −177.8703 | −152.8853 | −0.228 | C–O 1.16, C–O 1.16 | O–Cs 3.97, C–H 4.18 | 2.94 | 0.49 | yes |
| whole | whole | −177.8691 | −152.8853 | −0.227 | C–O 1.16, C–O 1.16 | O–H 3.98, C–H 4.00 | 2.45 | 0.49 | yes |
| whole | whole | −177.8605 | −152.8853 | −0.218 | C–O 1.16, C–O 1.16 | O–H 3.64, C–H 3.87 | 2.16 | 0.55 | yes |
| whole | whole | −177.8364 | −152.8853 | −0.194 | C–O 1.17, C–O 1.17 | C–H 2.49, O–H 2.83 | 1.24 | 0.46 | yes, though still falling |
| whole | whole | −177.8197 | −152.8853 | −0.177 | C–O 1.16, C–O 1.16 | O–H 3.78, C–H 4.09 | 2.54 | 0.44 | yes |
| whole | whole | −177.8065 | −152.8853 | −0.164 | C–O 1.16, C–O 1.16 | O–H 3.46, C–H 3.60 | 2.55 | 0.33 | yes |
| whole | whole | −177.7663 | −152.8853 | −0.124 | C–O 1.16, C–O 1.17 | O–H 3.64, C–H 4.64 | 3.62 | 0.30 | yes |

#### CO

| Started | Ended | Energy (eV) | E_slab (eV) | Adsorption energy (eV) | Its bonds (Å) | Closest contacts (Å) | Height (Å) | Face's largest move (Å) | Counts |
| --- | --- | --- | --- | --- | --- | --- | --- | --- | --- |
| whole | whole | −169.7886 | −152.9594 | −0.790 | O–C 1.24 | C–H 1.16, O–H 1.96 | −1.30 | 2.31 | yes |
| whole | whole | −169.6878 | −152.8853 | −0.763 | O–C 1.23 | C–H 1.21, O–H 1.98 | −0.49 | 2.42 | yes |
| whole | whole | −169.6106 | −152.8853 | −0.686 | O–C 1.23 | C–H 1.17, O–H 1.98 | −1.64 | 2.17 | yes |
| whole | whole | −169.3945 | −152.8853 | −0.470 | O–C 1.23 | C–H 1.24, O–H 2.01 | −0.62 | 0.98 | yes |
| whole | whole | −169.2607 | −152.8853 | −0.336 | O–C 1.19 | C–H 1.34, O–H 2.07 | 1.32 | 0.41 | yes |
| whole | whole | −169.2563 | −152.8853 | −0.331 | O–C 1.20 | C–H 1.31, O–H 2.05 | 0.88 | 0.71 | yes |
| whole | whole | −169.2183 | −152.8853 | −0.293 | O–C 1.20 | C–H 1.33, O–H 2.07 | 1.32 | 0.36 | yes |
| whole | whole | −169.2049 | −152.8853 | −0.280 | O–C 1.20 | C–H 1.35, O–H 2.07 | 1.10 | 0.41 | yes |
| whole | whole | −169.2033 | −152.8853 | −0.278 | O–C 1.20 | C–H 1.33, O–H 2.07 | 0.81 | 0.43 | yes |
| whole | whole | −169.1790 | −152.8853 | −0.254 | O–C 1.20 | C–H 1.33, O–H 2.07 | 1.17 | 0.51 | yes |
| whole | whole | −168.9334 | −152.8853 | −0.009 | O–C 1.14 | C–H 2.49, O–H 3.11 | 0.35 | 0.70 | yes, though still falling |
| whole | whole | −168.9232 | −152.8853 | 0.002 | O–C 1.14 | C–H 2.07, O–H 2.69 | 1.26 | 0.41 | yes, though still falling |
| whole | whole | −168.9168 | −152.8853 | 0.008 | O–C 1.13 | C–H 3.61, O–Cs 4.01 | 2.43 | 0.26 | yes |
| whole | whole | −168.8684 | −152.8853 | 0.056 | O–C 1.13 | C–Cs 4.29, O–Cs 4.30 | 3.24 | 0.41 | yes |

#### NH₃

| Started | Ended | Energy (eV) | E_slab (eV) | Adsorption energy (eV) | Its bonds (Å) | Closest contacts (Å) | Height (Å) | Face's largest move (Å) | Counts |
| --- | --- | --- | --- | --- | --- | --- | --- | --- | --- |
| whole | whole | −174.3206 | −152.8853 | −0.658 | N–H 1.01, N–H 1.03, N–H 1.03 | H–H 1.96, N–H 2.94 | −1.04 | 0.51 | yes |
| whole | whole | −174.1935 | −152.8853 | −0.531 | N–H 1.01, N–H 1.02, N–H 1.03 | H–H 1.91, N–H 2.92 | 0.46 | 0.65 | yes |
| whole | whole | −174.2545 | −152.9600 | −0.518 | N–H 1.01, N–H 1.03, N–H 1.03 | H–H 1.84, N–H 2.87 | 0.94 | 1.54 | yes |
| whole | whole | −174.2439 | −152.9613 | −0.506 | N–H 1.01, N–H 1.02, N–H 1.03 | H–H 1.87, N–H 2.89 | 0.09 | 1.83 | yes |
| whole | whole | −174.1342 | −152.8853 | −0.472 | N–H 1.01, N–H 1.01, N–H 1.03 | H–H 1.88, N–H 2.88 | 0.38 | 0.44 | yes |
| whole | whole | −174.0072 | −152.8853 | −0.345 | N–H 1.01, N–H 1.01, N–H 1.03 | H–H 1.83, N–H 2.83 | 2.09 | 0.53 | yes |
| whole | whole | −173.9990 | −152.8853 | −0.337 | N–H 1.01, N–H 1.01, N–H 1.03 | H–H 1.75, N–H 2.76 | 1.89 | 0.54 | yes |
| whole | whole | −173.9792 | −152.8853 | −0.317 | N–H 1.01, N–H 1.01, N–H 1.03 | H–H 1.79, N–H 2.80 | 2.00 | 0.29 | yes |
| whole | whole | −173.9776 | −152.8853 | −0.316 | N–H 1.01, N–H 1.01, N–H 1.04 | H–H 1.77, N–H 2.78 | 1.44 | 0.63 | yes |
| whole | whole | −173.9771 | −152.8853 | −0.315 | N–H 1.01, N–H 1.01, N–H 1.03 | H–H 1.97, N–H 2.97 | 1.76 | 0.74 | yes |
| whole | whole | −173.9745 | −152.8853 | −0.312 | N–H 1.01, N–H 1.01, N–H 1.04 | H–H 1.75, N–H 2.76 | 1.94 | 0.46 | yes |
| whole | whole | −173.9532 | −152.8853 | −0.291 | N–H 1.01, N–H 1.01, N–H 1.04 | H–H 1.75, N–H 2.77 | 1.94 | 0.27 | yes |
| whole | whole | −173.9274 | −152.8853 | −0.265 | N–H 1.01, N–H 1.01, N–H 1.03 | H–H 1.84, N–H 2.83 | 1.61 | 0.48 | yes |
| whole | whole | −173.9043 | −152.8853 | −0.242 | N–H 1.01, N–H 1.01, N–H 1.03 | H–H 1.81, N–H 2.81 | 1.24 | 0.96 | yes |

For the most strongly bound try, CO₂, E = −180.5700 − (−152.9598) − (−24.7570) = −2.853 eV.

### The check in DFT

These lowest tries are run as they are in r²SCAN+rVV10+U, with a dipole correction, a 600 eV cutoff and a 2×2×1 mesh. Forces remain, since DFT relaxes nothing here and the held atoms never moved. All the spins start parallel. No other order or filling of the orbitals was tried in the slabs. U is 1.5 eV on Fe, as calculated for this crystal. The crystal's cell and atoms were relaxed without U, and are kept. For the clean slab VASP printed:

```
       N       E                     dE             d eps       ncg     rms          rms(c)
DAV:   1    -0.578725521067E+03   -0.57873E+03   -0.70164E+00  3705   0.121E+01    0.663E+00
DAV:   2    -0.578742212786E+03   -0.16692E-01   -0.62128E-01  5085   0.593E+00    0.579E+00
DAV:   3    -0.578719141841E+03    0.23071E-01   -0.66597E-02  4395   0.141E+00    0.445E+00
DAV:   4    -0.578708580262E+03    0.10562E-01   -0.11665E-01  4605   0.245E+00    0.190E+00
DAV:   5    -0.578708217687E+03    0.36258E-03   -0.31880E-02  4950   0.167E+00    0.120E+00
DAV:   6    -0.578708144813E+03    0.72874E-04   -0.90264E-03  4395   0.695E-01    0.680E-01
DAV:   7    -0.578708315058E+03   -0.17024E-03   -0.29116E-03  4845   0.401E-01    0.466E-01
DAV:   8    -0.578707454855E+03    0.86020E-03   -0.15128E-03  4035   0.349E-01    0.168E-01
DAV:   9    -0.578707405805E+03    0.49050E-04   -0.17228E-03  4125   0.246E-01    0.127E-01
DAV:  10    -0.578707417671E+03   -0.11866E-04   -0.13600E-04  2685   0.564E-02
   1 F= -.57870742E+03 E0= -.57870742E+03  d E =-.422690E-43  mag=     1.0000

  FREE ENERGIE OF THE ION-ELECTRON SYSTEM (eV)
  ---------------------------------------------------
  free  energy   TOTEN  =      -578.70741767 eV

  energy  without entropy=     -578.70741767  energy(sigma->0) =     -578.70741767

 dipolmoment           0.000000      0.000000      0.362361 electrons x Angstroem
```

With CO₂:

```
       N       E                     dE             d eps       ncg     rms          rms(c)
DAV:   1    -0.606707203195E+03   -0.60671E+03   -0.73321E+00  4095   0.126E+01    0.629E+00
DAV:   2    -0.606728236443E+03   -0.21033E-01   -0.71369E-01  5715   0.598E+00    0.573E+00
DAV:   3    -0.606707695073E+03    0.20541E-01   -0.59844E-02  5280   0.116E+00    0.477E+00
DAV:   4    -0.606690507295E+03    0.17188E-01   -0.11562E-01  5055   0.220E+00    0.219E+00
DAV:   5    -0.606690959567E+03   -0.45227E-03   -0.38810E-02  5475   0.154E+00    0.113E+00
DAV:   6    -0.606690976408E+03   -0.16841E-04   -0.89081E-03  5355   0.693E-01    0.852E-01
DAV:   7    -0.606691192497E+03   -0.21609E-03   -0.22853E-03  5040   0.174E-01    0.885E-01
DAV:   8    -0.606691668738E+03   -0.47624E-03   -0.68277E-04  4500   0.190E-01    0.154E+00
DAV:   9    -0.606690515037E+03    0.11537E-02   -0.30610E-03  4665   0.491E-01    0.233E-01
DAV:  10    -0.606690583490E+03   -0.68453E-04   -0.96927E-04  4350   0.860E-02    0.316E-01
DAV:  11    -0.606690612934E+03   -0.29444E-04   -0.26126E-04  3690   0.101E-01
   1 F= -.60669061E+03 E0= -.60669061E+03  d E =-.169009E-16  mag=     1.0000

  FREE ENERGIE OF THE ION-ELECTRON SYSTEM (eV)
  ---------------------------------------------------
  free  energy   TOTEN  =      -606.69061293 eV

  energy  without entropy=     -606.69061293  energy(sigma->0) =     -606.69061293

 dipolmoment           0.000000      0.000000      0.337277 electrons x Angstroem

 POSITION                                       TOTAL-FORCE (eV/Angst)
 -----------------------------------------------------------------------------------
      7.41241      4.95663      8.31824         0.023655      0.015970     -0.024712
      8.79567      7.24194      8.14615        -0.009751     -0.030050      0.015411
     11.98268     10.62213      9.80118         0.002461     -0.010173      0.012500
      9.38761      5.46206      9.90908        -0.038913      0.028150      0.008649
      7.18733      6.79727     10.13001        -0.006478     -0.014906      0.010277
      3.14348      1.51817     10.14318        -0.003335     -0.001081      0.000555
      4.26605      7.08591     11.53001        -0.085361     -0.073222     -0.027641
      8.73792      9.05855     12.08489         0.077117      0.039136     -0.196202
      7.48727      3.28826     12.64502         0.006463     -0.011573     -0.152619
      1.52724      4.24337     13.07421        -0.109280     -0.110053     -0.156394
      0.13027      0.07121     13.08001         0.011140      0.201199     -0.126490
      3.75202      5.03480     13.19925         0.108092      0.043459     -0.070098
     12.83693      8.98477     13.24503        -0.139413     -0.155888     -0.185224
     11.93131      6.55312     13.27589         0.045587      0.124249     -0.104931
      5.14437      9.06428     13.34605         0.168500     -0.115659      0.001624
      5.81914      6.60401     14.04895        -0.107426     -0.031403     -0.259276
     10.91476      5.34920     14.80308         0.048516     -0.008243      0.049740
      2.64501      3.82182     14.85109        -0.020296      0.117808     -0.120249
     12.77102     10.49296     14.85191         0.080281      0.018020      0.050066
      4.94835     10.60233     14.90635         0.071351      0.055635      0.094281
      3.24934      6.08564     15.06605         0.010505      0.063263     -0.036899
      4.01586      8.64797     15.16734        -0.017880     -0.197497      0.058207
      5.17765      0.55304     15.15244        -0.027034     -0.025776      0.017750
      8.18253      5.59776     16.03411         0.036186      0.019548     -0.118417
      1.73734      1.91731     17.57742        -0.028521      0.067060     -0.024061
      5.30825      3.90988     18.34052        -0.001719     -0.001592     -0.027456
      6.57264      8.93457     18.54293         0.020090      0.003505     -0.061902
     11.87735      7.98765     19.56013        -0.074586      0.008474      0.061115
     11.07753      8.19675     18.79795         0.277636     -0.064529      0.125790
     11.00884      9.37420     18.38315        -0.085468      0.320583     -0.103483
     10.40163      7.21352     18.42169        -0.133254     -0.238102     -0.026999
      4.03792      7.19980     13.49728         0.156109      0.191953      0.474273
      2.37656      5.17437     14.04440        -0.065989     -0.090888     -0.010113
      3.99179      9.76821     14.09718        -0.231266     -0.031094     -0.303321
      8.17179      6.11366      9.08051         0.043748      0.029458      0.027199
      9.01937     10.34151      9.15926         0.012142      0.008491      0.015067
     11.40076      7.62956     10.67917         0.001599      0.062853      0.019034
      5.20181      4.34104     10.86137        -0.001114     -0.001078      0.004180
      9.79865      2.54246     10.63751        -0.008032     -0.066854      0.047589
      5.37899      9.50698     10.61959         0.015370      0.049754      0.043622
      6.97873      0.32889     12.75155         0.101596      0.012548      0.164130
      8.65216      6.03289     13.02886        -0.125134     -0.010316      0.135403
      2.97565      1.41594     13.18729         0.027838     -0.139703      0.365188
      9.71669      2.79786     15.31136        -0.062776     -0.133106      0.010599
      5.61926      3.96536     15.32577         0.176071     -0.127205      0.095939
      7.09916      8.71591     15.61735        -0.038764      0.045000     -0.022062
     10.81765      8.22393     15.51529        -0.049361      0.157684      0.165370
      7.50763      6.10785     18.84538         0.074120      0.039502     -0.006078
      2.44402      4.75813     17.69088        -0.046789      0.049794      0.147513
      4.06838     10.32267     17.88574        -0.047583     -0.027872     -0.040468
      4.68268      0.76444     18.22483        -0.030649     -0.055235     -0.015979
 -----------------------------------------------------------------------------------
    total drift:                                0.022334     -0.023996      0.159717
```

For CO₂ alone:

```
  FREE ENERGIE OF THE ION-ELECTRON SYSTEM (eV)
  ---------------------------------------------------
  free  energy   TOTEN  =       -25.19075556 eV

  energy  without entropy=      -25.19075556  energy(sigma->0) =      -25.19075556
```

So E = −606.6906 − (−578.7074) − (−25.1908) = −2.792 eV, against PET-MAD's −2.928. Both include the face's own change, which gains 0.074 eV in PET-MAD. Without that, DFT's value is −2.718 eV. The largest force on the molecule's atoms is 0.35 eV/Å.

With H₂O, split:

```
       N       E                     dE             d eps       ncg     rms          rms(c)
DAV:   1    -0.595156289753E+03   -0.59516E+03   -0.72918E+00  3825   0.152E+01    0.655E+00
DAV:   2    -0.595148245228E+03    0.80445E-02   -0.81329E-01  5085   0.975E+00    0.565E+00
DAV:   3    -0.595125096457E+03    0.23149E-01   -0.81362E-02  4590   0.234E+00    0.464E+00
DAV:   4    -0.595111599656E+03    0.13497E-01   -0.13782E-01  4440   0.228E+00    0.195E+00
DAV:   5    -0.595110912650E+03    0.68701E-03   -0.31326E-02  4515   0.983E-01    0.130E+00
DAV:   6    -0.595111493445E+03   -0.58079E-03   -0.11860E-02  4935   0.762E-01    0.953E-01
DAV:   7    -0.595111550612E+03   -0.57167E-04   -0.18684E-03  4725   0.245E-01    0.815E-01
DAV:   8    -0.595110708962E+03    0.84165E-03   -0.28253E-03  4095   0.395E-01    0.172E-01
DAV:   9    -0.595110775402E+03   -0.66440E-04   -0.13181E-03  4230   0.180E-01    0.937E-02
DAV:  10    -0.595110757439E+03    0.17963E-04   -0.14242E-04  3225   0.724E-02
   1 F= -.59511076E+03 E0= -.59511076E+03  d E =-.923882E-14  mag=     1.0000

  FREE ENERGIE OF THE ION-ELECTRON SYSTEM (eV)
  ---------------------------------------------------
  free  energy   TOTEN  =      -595.11075744 eV

  energy  without entropy=     -595.11075744  energy(sigma->0) =     -595.11075744

 dipolmoment           0.000000      0.000000      0.383344 electrons x Angstroem

 POSITION                                       TOTAL-FORCE (eV/Angst)
 -----------------------------------------------------------------------------------
      7.41241      4.95663      8.31824         0.023591      0.015048     -0.026491
      8.79567      7.24194      8.14615        -0.009305     -0.029336      0.013147
     11.98268     10.62213      9.80118        -0.003633     -0.003914      0.017347
      9.38761      5.46206      9.90908        -0.040579      0.028586      0.006962
      7.18733      6.79727     10.13001        -0.005201     -0.016052      0.007591
      3.14348      1.51817     10.14318        -0.000146     -0.001847      0.001343
      4.26605      7.08591     11.53001        -0.080732     -0.076259     -0.043027
      8.73792      9.05855     12.08489         0.049913      0.059363     -0.216031
      7.48727      3.28826     12.64502        -0.008580     -0.006279     -0.134868
      1.52724      4.24337     13.07421        -0.111401     -0.114516     -0.166356
      0.13027      0.07121     13.08001         0.011293      0.234191     -0.151577
      3.75202      5.03480     13.19925         0.122357      0.029150     -0.063967
     12.83693      8.98477     13.24503        -0.152299     -0.161786     -0.180411
     11.93131      6.55312     13.27589         0.036470      0.113586     -0.070596
      5.14437      9.06428     13.34605         0.157877     -0.114928     -0.024945
      5.81914      6.60401     14.04895        -0.090171     -0.052075     -0.270283
     10.91476      5.34920     14.80308         0.067078     -0.002250      0.035831
      2.64501      3.82182     14.85109         0.013962      0.063165     -0.069151
     12.77102     10.49296     14.85191         0.075713      0.000888      0.051280
      4.93423     10.60438     14.91443         0.099216      0.069652      0.083079
      3.24934      6.08564     15.06605         0.015415      0.044336     -0.072356
      4.00687      8.65262     15.15934         0.021724     -0.242531      0.078008
      5.06101      0.58744     15.27086         0.039495      0.039599     -0.022626
      8.27967      5.80674     16.12481         0.046861     -0.035822     -0.081967
      2.35630      1.92465     16.50057         0.040262     -0.026105     -0.006933
      5.40652      3.94927     18.42056        -0.036663     -0.011346     -0.055062
      6.82824      8.93138     18.44849         0.000885      0.028827     -0.021512
     11.78647      7.96272     18.42905         0.007203     -0.045712     -0.054050
      9.87161      2.61268     18.30261        -0.019693      0.005885      0.030518
      9.17933      2.81426     18.52576         0.038930     -0.009070      0.025133
      1.87764      1.88876     17.33805        -0.067653      0.065641      0.062852
      4.03792      7.19980     13.49728         0.096294      0.231949      0.487101
      2.37656      5.17437     14.04440        -0.032303     -0.079002     -0.021579
      3.99179      9.76821     14.09718        -0.295652      0.007559     -0.412713
      8.17179      6.11366      9.08051         0.043113      0.030600      0.032808
      9.01937     10.34151      9.15926         0.010003      0.005594      0.012117
     11.40076      7.62956     10.67917         0.001447      0.065158      0.037841
      5.20181      4.34104     10.86137        -0.003368      0.002576      0.003205
      9.79865      2.54246     10.63751        -0.004675     -0.068304      0.048854
      5.37899      9.50698     10.61959         0.008279      0.050483      0.042466
      6.97873      0.32889     12.75155         0.074180     -0.036983      0.256556
      8.65216      6.03289     13.02886        -0.071025      0.040083      0.165046
      2.97565      1.41594     13.18729         0.005801     -0.128690      0.283739
      9.72248      2.81426     15.31080        -0.121745     -0.164530     -0.002434
      5.65063      4.01386     15.38020         0.149136     -0.120476      0.093621
      7.13772      8.76883     15.48458         0.024565      0.053537      0.042027
     10.90116      8.15781     15.69961        -0.062266      0.163513      0.140466
      7.47159      6.10707     18.95100         0.003316      0.046720     -0.012746
      2.49870      4.88398     17.72847        -0.018888      0.016154      0.176267
      4.15372     10.16324     17.86646        -0.002712      0.012391     -0.011448
      4.45270      0.84576     18.37070        -0.045690      0.023575     -0.042075
 -----------------------------------------------------------------------------------
    total drift:                                0.026941     -0.017039      0.138962
```

For H₂O alone:

```
  FREE ENERGIE OF THE ION-ELECTRON SYSTEM (eV)
  ---------------------------------------------------
  free  energy   TOTEN  =       -15.06444121 eV

  energy  without entropy=      -15.06444121  energy(sigma->0) =      -15.06444121
```

So E = −595.1108 − (−578.7074) − (−15.0644) = −1.339 eV, against PET-MAD's −1.379. Both include the face's own change, which gains 0.073 eV in PET-MAD. Without that, DFT's value is −1.265 eV. The largest force on the molecule's atoms is 0.11 eV/Å.

With H₂O:

```
       N       E                     dE             d eps       ncg     rms          rms(c)
DAV:   1    -0.594880956294E+03   -0.59488E+03   -0.71859E+00  3795   0.129E+01    0.656E+00
DAV:   2    -0.594898178416E+03   -0.17222E-01   -0.63196E-01  5055   0.675E+00    0.575E+00
DAV:   3    -0.594876212224E+03    0.21966E-01   -0.66626E-02  4545   0.185E+00    0.445E+00
DAV:   4    -0.594865841622E+03    0.10371E-01   -0.11698E-01  4695   0.249E+00    0.187E+00
DAV:   5    -0.594865818994E+03    0.22628E-04   -0.38608E-02  4965   0.202E+00    0.123E+00
DAV:   6    -0.594865517068E+03    0.30193E-03   -0.14157E-02  4620   0.129E+00    0.698E-01
DAV:   7    -0.594865790587E+03   -0.27352E-03   -0.29131E-03  5025   0.294E-01    0.501E-01
DAV:   8    -0.594864988958E+03    0.80163E-03   -0.18884E-03  4020   0.374E-01    0.263E-01
DAV:   9    -0.594864942164E+03    0.46794E-04   -0.17530E-03  4200   0.262E-01    0.175E-01
DAV:  10    -0.594864967896E+03   -0.25731E-04   -0.14819E-04  2895   0.600E-02
   1 F= -.59486497E+03 E0= -.59486497E+03  d E =-.214361E-27  mag=     1.0000

  FREE ENERGIE OF THE ION-ELECTRON SYSTEM (eV)
  ---------------------------------------------------
  free  energy   TOTEN  =      -594.86496790 eV

  energy  without entropy=     -594.86496790  energy(sigma->0) =     -594.86496790

 dipolmoment           0.000000      0.000000      0.276839 electrons x Angstroem

 POSITION                                       TOTAL-FORCE (eV/Angst)
 -----------------------------------------------------------------------------------
      7.41241      4.95663      8.31824         0.024593      0.016425     -0.020499
      8.79567      7.24194      8.14615        -0.010922     -0.033418      0.019376
     11.98268     10.62213      9.80118         0.005773     -0.011822     -0.001840
      9.38761      5.46206      9.90908        -0.039914      0.029040      0.018399
      7.18733      6.79727     10.13001        -0.006071     -0.016730      0.016534
      3.14348      1.51817     10.14318        -0.002378      0.002272      0.004053
      4.26605      7.08591     11.53001        -0.077480     -0.080111     -0.036596
      8.73792      9.05855     12.08489         0.023472      0.045946     -0.221790
      7.48727      3.28826     12.64502         0.014495      0.023911     -0.166420
      1.52724      4.24337     13.07421        -0.101678     -0.115300     -0.164602
      0.13027      0.07121     13.08001         0.003230      0.239260     -0.154444
      3.75202      5.03480     13.19925         0.068787      0.045969     -0.092084
     12.83693      8.98477     13.24503        -0.143965     -0.166919     -0.140958
     11.93131      6.55312     13.27589         0.015560      0.153137     -0.046924
      5.14437      9.06428     13.34605         0.125977     -0.100290     -0.040726
      5.81914      6.60401     14.04895        -0.040773     -0.024535     -0.278409
     10.91476      5.34920     14.80308        -0.022668     -0.044011      0.098395
      2.64501      3.82182     14.85109         0.000607      0.153598     -0.158932
     12.77102     10.49296     14.85191         0.052407     -0.039030      0.095902
      4.94698     10.59819     14.91127         0.066239      0.052362      0.040811
      3.24934      6.08564     15.06605         0.037252     -0.030941     -0.083593
      4.04360      8.65343     15.15794         0.019289     -0.204212      0.049216
      5.23825      0.66456     15.13820         0.005544      0.000585     -0.040271
      8.26841      6.11141     16.36896         0.057864     -0.057746     -0.070793
      2.11584      1.80669     17.31742        -0.073017      0.080441     -0.059683
      5.48499      3.92269     18.19673         0.027257     -0.007960     -0.027290
      7.11911      9.36129     18.31468         0.016546     -0.005786     -0.014967
      3.49058      7.45754     18.40846        -0.084039     -0.004773     -0.078812
      7.06267      3.80642     17.81026        -0.137359     -0.014384      0.079836
      8.10901      4.72346     17.04739         0.063209      0.091697     -0.042492
      7.99555      3.80821     17.45424         0.031523     -0.030028     -0.003929
      4.03792      7.19980     13.49728         0.135294      0.270814      0.499645
      2.37656      5.17437     14.04440        -0.025559     -0.091638     -0.032287
      3.99179      9.76821     14.09718        -0.179874     -0.059955     -0.370350
      8.17179      6.11366      9.08051         0.043406      0.030872      0.021698
      9.01937     10.34151      9.15926         0.016947      0.010320      0.016239
     11.40076      7.62956     10.67917         0.006640      0.079414      0.039857
      5.20181      4.34104     10.86137        -0.007691     -0.004039     -0.018946
      9.79865      2.54246     10.63751        -0.011278     -0.077224      0.052536
      5.37899      9.50698     10.61959         0.002897      0.056284      0.027776
      6.97873      0.32889     12.75155         0.124548     -0.059807      0.193445
      8.65216      6.03289     13.02886        -0.037948      0.038223      0.216619
      2.97565      1.41594     13.18729         0.030108     -0.084683      0.363830
      9.80537      2.64216     15.32269        -0.077860     -0.102126      0.031338
      5.63388      3.95533     15.20956         0.158809     -0.119938      0.117016
      7.28158      8.89279     15.34377         0.006025      0.034239      0.088134
     11.18317      7.99697     16.03486        -0.097184      0.244985      0.149144
      6.47165      6.59511     18.96066        -0.047385      0.041455     -0.023526
      2.43203      4.69872     17.69126         0.022995     -0.003458      0.157149
      4.30811     10.30731     17.82512         0.027074     -0.039824      0.011790
      4.78141      1.05221     18.09285        -0.009324     -0.110563     -0.017577
 -----------------------------------------------------------------------------------
    total drift:                                0.018301     -0.007409      0.112871
```

So E = −594.8650 − (−578.7074) − (−15.0644) = −1.093 eV, against PET-MAD's −1.126. The largest force on the molecule's atoms is 0.16 eV/Å.

With CO:

```
       N       E                     dE             d eps       ncg     rms          rms(c)
DAV:   1    -0.595735703307E+03   -0.59574E+03   -0.71535E+00  4095   0.135E+01    0.642E+00
DAV:   2    -0.595737726081E+03   -0.20228E-02   -0.74381E-01  5385   0.787E+00    0.562E+00
DAV:   3    -0.595713385128E+03    0.24341E-01   -0.90075E-02  5160   0.234E+00    0.452E+00
DAV:   4    -0.595702549972E+03    0.10835E-01   -0.84512E-02  5280   0.211E+00    0.249E+00
DAV:   5    -0.595702171965E+03    0.37801E-03   -0.33019E-02  5415   0.153E+00    0.155E+00
DAV:   6    -0.595702322963E+03   -0.15100E-03   -0.10569E-02  5205   0.920E-01    0.926E-01
DAV:   7    -0.595702484244E+03   -0.16128E-03   -0.23593E-03  5340   0.294E-01    0.657E-01
DAV:   8    -0.595701555360E+03    0.92888E-03   -0.18265E-03  4545   0.278E-01    0.181E-01
DAV:   9    -0.595701442088E+03    0.11327E-03   -0.16692E-03  5085   0.267E-01    0.132E-01
DAV:  10    -0.595701471446E+03   -0.29359E-04   -0.15925E-04  3675   0.430E-02
   1 F= -.59570147E+03 E0= -.59570147E+03  d E =-.202254E-12  mag=     1.0000

  FREE ENERGIE OF THE ION-ELECTRON SYSTEM (eV)
  ---------------------------------------------------
  free  energy   TOTEN  =      -595.70147145 eV

  energy  without entropy=     -595.70147145  energy(sigma->0) =     -595.70147145

 dipolmoment           0.000000      0.000000      0.482784 electrons x Angstroem

 POSITION                                       TOTAL-FORCE (eV/Angst)
 -----------------------------------------------------------------------------------
      7.41241      4.95663      8.31824         0.024660      0.016042     -0.025774
      8.79567      7.24194      8.14615        -0.009303     -0.030012      0.013836
     11.98268     10.62213      9.80118         0.002379     -0.009627      0.004983
      9.38761      5.46206      9.90908        -0.040427      0.029159      0.007831
      7.18733      6.79727     10.13001        -0.004344     -0.016096      0.007855
      3.14348      1.51817     10.14318        -0.003300     -0.002365     -0.000573
      4.26605      7.08591     11.53001        -0.081843     -0.073116     -0.040533
      8.73792      9.05855     12.08489         0.056217      0.045680     -0.209095
      7.48727      3.28826     12.64502         0.005716      0.004281     -0.135256
      1.52724      4.24337     13.07421        -0.118515     -0.118086     -0.165958
      0.13027      0.07121     13.08001         0.011166      0.206879     -0.136739
      3.75202      5.03480     13.19925         0.118825      0.038392     -0.062811
     12.83693      8.98477     13.24503        -0.125459     -0.150364     -0.174514
     11.93131      6.55312     13.27589         0.041095      0.118444     -0.106342
      5.14437      9.06428     13.34605         0.167373     -0.112139     -0.017831
      5.81914      6.60401     14.04895        -0.082091     -0.034630     -0.265695
     10.91476      5.34920     14.80308         0.056387     -0.016352      0.024597
      2.64501      3.82182     14.85109         0.000589      0.106834     -0.091721
     12.77102     10.49296     14.85191         0.074057     -0.006675      0.020720
      4.92917     10.61628     14.92504         0.055977      0.017723      0.030435
      3.24934      6.08564     15.06605         0.013872      0.056964     -0.078638
      4.01269      8.64689     15.17026        -0.001765     -0.170603     -0.008555
      5.20622      0.59681     15.22364        -0.043687      0.026806     -0.046479
      8.27940      5.83523     16.16438         0.044571     -0.051727     -0.127181
      1.60892      1.93956     17.69705        -0.062628      0.079865     -0.064187
      5.22871      4.08134     18.41784         0.006344     -0.011840     -0.077961
      6.49955      9.00059     18.44020         0.014683      0.001675     -0.059955
     11.28255      8.13225     19.91800         0.048844     -0.102755      0.179079
     11.08847      8.11275     18.77504         0.223317     -0.288713     -0.118311
     10.43558      9.11639     18.45349        -0.290048      0.488426     -0.260993
      4.03792      7.19980     13.49728         0.106037      0.207617      0.504147
      2.37656      5.17437     14.04440        -0.045436     -0.108232     -0.029830
      3.99179      9.76821     14.09718        -0.264263      0.037196     -0.240418
      8.17179      6.11366      9.08051         0.043016      0.029588      0.033247
      9.01937     10.34151      9.15926         0.013529      0.007995      0.016318
     11.40076      7.62956     10.67917         0.002702      0.066238      0.023372
      5.20181      4.34104     10.86137        -0.002228     -0.003885      0.004287
      9.79865      2.54246     10.63751        -0.009763     -0.069661      0.047053
      5.37899      9.50698     10.61959         0.011039      0.050747      0.035587
      6.97873      0.32889     12.75155         0.088996     -0.008485      0.209104
      8.65216      6.03289     13.02886        -0.101077      0.024955      0.164506
      2.97565      1.41594     13.18729         0.049165     -0.117917      0.354610
      9.73182      2.80569     15.32674        -0.065034     -0.150043      0.046548
      5.62354      4.02442     15.38804         0.160174     -0.127880      0.115904
      7.12234      8.79001     15.51535         0.043116      0.048454      0.089030
     10.84115      8.17755     15.58931        -0.064774      0.199069      0.346708
      7.33176      6.23508     18.92594         0.033411      0.033879      0.015619
      2.36912      4.93637     17.68543        -0.008377     -0.020355      0.212346
      3.95811     10.23761     17.82993        -0.066551     -0.034602      0.034899
      4.50635      0.85650     18.27179        -0.026341     -0.106748      0.002726
 -----------------------------------------------------------------------------------
    total drift:                                0.016387     -0.004712      0.114331
```

For CO alone:

```
  FREE ENERGIE OF THE ION-ELECTRON SYSTEM (eV)
  ---------------------------------------------------
  free  energy   TOTEN  =       -16.20059487 eV

  energy  without entropy=      -16.20059487  energy(sigma->0) =      -16.20059487
```

So E = −595.7015 − (−578.7074) − (−16.2006) = −0.793 eV, against PET-MAD's −0.864. Both include the face's own change, which gains 0.074 eV in PET-MAD. Without that, DFT's value is −0.719 eV. The largest force on the molecule's atoms is 0.63 eV/Å.

### Result

| Molecule | PET-MAD (eV) | DFT at that geometry, where checked (eV) | Closest contacts (Å) |
| --- | --- | --- | --- |
| CO₂ | −2.85 or lower | −2.72 | C–H 1.12, O–H 2.02 |
| H₂O, split | −1.31 | −1.27 | O–H 0.97, H–Cs 3.00 |
| H₂O | −1.13 | −1.09 | H–H 1.55, O–H 2.56 |
| CO | −0.79 | −0.72 | C–H 1.16, O–H 1.96 |
| NH₃ | −0.66 |  | H–H 1.96, N–H 2.94 |

DFT differs from PET-MAD by +0.14, +0.04, +0.03 and +0.07 eV. The largest in size, 0.14 eV, is taken as PET-MAD's error bar for the molecules that were checked.

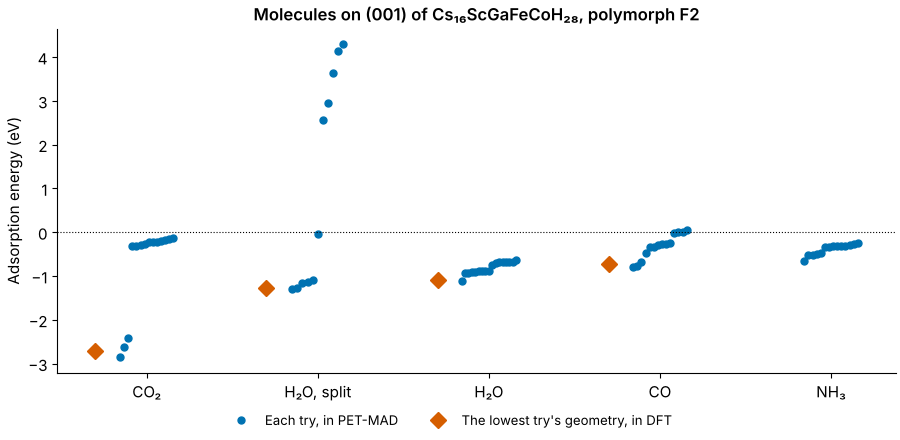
The adsorption energy at the end of each try that counts. Below zero the molecule is bound.

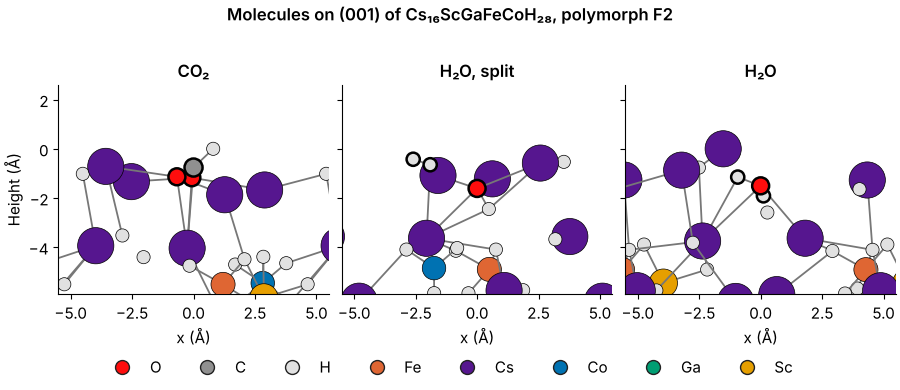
The geometries of the most strongly bound molecules in PET-MAD, seen along y, with a slice of the slab 7.2 Å deep. The molecule's atoms have heavy outlines and are drawn in front, and heights are from the face's outermost atom, which can lie outside the slice.

### Limits

These are static energies at 0 K for one molecule in each cell, with no zero-point energy or entropy. No barrier to splitting was calculated, and a search from random starts can miss the lowest site. Molecules with a spin, such as O₂, were left out, as PET-MAD has none. The lowest try of CO₂ hadn't finished relaxing, so its energy is an upper bound in PET-MAD. Under CO₂ an atom of the face moves 1.8 Å. Under H₂O, split, an atom of the face moves 1.7 Å. Under CO an atom of the face moves 2.3 Å.
